# Simulated properties of Ti2Si3Se9O, polymorph F1

The nominal charges in Ti2Si3Se9O are Ti +4, Si +4, Se -2 and O -2. A structure search gave the polymorphs and their orderings their names. “The learned potential” is the interatomic potential of that search. PET-MAD and PET-OMat are open learned potentials, and are named wherever they're used. Our DFT code, like VASP, is a plane-wave DFT code. These logs supplement a report on the compound, whose other calculations supply the inputs that aren't derived here.

F1-1, one ordering of polymorph F1, as relaxed in r²SCAN+rVV10 with no U, in fractional coordinates:
Cm; a 14.208, b 3.565, c 28.850, α 90.0, β 100.8, γ 90.0
Ti 2a 0.382 0.500 0.892
Ti 2a 0.036 0.500 0.978
Ti 2a 0.760 0.500 0.295
Ti 2a 0.907 0.000 0.384
Si 2a 0.043 0.500 0.476
Si 2a 0.175 0.500 0.593
Si 2a 0.845 0.000 0.675
Si 2a 0.247 0.500 0.763
Si 2a 0.682 0.500 0.071
Si 2a 0.880 0.500 0.177
Se 2a 0.946 0.000 0.489
Se 2a 0.195 0.500 0.516
Se 2a 0.090 0.000 0.613
Se 2a 0.947 0.500 0.688
Se 2a 0.148 0.000 0.771
Se 2a 0.395 0.500 0.807
Se 2a 0.266 0.000 0.890
Se 2a 0.028 0.500 0.896
Se 2a 0.419 0.500 0.987
Se 2a 0.175 0.000 0.992
Se 2a 0.593 0.000 0.090
Se 2a 0.841 0.500 0.096
Se 2a 0.747 0.500 0.207
Se 2a 0.984 0.000 0.195
Se 2a 0.143 0.500 0.294
Se 2a 0.902 0.000 0.302
Se 2a 0.789 0.500 0.390
Se 2a 0.049 0.500 0.399
O 2a 0.286 0.500 0.620
O 2a 0.264 0.500 0.707
Ti has 5 or 6 Se at 2.34–2.72 Å; Si has 4 Se/O at 1.62–2.33 Å.
By those neighbours, the Ti polyhedra share edges with one another and form chains; the Si polyhedra share corners with one another and form chains. All the bonds between cations and anions together form sheets.

A calculation below may use another cell or other axes, or relax the structure again.

## Elastic constants of Ti2Si3Se9O, polymorph F1

The elastic tensor says how hard the crystal is to deform in each way, and so whether it is mechanically stable, how stiff a polycrystal or a film of it would be, and how fast sound travels in it. It is found here by straining the cell a little, relaxing the atoms and reading the stress.

The values are for this polymorph's structure F1-1.

### The set-up

The calculations are in VASP, with the projector augmented-wave method, plane waves up to 600 eV and r²SCAN+rVV10. The cell has 30 atoms, and its k-mesh is 12×6×2, centred on Γ. Since it has almost no gap, the levels are filled by linear tetrahedra, without Blöchl's correction and ignoring SIGMA, and the strains are twice the usual ones. Both lessen the swing of the shear constants with the mesh. There is no spin polarisation or spin–orbit coupling. Every distorted cell keeps that mesh and the same Fourier grids, of which the finer is 54×108×432, so that the errors of the grids cancel between cells. VASP calculates one fixed geometry at a time, which is called a point, and a quasi-Newton optimiser outside it moves the atoms between points, with a first guess at the curvatures that it corrects as it goes. The first point of a run starts from rough orbitals in PBE.

These settings move the minimum a little, so the cell was relaxed again, from where an earlier relaxation had ended, and then the atoms alone. The points' volumes were 717.81, 703.53, 714.38, 714.38, 728.74, 714.21, 714.26, 714.26, 714.26, 714.26, 714.26, 714.26, 714.26, 714.26, 714.26 and 714.26 Å³. The second is a deliberate change, which tests the stress against the energy. A soft crystal's stress depends strongly on where its atoms sit, so the limit on forces is 3 meV/Å, or 6 after eight points. VASP's input for the last of these points was:

```
ENCUT = 600
PREC = Normal
LASPH = True
GGA_COMPAT = False
LMAXMIX = 6
LREAL = False
ISIF = 2
ALGO = Normal
EDIFF = 1.5e-06
NELM = 100
NELMIN = 14
NBANDS = 123
ISMEAR = -4
SIGMA = 0.03
NGXF = 54
NGYF = 108
NGZF = 432
NGX = 24
NGY = 48
NGZ = 180
AMIX = 0.4
AMIX_MAG = 0.6
BMIX_MAG = 0.3
AMIN = 0.1
METAGGA = R2SCAN
LUSE_VDW = True
IVDW_NL = 2
BPARAM = 11.95
CPARAM = 0.0093
```

The run was last resumed at point 15, which starts the electrons afresh. There they settled in these cycles, whose columns are the step, the energy in eV, its change, the change of the band energy, the number of evaluations, and the residuals of the orbitals and of the density:

```
DAV:   1    -0.410605467461E+03   -0.41061E+03   -0.75997E+00 31512   0.270E+01    0.808E+00
DAV:   2    -0.410561661666E+03    0.43806E-01   -0.62514E+00 31968   0.301E+01    0.153E+01
DAV:   3    -0.408681017599E+03    0.18806E+01   -0.23238E+01 30672   0.384E+01    0.454E+00
DAV:   4    -0.408562063961E+03    0.11895E+00   -0.14658E+00 31572   0.865E+00    0.337E+00
DAV:   5    -0.408404834475E+03    0.15723E+00   -0.28485E-01 33384   0.453E+00    0.191E+00
DAV:   6    -0.408327775703E+03    0.77059E-01   -0.12335E-01 34860   0.511E+00    0.108E+00
DAV:   7    -0.408299478548E+03    0.28297E-01   -0.14553E-01 33504   0.265E+00    0.452E-01
DAV:   8    -0.408294499515E+03    0.49790E-02   -0.53254E-02 32220   0.152E+00    0.441E-01
DAV:   9    -0.408297590209E+03   -0.30907E-02   -0.29573E-02 28200   0.879E-01    0.255E-01
DAV:  10    -0.408295624940E+03    0.19653E-02   -0.55247E-03 29112   0.458E-01    0.152E-01
DAV:  11    -0.408295262339E+03    0.36260E-03   -0.19205E-03 31608   0.395E-01    0.292E-01
DAV:  12    -0.408294881573E+03    0.38077E-03   -0.16193E-03 27780   0.315E-01    0.155E-01
DAV:  13    -0.408294802568E+03    0.79005E-04   -0.62604E-04 28536   0.132E-01    0.138E-01
DAV:  14    -0.408294737327E+03    0.65241E-04   -0.87469E-05 33624   0.128E-01    0.298E-02
DAV:  15    -0.408294790920E+03   -0.53593E-04   -0.17722E-04 28536   0.550E-02    0.286E-02
DAV:  16    -0.408294781886E+03    0.90346E-05   -0.20996E-05 31320   0.327E-02    0.268E-02
DAV:  17    -0.408294769961E+03    0.11924E-04   -0.43216E-06 20064   0.188E-02    0.219E-02
DAV:  18    -0.408294754532E+03    0.15429E-04   -0.26397E-06 16140   0.213E-02    0.186E-02
DAV:  19    -0.408294739376E+03    0.15156E-04   -0.72005E-06 19776   0.251E-02    0.151E-02
DAV:  20    -0.408294738271E+03    0.11052E-05   -0.10874E-05 22044   0.143E-02
```

For each point the next listing has VASP's last cycle, its energy in eV and its stress, and then the largest force. The stress is in kbar, in the order xx, yy, zz, xy, yz, zx, and is positive in compression. Below, stresses are multiplied by −0.1, to be in GPa and positive in tension, and are put in the order xx, yy, zz, yz, xz, xy.

```
point 1
DAV:  32    -0.408284782796E+03   -0.10236E-05   -0.46565E-07 12536   0.671E-03
   1 F= -.40828478E+03 E0= -.40828478E+03  d E =0.000000E+00
  in kB      -0.70071    -7.95149    -0.15185     0.00000    -0.00000     0.06612
  largest force 55.2 meV/Å
point 2
DAV:  19    -0.408273514718E+03    0.10100E-05   -0.98087E-07 15144   0.134E-02
   1 F= -.40827351E+03 E0= -.40827351E+03  d E =0.000000E+00
  in kB       3.78506    -3.64173     4.30819     0.00000     0.00000    -0.01049
  largest force 62.7 meV/Å
point 3
DAV:  16    -0.408293219477E+03   -0.85052E-06   -0.15176E-06 14720   0.124E-02
   1 F= -.40829322E+03 E0= -.40829322E+03  d E =0.000000E+00
  in kB      -2.32780    -0.04833    -2.43362     0.00000    -0.00000     0.03244
  largest force 45.6 meV/Å
point 4
DAV:  42    -0.408293222569E+03    0.14383E-05   -0.80982E-06 20744   0.175E-02
   1 F= -.40829322E+03 E0= -.40829322E+03  d E =0.000000E+00
  in kB      -2.31823    -0.03083    -2.40991    -0.00000    -0.00000     0.00956
  largest force 47.3 meV/Å
point 5
DAV:  17    -0.408275404785E+03    0.12087E-05   -0.69825E-06 19536   0.153E-02
   1 F= -.40827540E+03 E0= -.40827540E+03  d E =0.000000E+00
  in kB      -5.88171    -4.22161    -6.43014    -0.00000    -0.00000    -0.09308
  largest force 38.6 meV/Å
point 6
DAV:  18    -0.408294534719E+03   -0.41371E-06   -0.50171E-06 18360   0.225E-02
   1 F= -.40829453E+03 E0= -.40829453E+03  d E =0.000000E+00
  in kB      -1.44063    -2.17820    -1.42687     0.00000     0.00000     0.00775
  largest force 21.6 meV/Å
point 7
DAV:  14    -0.408294695283E+03    0.90985E-06   -0.58998E-07 11328   0.742E-03
   1 F= -.40829470E+03 E0= -.40829470E+03  d E =0.000000E+00
  in kB      -1.66118    -1.74177    -1.69829     0.00000     0.00000     0.01131
  largest force 3.4 meV/Å
point 8
DAV:   7    -0.408294692397E+03   -0.31401E-06   -0.74646E-07 12408   0.797E-03
   1 F= -.40829469E+03 E0= -.40829469E+03  d E =0.000000E+00
  in kB      -1.66224    -1.74224    -1.70340     0.00000     0.00000     0.01211
  largest force 3.3 meV/Å
point 9
DAV:  13    -0.408294710805E+03   -0.94425E-06   -0.10520E-06 11176   0.121E-02
   1 F= -.40829471E+03 E0= -.40829471E+03  d E =0.000000E+00
  in kB      -1.82213    -1.38938    -2.94718    -0.00000    -0.00000     0.04564
  largest force 34.6 meV/Å
point 10
DAV:  17    -0.408293261407E+03    0.10236E-05   -0.25206E-06 13568   0.225E-02
   1 F= -.40829326E+03 E0= -.40829326E+03  d E =0.000000E+00
  in kB      -1.74011    -1.85670    -1.69099     0.00000    -0.00000    -0.11848
  largest force 62.0 meV/Å
point 11
DAV:  25    -0.408294723737E+03   -0.76352E-06   -0.49455E-07 10512   0.822E-03
   1 F= -.40829472E+03 E0= -.40829472E+03  d E =0.000000E+00
  in kB      -1.66655    -1.75951    -1.73536     0.00000     0.00000     0.01557
  largest force 6.0 meV/Å
point 12
DAV:  15    -0.408294727529E+03    0.90691E-06   -0.22621E-07  9816   0.522E-03
   1 F= -.40829473E+03 E0= -.40829473E+03  d E =0.000000E+00
  in kB      -1.66730    -1.75710    -1.74810     0.00000     0.00000     0.02170
  largest force 3.0 meV/Å
point 13
DAV:  14    -0.408294712577E+03    0.14502E-05   -0.53708E-07 10920   0.668E-03
   1 F= -.40829471E+03 E0= -.40829471E+03  d E =0.000000E+00
  in kB      -1.64833    -1.73893    -1.80450     0.00000     0.00000     0.04758
  largest force 6.7 meV/Å
point 14
DAV:  18    -0.408294746355E+03    0.78551E-06   -0.11981E-06  9732   0.144E-02
   1 F= -.40829475E+03 E0= -.40829475E+03  d E =0.000000E+00
  in kB      -1.64394    -1.73420    -1.71443     0.00000     0.00000     0.02138
  largest force 2.6 meV/Å
point 15
DAV:  20    -0.408294738271E+03    0.11052E-05   -0.10874E-05 22044   0.143E-02
   1 F= -.40829474E+03 E0= -.40829474E+03  d E =0.000000E+00
  in kB      -1.66251    -1.75166    -1.74434     0.00000     0.00000     0.01931
  largest force 2.2 meV/Å
point 16
DAV:  20    -0.408294727520E+03   -0.18226E-06   -0.87541E-07 11880   0.621E-03
   1 F= -.40829473E+03 E0= -.40829473E+03  d E =0.000000E+00
  in kB      -1.64062    -1.73757    -1.75691     0.00000     0.00000     0.02803
  largest force 2.4 meV/Å
```

The last point's cell, and its atoms' positions in Å and forces in eV/Å, follow. The atoms are in the order 2 O, 6 Si, 4 Ti and 18 Se.

```
  volume of cell :      714.26
      direct lattice vectors                 reciprocal lattice vectors
     0.000000012 -3.544870700  0.000000002    -0.070339705 -0.282097737 -0.013310829
    -7.107235306  1.772435325 -0.005947101    -0.140708927 -0.000000000  0.008651687
    -1.743230606  1.772435325-28.351477101     0.000029516 -0.000000000 -0.035273346

 POSITION                                       TOTAL-FORCE (eV/Angst)
 -----------------------------------------------------------------------------------
     -0.98910     -0.00000    -10.78607         0.000238      0.000000      0.000697
     -1.78135     -0.00000     -8.30878         0.000081      0.000000      0.000798
     -3.68465     -0.00000    -14.84901         0.000019     -0.000000     -0.000115
     -2.42224     -0.00000    -11.55459         0.000089      0.000000     -0.000248
     -7.56042      1.77244     -9.23809        -0.000134     -0.000000      0.000006
     -2.31636     -0.00000     -6.74282        -0.000938     -0.000000     -0.000798
     -6.63125     -0.00000    -26.34810         0.000150      0.000000      0.000235
     -4.41009     -0.00000    -23.34063        -0.000146     -0.000000      0.000022
     -1.08435     -0.00000     -3.05898        -0.000959     -0.000000      0.000421
     -6.47815     -0.00000     -0.62986        -0.000107     -0.000000      0.000245
     -6.75390     -0.00000    -19.97765         0.000527      0.000000      0.000574
     -5.14172      1.77244    -17.46504         0.002431      0.000000     -0.000053
     -5.14170      1.77244    -14.46848        -0.000135     -0.000000      0.000562
     -1.72844     -0.00000    -13.73845        -0.000023     -0.000000      0.000009
     -3.74550     -1.77244    -10.96540         0.000024      0.000000      0.000601
     -6.17710     -0.00000     -8.86308        -0.000115      0.000000      0.000849
     -3.76324     -1.77244     -6.50145         0.000261      0.000000      0.000544
     -0.44779     -0.00000     -5.49524         0.001205      0.000000     -0.000564
     -2.73201     -1.77244     -3.11681        -0.000509     -0.000000     -0.000350
     -6.14799     -0.00000     -2.95421         0.000135      0.000000     -0.000686
     -1.08376     -0.00000     -0.37162        -0.000320     -0.000000     -0.000495
     -4.56091     -1.77244     -0.23982         0.000066      0.000000     -0.000276
     -8.01992      1.77244    -25.80015        -0.000184     -0.000000     -0.000921
     -4.50926     -0.00000    -25.63874         0.000276      0.000000     -0.000085
     -6.47242     -0.00000    -22.48148        -0.000227     -0.000000     -0.000115
     -3.02902      1.77244    -22.80394         0.000297      0.000000     -0.000875
     -1.31361     -0.00000    -20.01843        -0.000435     -0.000000     -0.000385
     -4.76727      1.77244    -19.78766        -0.000226     -0.000000      0.000618
     -6.86552     -0.00000    -17.27965        -0.000348     -0.000000      0.000168
     -3.19243     -0.00000    -17.04666        -0.000994     -0.000000     -0.000382
 -----------------------------------------------------------------------------------
    total drift:                                0.000345      0.000161      0.000885
```

This is the unstrained structure of polymorph F1. Reduced by its symmetry, with the conventional cell in Å and degrees and one atom of each site, it is:

```
Cm; a 14.214, b 3.545, c 28.849, α 90.0, β 100.7, γ 90.0
Ti 2a 0.617 0.500 0.108
Ti 2a 0.964 0.500 0.022
Ti 2a 0.241 0.500 0.704
Ti 2a 0.094 0.000 0.616
Si 2a 0.957 0.500 0.524
Si 2a 0.824 0.500 0.407
Si 2a 0.155 0.000 0.326
Si 2a 0.753 0.500 0.238
Si 2a 0.317 0.500 0.929
Si 2a 0.121 0.500 0.823
Se 2a 0.054 0.000 0.510
Se 2a 0.804 0.500 0.485
Se 2a 0.909 0.000 0.387
Se 2a 0.052 0.500 0.312
Se 2a 0.851 0.000 0.229
Se 2a 0.605 0.500 0.194
Se 2a 0.734 0.000 0.110
Se 2a 0.972 0.500 0.104
Se 2a 0.581 0.500 0.013
Se 2a 0.824 0.000 0.008
Se 2a 0.408 0.000 0.910
Se 2a 0.158 0.500 0.904
Se 2a 0.255 0.500 0.793
Se 2a 0.017 0.000 0.804
Se 2a 0.859 0.500 0.706
Se 2a 0.099 0.000 0.698
Se 2a 0.213 0.500 0.609
Se 2a 0.951 0.500 0.601
O 2a 0.713 0.500 0.380
O 2a 0.736 0.500 0.293
Ti has 5 or 6 Se at 2.35–2.71 Å; Si has 4 Se/O at 1.62–2.33 Å.
```

Tensors and directions refer to the frame that has x along a and y along b. In it the conventional cell's vectors, in Å, are:

```
a = -14.2145 0.0000 -0.0119
b = 0.0000 3.5449 0.0000
c = 5.3640 0.0000 -28.3455
```

### The strained cells

Hooke's law in Voigt's notation is σ = C ε, where the indices 1 to 6 stand for xx, yy, zz, yz, xz and xy, and a shear is the engineering strain, twice the tensor's entry. The symmetry of this cell leaves 13 independent constants. Each strain gives six stresses, and 4 strains fix them all. Each is taken with both signs, and half the difference of the two stresses is used, which cancels the stress at rest and the term of second order. In each run the first point has the atoms carried along by the strain, and the later ones relax them at a fixed cell. The last geometry is calculated again, from its own orbitals, since the stress settles later than the energy. The forces' change between such repeats is their noise, and can take them a little over the limit.

Strain 1 is ε₃ = 2%, ε₄ = 3%.

```
point 1
DAV:  32    -0.408103770024E+03   -0.53051E-06   -0.18710E-07 13920   0.511E-03
   1 F= -.40810377E+03 E0= -.40810377E+03  d E =0.000000E+00
  in kB      -9.60275    -5.12362   -32.97122     0.97190    -6.95702     1.17226
  largest force 646.7 meV/Å
point 2
DAV:  14    -0.408220440290E+03   -0.34937E-07   -0.10605E-05 26952   0.221E-02
   1 F= -.40822044E+03 E0= -.40822044E+03  d E =0.000000E+00
  in kB      -4.37416    -3.44815   -10.48741    -1.00051    -3.10371    -3.18940
  largest force 85.1 meV/Å
point 3
DAV:  17    -0.408224434321E+03    0.13588E-05   -0.53838E-07 12756   0.102E-02
   1 F= -.40822443E+03 E0= -.40822443E+03  d E =0.000000E+00
  in kB      -4.18184    -3.64519   -11.83201    -0.88034    -3.54054    -2.65169
  largest force 21.3 meV/Å
point 4
DAV:  12    -0.408225559821E+03    0.72152E-06   -0.12435E-05 30180   0.183E-02
   1 F= -.40822556E+03 E0= -.40822556E+03  d E =0.000000E+00
  in kB      -4.43392    -3.67376   -12.52852    -0.73952    -3.46721    -2.53363
  largest force 24.1 meV/Å
point 5
DAV:  19    -0.408226171085E+03    0.89803E-06   -0.17602E-06 14292   0.118E-02
   1 F= -.40822617E+03 E0= -.40822617E+03  d E =0.000000E+00
  in kB      -4.69976    -3.69598   -12.28307    -0.74832    -3.35110    -2.67329
  largest force 22.1 meV/Å
point 6
DAV:  14    -0.408226364288E+03    0.15869E-06   -0.10071E-06 12792   0.126E-02
   1 F= -.40822636E+03 E0= -.40822636E+03  d E =0.000000E+00
  in kB      -4.53720    -3.67680   -11.85211    -0.75604    -3.32232    -2.73357
  largest force 5.6 meV/Å
point 7
DAV:  17    -0.408226373612E+03   -0.10791E-05   -0.14267E-06 13680   0.147E-02
   1 F= -.40822637E+03 E0= -.40822637E+03  d E =0.000000E+00
  in kB      -4.41239    -3.66797   -11.71508    -0.77910    -3.35465    -2.76524
  largest force 6.5 meV/Å
point 8
DAV:  14    -0.408226391439E+03   -0.74768E-07   -0.50065E-07 11124   0.940E-03
   1 F= -.40822639E+03 E0= -.40822639E+03  d E =0.000000E+00
  in kB      -4.47976    -3.66090   -11.92914    -0.77389    -3.35292    -2.74311
  largest force 4.2 meV/Å
point 9
DAV:  15    -0.408226393842E+03   -0.21775E-07   -0.26235E-07 12444   0.524E-03
   1 F= -.40822639E+03 E0= -.40822639E+03  d E =0.000000E+00
  in kB      -4.47552    -3.67735   -11.86926    -0.76477    -3.35813    -2.74392
  largest force 3.5 meV/Å
point 10
DAV:  14    -0.408226393474E+03   -0.55479E-09   -0.24302E-08 10746   0.195E-03
   1 F= -.40822639E+03 E0= -.40822639E+03  d E =0.000000E+00
  in kB      -4.48144    -3.65824   -11.93198    -0.76445    -3.35762    -2.74099
  largest force 1.9 meV/Å
```

The last point's cell, positions and forces are:

```
  volume of cell :      728.38
      direct lattice vectors                 reciprocal lattice vectors
    -0.000000000 -3.544870700 -0.053173100    -0.070339704 -0.281964187 -0.008903300
    -7.107235300  1.772346100  0.020520500    -0.140708927 -0.000127259  0.008483918
    -1.743230600  1.347163100-28.891920100     0.000029516  0.000518841 -0.034589341

 POSITION                                       TOTAL-FORCE (eV/Angst)
 -----------------------------------------------------------------------------------
     -1.13664     -0.07588    -10.93642        -0.000273      0.000058     -0.000452
     -1.85154     -0.07552     -8.41854        -0.000396      0.000170      0.001578
     -3.65739     -0.30668    -15.14871        -0.000116      0.000048     -0.000054
     -2.52970     -0.10517    -11.77241         0.000739      0.000030      0.000348
     -7.67060      1.69326     -9.37481        -0.000476     -0.000004     -0.000704
     -2.35870     -0.06684     -6.84180         0.000577      0.000281     -0.000123
     -6.63979     -0.43151    -26.88250        -0.000158     -0.000032     -0.000611
     -4.39811     -0.36328    -23.82774         0.000235      0.000333     -0.000722
     -1.07630     -0.01887     -3.14185         0.000227     -0.000021     -0.000603
     -6.45482     -0.02443     -0.68779        -0.000067      0.000357     -0.000285
     -6.65381     -0.31992    -20.38869         0.000090     -0.000015     -0.000164
     -5.02673      1.44690    -17.82780         0.000425     -0.001835     -0.000464
     -5.12676      1.45163    -14.79829         0.000223     -0.000129      0.000437
     -1.75573     -0.19066    -13.93751        -0.000616      0.000015      0.000711
     -3.87600     -1.88040    -11.26177         0.000047     -0.000056      0.000152
     -6.27535     -0.08494     -9.06412        -0.000385      0.000043      0.000462
     -3.80257     -1.84507     -6.60887        -0.000141      0.000067      0.000557
     -0.48282     -0.00979     -5.59588        -0.000987     -0.000162      0.000711
     -2.72479     -1.78329     -3.19196         0.000687      0.000347     -0.000125
     -6.13776     -0.00945     -3.01629        -0.000741      0.000325      0.000441
     -1.05905     -0.02820     -0.43370         0.000123      0.000084     -0.000281
     -4.54960     -1.79003     -0.24162        -0.000121      0.000199      0.000540
     -8.02763      1.33014    -26.31332         0.000336      0.000049     -0.000701
     -4.52614     -0.39249    -26.13525         0.000281      0.000228      0.000184
     -6.43158     -0.30537    -22.90177        -0.000011     -0.000415     -0.000762
     -3.00861      1.39902    -23.28218        -0.000096      0.000166     -0.000636
     -8.32205      1.45025    -20.38301         0.000286     -0.000211     -0.000336
     -4.65497      1.46296    -20.15523         0.000027     -0.000023     -0.000011
     -6.75115     -0.33049    -17.68687        -0.000125     -0.000079      0.000221
     -3.09200     -0.32672    -17.33792         0.000406      0.000182      0.000692
 -----------------------------------------------------------------------------------
    total drift:                                0.000635     -0.000380     -0.004387
```

Strain 1 reversed is ε₃ = −2%, ε₄ = −3%.

```
point 1
DAV:  39    -0.408083153162E+03    0.80610E-07   -0.24489E-06 16284   0.135E-02
   1 F= -.40808315E+03 E0= -.40808315E+03  d E =0.000000E+00
  in kB       7.82067     1.96072    36.06427    -0.91641     7.05214    -1.51721
  largest force 775.5 meV/Å
point 2
DAV:  47    -0.408206826684E+03    0.44755E-06   -0.98642E-06 21336   0.166E-02
   1 F= -.40820683E+03 E0= -.40820683E+03  d E =0.000000E+00
  in kB       1.03839     0.20208     9.88218     1.20527     2.53422     2.97588
  largest force 122.7 meV/Å
point 3
DAV:  22    -0.408213731329E+03    0.28513E-07   -0.36932E-07 12360   0.770E-03
   1 F= -.40821373E+03 E0= -.40821373E+03  d E =0.000000E+00
  in kB       1.58837     0.12561     8.69617     1.12097     3.77996     3.59074
  largest force 131.7 meV/Å
point 4
DAV:  30    -0.408219307954E+03   -0.50086E-07   -0.43967E-07 11328   0.578E-03
   1 F= -.40821931E+03 E0= -.40821931E+03  d E =0.000000E+00
  in kB       2.02454     0.17853    10.33504     0.76833     3.54011     3.14373
  largest force 71.0 meV/Å
point 5
DAV:  21    -0.408221678685E+03    0.27302E-06   -0.87416E-07 13536   0.103E-02
   1 F= -.40822168E+03 E0= -.40822168E+03  d E =0.000000E+00
  in kB       1.90151     0.44310     9.59632     0.77065     3.05648     3.03405
  largest force 51.4 meV/Å
point 6
DAV:  17    -0.408224381894E+03    0.72803E-06   -0.48577E-07 13884   0.663E-03
   1 F= -.40822438E+03 E0= -.40822438E+03  d E =0.000000E+00
  in kB       1.93055     0.16875     9.68973     0.88463     3.19857     3.16263
  largest force 16.9 meV/Å
point 7
DAV:  15    -0.408224622117E+03    0.11292E-05   -0.42388E-07 13656   0.992E-03
   1 F= -.40822462E+03 E0= -.40822462E+03  d E =0.000000E+00
  in kB       1.94694     0.18795     9.59576     0.79264     3.18375     3.21563
  largest force 11.6 meV/Å
point 8
DAV:  17    -0.408224755577E+03   -0.13967E-05   -0.38058E-07 11868   0.807E-03
   1 F= -.40822476E+03 E0= -.40822476E+03  d E =0.000000E+00
  in kB       1.83971     0.33939     8.99303     0.79516     3.13070     3.20389
  largest force 16.8 meV/Å
point 9
DAV:  20    -0.408224716965E+03   -0.14396E-05   -0.29800E-07 11088   0.546E-03
   1 F= -.40822472E+03 E0= -.40822472E+03  d E =0.000000E+00
  in kB       1.94183     0.21584     9.49056     0.79974     3.07159     3.14798
  largest force 14.0 meV/Å
point 10
DAV:  17    -0.408224782260E+03    0.26357E-08   -0.16219E-07 11088   0.573E-03
   1 F= -.40822478E+03 E0= -.40822478E+03  d E =0.000000E+00
  in kB       1.90361     0.32281     9.07674     0.79391     3.08731     3.19222
  largest force 6.4 meV/Å
point 11
DAV:  17    -0.408224775669E+03    0.45961E-06   -0.14341E-07 10962   0.471E-03
   1 F= -.40822478E+03 E0= -.40822478E+03  d E =0.000000E+00
  in kB       1.93136     0.24892     9.31249     0.79086     3.08180     3.19236
  largest force 3.7 meV/Å
point 12
DAV:  14    -0.408224776380E+03    0.41988E-07   -0.75689E-08 11088   0.357E-03
   1 F= -.40822478E+03 E0= -.40822478E+03  d E =0.000000E+00
  in kB       1.94202     0.22064     9.39662     0.79109     3.08257     3.18876
  largest force 6.0 meV/Å
```

The last point's cell, positions and forces are:

```
  volume of cell :      699.81
      direct lattice vectors                 reciprocal lattice vectors
    -0.000000000 -3.544870700  0.053173100    -0.070339703 -0.282366303 -0.017904412
    -7.107235300  1.772524500 -0.032414700    -0.140708927  0.000132454  0.008830279
    -1.743230600  2.197707500-27.811034100     0.000029516 -0.000540023 -0.036001476

 POSITION                                       TOTAL-FORCE (eV/Angst)
 -----------------------------------------------------------------------------------
     -0.84608      0.02616    -10.64904        -0.000987      0.001194      0.001293
     -1.69938      0.04128     -8.21005         0.000349     -0.000152      0.000334
     -3.71739      0.35075    -14.52758        -0.000045      0.000112      0.000009
     -2.31532      0.06570    -11.34854         0.000457      0.000045      0.000142
     -7.44575      1.80880     -9.11855        -0.000602     -0.000179     -0.000657
     -2.26223      0.03492     -6.65539        -0.003520      0.000386     -0.002680
     -6.63328      0.42891    -25.81138         0.000089     -0.000017     -0.000278
     -4.43620      0.38050    -22.84341         0.000007      0.000219     -0.000649
     -1.08356     -0.00589     -2.99404        -0.002135      0.000212      0.005620
     -6.49520      0.00763     -0.58735         0.000780      0.000049      0.001495
     -6.85474      0.36453    -19.54918         0.002502      0.000008      0.001268
     -5.25722      2.15215    -17.08406         0.005494      0.000591     -0.000042
     -5.15855      2.14128    -14.11139        -0.000146     -0.000082      0.000035
     -1.70540      0.18477    -13.54521        -0.000072     -0.000197      0.000118
     -3.61578     -1.70418    -10.68527        -0.000196     -0.000087      0.000138
     -6.07402      0.04316     -8.68830        -0.000331     -0.000050      0.000122
     -3.71162     -1.73207     -6.40514        -0.000077     -0.000285      0.000469
     -0.40182     -0.01911     -5.40850         0.004033     -0.000507     -0.002290
     -2.73009     -1.78591     -3.05276        -0.001120     -0.000008     -0.000502
     -6.14844     -0.01089     -2.90601         0.000595     -0.000008     -0.001359
     -1.10176      0.01105     -0.32730        -0.000670      0.000088     -0.000277
     -4.57168     -1.76749     -0.23555        -0.000035      0.000056     -0.000136
     -8.02361      2.21155    -25.28896         0.000197     -0.000154     -0.000406
     -4.50617      0.39281    -25.13249         0.000157     -0.000067      0.000137
     -6.52152      0.34360    -22.04324        -0.000044     -0.000212      0.000020
     -3.06290      2.16328    -22.31902         0.000236     -0.000106     -0.000261
     -1.41167      0.36617    -19.60942        -0.000993     -0.000079     -0.000717
     -4.88088      2.13032    -19.40239        -0.000593     -0.000576      0.000721
     -6.97867      0.38403    -16.85511        -0.001882     -0.000097     -0.000966
     -3.30053      0.38513    -16.73197        -0.001445     -0.000095     -0.000704
 -----------------------------------------------------------------------------------
    total drift:                               -0.000452     -0.000251      0.000196
```

Strain 2 is ε₅ = 3%, ε₆ = 3%.

```
point 1
DAV:  20    -0.408058554519E+03    0.19697E-06   -0.12747E-06 18360   0.154E-02
   1 F= -.40805855E+03 E0= -.40805855E+03  d E =0.000000E+00
  in kB      -1.40839     0.36920     1.02287   -18.99670     1.07232   -16.33303
  largest force 1083.7 meV/Å
point 2
DAV:  16    -0.408238589161E+03    0.80465E-06   -0.88340E-07 14688   0.127E-02
   1 F= -.40823859E+03 E0= -.40823859E+03  d E =0.000000E+00
  in kB      -0.80904    -1.36095    -6.17899    -1.55725    -0.43322    -3.12673
  largest force 108.4 meV/Å
point 3
DAV:  23    -0.408241847120E+03   -0.42383E-06   -0.69063E-07 12564   0.765E-03
   1 F= -.40824185E+03 E0= -.40824185E+03  d E =0.000000E+00
  in kB      -1.30938    -2.00697    -6.61600    -2.14627    -1.14933    -3.90680
  largest force 108.8 meV/Å
point 4
DAV:  22    -0.408246484735E+03    0.82315E-06   -0.23099E-07 11820   0.781E-03
   1 F= -.40824648E+03 E0= -.40824648E+03  d E =0.000000E+00
  in kB      -2.22771    -2.43403    -6.11528    -2.98235    -0.51515    -4.59230
  largest force 72.2 meV/Å
point 5
DAV:  20    -0.408247982394E+03    0.26249E-06   -0.53621E-07 11868   0.511E-03
   1 F= -.40824798E+03 E0= -.40824798E+03  d E =0.000000E+00
  in kB      -1.80070    -2.19477    -5.61273    -2.75853    -0.64201    -4.14506
  largest force 39.6 meV/Å
point 6
DAV:  29    -0.408248522117E+03   -0.15692E-06   -0.57239E-07 11532   0.575E-03
   1 F= -.40824852E+03 E0= -.40824852E+03  d E =0.000000E+00
  in kB      -1.70896    -2.34255    -5.42501    -2.67124    -0.66559    -4.12887
  largest force 11.5 meV/Å
point 7
DAV:  16    -0.408248540792E+03    0.77730E-06   -0.33692E-07 10752   0.579E-03
   1 F= -.40824854E+03 E0= -.40824854E+03  d E =0.000000E+00
  in kB      -1.82613    -2.39118    -5.54215    -2.69718    -0.65388    -4.16969
  largest force 3.1 meV/Å
point 8
DAV:  14    -0.408248542882E+03    0.98244E-08   -0.14772E-07 10512   0.606E-03
   1 F= -.40824854E+03 E0= -.40824854E+03  d E =0.000000E+00
  in kB      -1.84786    -2.38672    -5.60066    -2.69814    -0.65101    -4.16311
  largest force 2.2 meV/Å
point 9
DAV:  14    -0.408248547211E+03   -0.20510E-06   -0.41788E-08 11400   0.283E-03
   1 F= -.40824855E+03 E0= -.40824855E+03  d E =0.000000E+00
  in kB      -1.84244    -2.40032    -5.54592    -2.69868    -0.65063    -4.16458
  largest force 1.2 meV/Å
```

The last point's cell, positions and forces are:

```
  volume of cell :      713.94
      direct lattice vectors                 reciprocal lattice vectors
    -0.053173100 -3.544870700  0.000000000    -0.065938248 -0.281108662 -0.012321755
    -7.080738000  1.665826800 -0.112555600    -0.140902107  0.002113533  0.010765219
    -2.141916200  1.746286800-28.377625600     0.000558867 -0.000008383 -0.035281729

 POSITION                                       TOTAL-FORCE (eV/Angst)
 -----------------------------------------------------------------------------------
     -1.14201     -0.02402    -10.84680        -0.000253      0.000230     -0.000338
     -1.90727      0.01407     -8.34999        -0.000164      0.000413     -0.000358
     -3.95026     -0.09396    -14.87016         0.000013      0.000072     -0.000504
     -2.58305     -0.03508    -11.60438         0.000146      0.000096     -0.000206
     -7.67575      1.65799     -9.40824         0.000002      0.000039      0.000237
     -2.39808      0.01768     -6.76860         0.000362      0.000164      0.000807
     -7.03859     -0.13656    -26.44056         0.000037     -0.000224      0.000031
     -4.78256     -0.10150    -23.42718        -0.000226     -0.000237     -0.000338
     -1.06363      0.00967     -3.10590         0.000449      0.000168     -0.000844
     -6.44255     -0.11240     -0.77304        -0.000165     -0.000042     -0.000175
     -7.07463     -0.07067    -20.02789        -0.000588     -0.000104     -0.000124
     -5.41541      1.68634    -17.50820        -0.000532      0.000043      0.000225
     -5.37330      1.69837    -14.46772         0.000023      0.000008     -0.000191
     -1.95994     -0.09073    -13.81055        -0.000244     -0.000179     -0.000089
     -3.92089     -1.79050    -10.99684        -0.000091      0.000167     -0.000746
     -6.32052     -0.12946     -9.02959        -0.000134     -0.000089      0.000024
     -3.86698     -1.73511     -6.49778         0.000132      0.000037      0.001213
     -0.49893     -0.00349     -5.55979        -0.000591     -0.000074      0.001010
     -2.73516     -1.73581     -3.14248         0.000407      0.000130     -0.000251
     -6.12622     -0.11736     -3.10152        -0.000136     -0.000044     -0.000110
     -1.04539      0.01745     -0.40797         0.000422      0.000195      0.000312
     -4.56734     -1.90748     -0.31309         0.000026     -0.000116     -0.000091
     -8.39372      1.65382    -25.88688         0.000053     -0.000061     -0.000011
     -4.91222     -0.12382    -25.72838        -0.000202      0.000630      0.000207
     -6.82926     -0.06724    -22.53501         0.000472     -0.000327      0.000060
     -3.37006      1.65189    -22.89712        -0.000238     -0.000274     -0.000071
     -1.63134      0.05941    -19.97489         0.000369      0.000010     -0.000009
     -5.05828      1.68062    -19.83528         0.000079     -0.000104     -0.000255
     -7.16537     -0.06232    -17.31983         0.000433     -0.000025      0.000230
     -3.49767     -0.10918    -17.07949         0.000136     -0.000503      0.000355
 -----------------------------------------------------------------------------------
    total drift:                                0.001376     -0.001062      0.003123
```

Strain 2 reversed is ε₅ = −3%, ε₆ = −3%.

```
point 1
DAV:  45    -0.408058828350E+03    0.20700E-06   -0.21882E-06 15774   0.108E-02
   1 F= -.40805883E+03 E0= -.40805883E+03  d E =0.000000E+00
  in kB       1.36482    -0.63806    -2.98987    18.79395    -0.83971    16.43756
  largest force 1061.2 meV/Å
point 2
DAV:  17    -0.408237974902E+03   -0.11023E-05   -0.77072E-06 23496   0.154E-02
   1 F= -.40823797E+03 E0= -.40823797E+03  d E =0.000000E+00
  in kB       1.23655     0.06248     4.28554     2.07343     1.56082     3.51643
  largest force 68.7 meV/Å
point 3
DAV:  22    -0.408242453373E+03   -0.50689E-06   -0.46742E-07 12396   0.623E-03
   1 F= -.40824245E+03 E0= -.40824245E+03  d E =0.000000E+00
  in kB       0.31720    -0.60522     3.07371     2.98813     0.96253     4.74244
  largest force 33.1 meV/Å
point 4
DAV:  16    -0.408243310354E+03    0.39866E-06   -0.69933E-07 13284   0.593E-03
   1 F= -.40824331E+03 E0= -.40824331E+03  d E =0.000000E+00
  in kB      -0.11194    -0.82132     3.21475     3.19688     0.98410     4.90781
  largest force 15.2 meV/Å
point 5
DAV:  14    -0.408243648243E+03    0.17487E-06   -0.85300E-07 13644   0.117E-02
   1 F= -.40824365E+03 E0= -.40824365E+03  d E =0.000000E+00
  in kB      -0.00264    -0.69289     3.34005     3.08926     1.00259     4.63943
  largest force 9.1 meV/Å
point 6
DAV:  14    -0.408243719023E+03    0.14047E-05   -0.14758E-06 15120   0.959E-03
   1 F= -.40824372E+03 E0= -.40824372E+03  d E =0.000000E+00
  in kB       0.08941    -0.68953     3.40996     3.01704     0.98713     4.63850
  largest force 4.4 meV/Å
point 7
DAV:  14    -0.408243751219E+03    0.10546E-06   -0.67997E-07 11940   0.105E-02
   1 F= -.40824375E+03 E0= -.40824375E+03  d E =0.000000E+00
  in kB       0.05948    -0.70137     3.33115     3.03304     0.97179     4.65499
  largest force 4.0 meV/Å
point 8
DAV:  17    -0.408243771295E+03   -0.10005E-06   -0.68958E-07 11952   0.630E-03
   1 F= -.40824377E+03 E0= -.40824377E+03  d E =0.000000E+00
  in kB       0.03469    -0.71201     3.39026     3.05316     0.97086     4.65256
  largest force 2.3 meV/Å
point 9
DAV:  14    -0.408243807035E+03   -0.53201E-06   -0.74567E-06 21408   0.163E-02
   1 F= -.40824381E+03 E0= -.40824381E+03  d E =0.000000E+00
  in kB      -0.02891    -0.71084     3.53870     3.06321     0.95065     4.61319
  largest force 11.4 meV/Å
point 10
DAV:  16    -0.408243806660E+03   -0.10335E-07   -0.28031E-07 10992   0.523E-03
   1 F= -.40824381E+03 E0= -.40824381E+03  d E =0.000000E+00
  in kB       0.03512    -0.71007     3.44521     3.03586     0.96204     4.63053
  largest force 2.1 meV/Å
point 11
DAV:  14    -0.408243804986E+03   -0.29650E-09   -0.24687E-08 10674   0.156E-03
   1 F= -.40824380E+03 E0= -.40824380E+03  d E =0.000000E+00
  in kB       0.02395    -0.69410     3.37531     3.03527     0.96257     4.63412
  largest force 1.8 meV/Å
```

The last point's cell, positions and forces are:

```
  volume of cell :      713.94
      direct lattice vectors                 reciprocal lattice vectors
     0.053173100 -3.544870700 -0.000000000    -0.074804493 -0.283219805 -0.014432897
    -7.133732600  1.879043800  0.100661400    -0.140642442 -0.002109638  0.006542051
    -1.344545000  1.798583800-28.325328600    -0.000499809 -0.000007497 -0.035280843

 POSITION                                       TOTAL-FORCE (eV/Angst)
 -----------------------------------------------------------------------------------
     -0.85034     -0.00318    -10.72448        -0.000135     -0.001309      0.000456
     -1.67727     -0.01821     -8.26693        -0.000307     -0.001688      0.000649
     -3.42176      0.10500    -14.82270        -0.000359      0.000450     -0.000534
     -2.27170      0.00970    -11.50955        -0.000300      0.000719     -0.000413
     -7.46622      1.87111     -9.06548        -0.000687      0.000200     -0.000208
     -2.23857     -0.01462     -6.71106         0.000475      0.000198     -0.000677
     -6.21827      0.13149    -26.25986        -0.000173      0.000093      0.000253
     -4.04376      0.10119    -23.25699        -0.000296     -0.000525      0.001042
     -1.09285     -0.01238     -3.02098         0.000504      0.000258     -0.000563
     -6.50410      0.10851     -0.49767         0.000205     -0.000590      0.000214
     -6.42232      0.09091    -19.92612         0.000737     -0.000520      0.000369
     -4.86343      1.87729    -17.42083        -0.000022      0.000105      0.000083
     -4.91156      1.85874    -14.46386         0.000494     -0.000032      0.000533
     -1.50022      0.08253    -13.66366        -0.000409     -0.000086      0.000692
     -3.58075     -1.78189    -10.94264         0.000013     -0.000267     -0.000254
     -6.05821      0.11361     -8.69142        -0.000631     -0.000430      0.000012
     -3.65883     -1.80485     -6.48395         0.000432     -0.000720      0.000570
     -0.39214      0.00485     -5.43975        -0.001113     -0.000105      0.001234
     -2.71503     -1.81161     -3.09142         0.000088      0.000452      0.000858
     -6.15991      0.11575     -2.81746        -0.000553      0.000469      0.000279
     -1.10957     -0.02179     -0.34407        -0.000245      0.000420      0.000230
     -4.54911     -1.64219     -0.17043        -0.000364      0.000509     -0.000526
     -7.63787      1.88544    -25.71405         0.000315     -0.000643      0.000104
     -4.10136      0.11185    -25.55154         0.000224      0.000080     -0.001038
     -6.11948      0.08237    -22.42801         0.000771     -0.000233     -0.001364
     -2.64256     -1.65285    -22.71219         0.000378     -0.000187     -0.001450
     -0.98312     -0.03620    -20.04690        -0.000125      0.001010      0.000039
     -4.46828      1.88512    -19.73864         0.000225      0.000924     -0.000782
     -6.55797      0.08077    -17.23734         0.000233      0.000757     -0.000042
     -2.88683      0.12781    -17.00662         0.000625      0.000690      0.000234
 -----------------------------------------------------------------------------------
    total drift:                               -0.000145      0.000339     -0.003423
```

Strain 3 is ε₁ = 2%.

```
point 1
DAV:  46    -0.408160676715E+03    0.97938E-07   -0.43628E-06 17436   0.122E-02
   1 F= -.40816068E+03 E0= -.40816068E+03  d E =0.000000E+00
  in kB     -31.38543   -11.08737   -10.20262    -0.00000    -0.00000    -0.74024
  largest force 543.1 meV/Å
point 2
DAV:  15    -0.408270259579E+03    0.11694E-05   -0.80257E-07 13704   0.146E-02
   1 F= -.40827026E+03 E0= -.40827026E+03  d E =0.000000E+00
  in kB      -4.25002    -2.30203    -4.46803    -0.00000    -0.00000    -0.71173
  largest force 75.2 meV/Å
point 3
DAV:  14    -0.408269665062E+03   -0.33257E-06   -0.85239E-06 23928   0.148E-02
   1 F= -.40826967E+03 E0= -.40826967E+03  d E =0.000000E+00
  in kB      -6.24643    -3.02318    -4.45927    -0.00000    -0.00000    -0.22896
  largest force 88.3 meV/Å
point 4
DAV:  11    -0.408272440360E+03    0.14318E-05   -0.65804E-06 21492   0.214E-02
   1 F= -.40827244E+03 E0= -.40827244E+03  d E =0.000000E+00
  in kB      -6.97296    -3.22761    -4.74375    -0.00000    -0.00000    -0.61876
  largest force 18.0 meV/Å
point 5
DAV:  14    -0.408272566753E+03   -0.95295E-07   -0.11054E-06 13032   0.101E-02
   1 F= -.40827257E+03 E0= -.40827257E+03  d E =0.000000E+00
  in kB      -6.51343    -3.08566    -4.66882    -0.00000    -0.00000    -0.56614
  largest force 4.4 meV/Å
point 6
DAV:  14    -0.408272570110E+03   -0.11245E-07   -0.16479E-07 10368   0.464E-03
   1 F= -.40827257E+03 E0= -.40827257E+03  d E =0.000000E+00
  in kB      -6.52727    -3.08475    -4.72630    -0.00000    -0.00000    -0.56237
  largest force 3.4 meV/Å
point 7
DAV:  14    -0.408272576575E+03   -0.24320E-07   -0.17364E-07 10242   0.540E-03
   1 F= -.40827258E+03 E0= -.40827258E+03  d E =0.000000E+00
  in kB      -6.56666    -3.09558    -4.71341    -0.00000    -0.00000    -0.57069
  largest force 1.9 meV/Å
point 8
DAV:  14    -0.408272576616E+03   -0.12315E-08   -0.12932E-08  9936   0.128E-03
   1 F= -.40827258E+03 E0= -.40827258E+03  d E =0.000000E+00
  in kB      -6.56706    -3.09553    -4.71422    -0.00000    -0.00000    -0.57028
  largest force 1.9 meV/Å
```

The last point's cell, positions and forces are:

```
  volume of cell :      728.54
      direct lattice vectors                 reciprocal lattice vectors
     0.000000012 -3.544870700  0.000000002    -0.068960495 -0.282097737 -0.013310829
    -7.249380006  1.772435325 -0.005947101    -0.137949928 -0.000000000  0.008651687
    -1.778095206  1.772435325-28.351477101     0.000028937 -0.000000000 -0.035273346

 POSITION                                       TOTAL-FORCE (eV/Angst)
 -----------------------------------------------------------------------------------
     -1.03996     -0.00000    -10.79513         0.000455      0.000000      0.001381
     -1.79256     -0.00000     -8.30683         0.000154      0.000000      0.001942
     -3.77519     -0.00000    -14.84493        -0.000362     -0.000000     -0.000479
     -2.48127     -0.00000    -11.54924        -0.000154     -0.000000     -0.000492
     -7.72797      1.77244     -9.25554         0.000007     -0.000000     -0.000980
     -2.33409     -0.00000     -6.74325        -0.000274     -0.000000     -0.001512
     -6.76580     -0.00000    -26.34690         0.001255      0.000000      0.000988
     -4.52400     -0.00000    -23.34399        -0.000979     -0.000000      0.000759
     -1.08985     -0.00000     -3.05098         0.000535      0.000000     -0.000294
     -6.59821     -0.00000     -0.62849         0.000810      0.000000      0.000762
     -6.87663     -0.00000    -19.97725        -0.001006     -0.000000      0.000512
     -5.24680      1.77244    -17.46481        -0.000980     -0.000000      0.000467
     -5.23232      1.77244    -14.45882         0.000062      0.000000      0.000352
     -1.81183     -0.00000    -13.74254         0.000005      0.000000      0.000508
     -3.80004     -1.77244    -10.94756         0.000263      0.000000     -0.000231
     -6.33713     -0.00000     -8.90140        -0.000144     -0.000000      0.000332
     -3.78323     -1.77244     -6.50701         0.000714      0.000000      0.001189
     -0.46518     -0.00000     -5.49254         0.000259      0.000000     -0.000573
     -2.73850     -1.77244     -3.09510         0.000414      0.000000      0.000172
     -6.28891     -0.00000     -2.95600         0.000023      0.000000     -0.000058
     -1.06227     -0.00000     -0.36088         0.000447      0.000000     -0.000567
     -4.67526     -1.77244     -0.24228        -0.000512     -0.000000     -0.000777
     -8.15644      1.77244    -25.79540        -0.000246     -0.000000     -0.000905
     -4.63759     -0.00000    -25.64396        -0.000865     -0.000000     -0.000673
     -6.58771     -0.00000    -22.48098         0.000620      0.000000     -0.001130
     -3.13785      1.77244    -22.81045         0.000210      0.000000     -0.000431
     -1.29539     -0.00000    -20.01702        -0.000344     -0.000000     -0.000037
     -4.88331      1.77244    -19.78859        -0.000077     -0.000000     -0.000117
     -6.97254     -0.00000    -17.27680        -0.000166     -0.000000     -0.000166
     -3.29269     -0.00000    -17.04620        -0.000126     -0.000000      0.000059
 -----------------------------------------------------------------------------------
    total drift:                                0.000422     -0.000094      0.001662
```

Strain 3 reversed is ε₁ = −2%.

```
point 1
DAV:  44    -0.408148348483E+03   -0.11559E-05   -0.27769E-07 10548   0.583E-03
   1 F= -.40814835E+03 E0= -.40814835E+03  d E =0.000000E+00
  in kB      31.57416     9.42598     7.80788     0.00000     0.00000     1.13088
  largest force 647.5 meV/Å
point 2
DAV:  38    -0.408260828031E+03   -0.67066E-07   -0.12374E-05 21240   0.169E-02
   1 F= -.40826083E+03 E0= -.40826083E+03  d E =0.000000E+00
  in kB       4.97408     0.10603     0.59408     0.00000     0.00000     0.78916
  largest force 80.3 meV/Å
point 3
DAV:  19    -0.408261151440E+03    0.19951E-06   -0.12546E-05 21624   0.179E-02
   1 F= -.40826115E+03 E0= -.40826115E+03  d E =0.000000E+00
  in kB       5.29507     0.12503     2.32856     0.00000     0.00000     0.74807
  largest force 55.9 meV/Å
point 4
DAV:  22    -0.408263378219E+03   -0.46284E-06   -0.22062E-07 10476   0.673E-03
   1 F= -.40826338E+03 E0= -.40826338E+03  d E =0.000000E+00
  in kB       5.62751     0.23184     2.14623     0.00000     0.00000     0.70678
  largest force 23.7 meV/Å
point 5
DAV:  28    -0.408263400744E+03    0.13823E-06   -0.16399E-07 10194   0.603E-03
   1 F= -.40826340E+03 E0= -.40826340E+03  d E =0.000000E+00
  in kB       5.48482     0.19942     1.96572     0.00000     0.00000     0.66314
  largest force 8.2 meV/Å
point 6
DAV:  16    -0.408263441478E+03    0.89254E-06   -0.46560E-07 10908   0.564E-03
   1 F= -.40826344E+03 E0= -.40826344E+03  d E =0.000000E+00
  in kB       5.44548     0.17197     1.96485     0.00000     0.00000     0.66299
  largest force 3.0 meV/Å
point 7
DAV:  16    -0.408263449945E+03   -0.22764E-06   -0.20717E-07 10488   0.664E-03
   1 F= -.40826345E+03 E0= -.40826345E+03  d E =0.000000E+00
  in kB       5.45050     0.16970     1.98924     0.00000     0.00000     0.66314
  largest force 1.3 meV/Å
point 8
DAV:  14    -0.408263454493E+03   -0.27992E-06   -0.10096E-07 12756   0.389E-03
   1 F= -.40826345E+03 E0= -.40826345E+03  d E =0.000000E+00
  in kB       5.44393     0.16349     1.99162     0.00000     0.00000     0.66075
  largest force 1.5 meV/Å
```

The last point's cell, positions and forces are:

```
  volume of cell :      699.97
      direct lattice vectors                 reciprocal lattice vectors
     0.000000013 -3.544870700  0.000000002    -0.071775209 -0.282097737 -0.013310829
    -6.965090606  1.772435325 -0.005947101    -0.143580538 -0.000000001  0.008651687
    -1.708366006  1.772435325-28.351477101     0.000030118 -0.000000000 -0.035273346

 POSITION                                       TOTAL-FORCE (eV/Angst)
 -----------------------------------------------------------------------------------
     -0.94978     -0.00000    -10.77474        -0.000542     -0.000000     -0.001412
     -1.77884     -0.00000     -8.30785         0.000039     -0.000000     -0.001276
     -3.59251     -0.00000    -14.85522         0.000187      0.000000      0.000338
     -2.37330     -0.00000    -11.55929         0.000045      0.000000      0.001069
     -7.40324      1.77244     -9.21935        -0.000009      0.000000      0.000434
     -2.30202     -0.00000     -6.73762        -0.000519     -0.000000      0.000251
     -6.49480     -0.00000    -26.35154         0.000043     -0.000000     -0.000235
     -4.29345     -0.00000    -23.34170         0.000180      0.000000     -0.000636
     -1.07780     -0.00000     -3.06492        -0.000426     -0.000000      0.001382
     -6.35750     -0.00000     -0.63136         0.000002      0.000000      0.000305
     -6.62210     -0.00000    -19.97826         0.000114      0.000000      0.000215
     -5.02941      1.77244    -17.46714        -0.000176     -0.000000     -0.000063
     -5.04915      1.77244    -14.48287        -0.000101     -0.000000     -0.000595
     -1.64801     -0.00000    -13.73073        -0.000119     -0.000000     -0.000159
     -3.70183     -1.77244    -10.98506         0.000089      0.000000      0.000010
     -6.02742     -0.00000     -8.82647         0.000183      0.000000     -0.000513
     -3.74507     -1.77244     -6.48732        -0.000092     -0.000000     -0.000595
     -0.43252     -0.00000     -5.49638         0.000647      0.000000     -0.000679
     -2.72383     -1.77244     -3.13484        -0.000251     -0.000000     -0.000266
     -6.00823     -0.00000     -2.95250        -0.000152     -0.000000      0.000080
     -1.10316     -0.00000     -0.38048        -0.000104     -0.000000      0.000338
     -4.44697     -1.77244     -0.23942        -0.000064     -0.000000      0.000341
     -7.87841      1.77244    -25.80384         0.000035      0.000000     -0.000033
     -4.37970     -0.00000    -25.63718        -0.000121     -0.000000      0.000637
     -6.35147     -0.00000    -22.48189         0.000189      0.000000      0.000539
     -2.91841      1.77244    -22.80276        -0.000118     -0.000000      0.000422
     -1.32229     -0.00000    -20.01943         0.000396      0.000000      0.000099
     -4.64367      1.77244    -19.78833         0.000084      0.000000      0.000249
     -6.75038     -0.00000    -17.28413         0.000509      0.000000     -0.000153
     -3.08719     -0.00000    -17.04826         0.000053      0.000000     -0.000092
 -----------------------------------------------------------------------------------
    total drift:                                0.001672     -0.000027      0.005908
```

Strain 4 is ε₂ = 2%.

```
point 1
DAV:  16    -0.408163949795E+03    0.16365E-06   -0.42940E-06 19272   0.115E-02
   1 F= -.40816395E+03 E0= -.40816395E+03  d E =0.000000E+00
  in kB     -11.20959   -30.46843    -5.33239     0.00000     0.00000     0.33786
  largest force 280.2 meV/Å
point 2
DAV:  11    -0.408190597337E+03    0.19184E-06   -0.42189E-06 18528   0.157E-02
   1 F= -.40819060E+03 E0= -.40819060E+03  d E =0.000000E+00
  in kB      -2.60838   -24.37209    -3.59579     0.00000     0.00000    -0.49659
  largest force 35.7 meV/Å
point 3
DAV:   9    -0.408190845487E+03    0.27186E-06   -0.29982E-06 15396   0.147E-02
   1 F= -.40819085E+03 E0= -.40819085E+03  d E =0.000000E+00
  in kB      -3.28584   -24.88165    -3.77258     0.00000     0.00000    -0.50127
  largest force 5.8 meV/Å
point 4
DAV:   7    -0.408190851350E+03    0.63863E-06   -0.11624E-06 13068   0.159E-02
   1 F= -.40819085E+03 E0= -.40819085E+03  d E =0.000000E+00
  in kB      -3.25962   -24.83783    -3.72022     0.00000     0.00000    -0.47906
  largest force 3.8 meV/Å
point 5
DAV:  14    -0.408190862912E+03   -0.25699E-07   -0.18299E-07 10404   0.473E-03
   1 F= -.40819086E+03 E0= -.40819086E+03  d E =0.000000E+00
  in kB      -3.24830   -24.82872    -3.74873     0.00000     0.00000    -0.49197
  largest force 2.4 meV/Å
point 6
DAV:  14    -0.408190863043E+03   -0.12315E-08   -0.11710E-08 10356   0.119E-03
   1 F= -.40819086E+03 E0= -.40819086E+03  d E =0.000000E+00
  in kB      -3.24688   -24.82808    -3.74794     0.00000     0.00000    -0.49162
  largest force 3.1 meV/Å
```

The last point's cell, positions and forces are:

```
  volume of cell :      728.54
      direct lattice vectors                 reciprocal lattice vectors
     0.000000013 -3.615768100  0.000000002    -0.070339705 -0.276566409 -0.013310829
    -7.107235306  1.807884025 -0.005947101    -0.140708927 -0.000000000  0.008651687
    -1.743230606  1.807884025-28.351477101     0.000029516 -0.000000000 -0.035273346

 POSITION                                       TOTAL-FORCE (eV/Angst)
 -----------------------------------------------------------------------------------
     -0.99741     -0.00000    -10.78301         0.000926      0.000000      0.000532
     -1.77260     -0.00000     -8.29916         0.000294     -0.000000     -0.001572
     -3.69607     -0.00000    -14.85364        -0.000439     -0.000000     -0.000260
     -2.43156     -0.00000    -11.54780         0.000047      0.000000      0.001104
     -7.55922      1.80788     -9.23707        -0.000015      0.000000      0.001403
     -2.30883     -0.00000     -6.73265         0.000296      0.000000      0.000939
     -6.63336     -0.00000    -26.35439        -0.000119     -0.000000      0.000057
     -4.40370     -0.00000    -23.34231         0.000354      0.000000     -0.000002
     -1.08643     -0.00000     -3.05219        -0.000228     -0.000000     -0.000371
     -6.48539     -0.00000     -0.62635         0.000927      0.000000     -0.000235
     -6.76182     -0.00000    -19.97510        -0.001048     -0.000000     -0.002861
     -5.15495      1.80788    -17.46814        -0.000162     -0.000000     -0.002252
     -5.14035      1.80788    -14.48673         0.000258      0.000000      0.000991
     -1.74302     -0.00000    -13.73772        -0.000068     -0.000000     -0.000250
     -3.73811     -1.80788    -10.96376         0.000128      0.000000     -0.000304
     -6.18927     -0.00000     -8.87778        -0.000221     -0.000000     -0.000303
     -3.74182     -1.80788     -6.50878         0.000160      0.000000     -0.000153
     -0.44356     -0.00000     -5.48114        -0.001063     -0.000000     -0.000289
     -2.70552     -1.80788     -3.10956        -0.000292     -0.000000      0.000719
     -6.15400     -0.00000     -2.94567        -0.000121     -0.000000     -0.000006
     -1.06880     -0.00000     -0.36889        -0.000038     -0.000000     -0.000411
     -4.57379     -1.80788     -0.24450         0.000196      0.000000      0.000304
     -8.00696      1.80788    -25.81145         0.000226      0.000000     -0.000120
     -4.50830     -0.00000    -25.63991        -0.000295     -0.000000      0.000479
     -6.46589     -0.00000    -22.47476         0.000160      0.000000      0.000360
     -3.03958      1.80788    -22.80679        -0.000261     -0.000000      0.000531
     -1.29262     -0.00000    -20.01824        -0.000488     -0.000000      0.000253
     -4.78019      1.80788    -19.78702         0.000350      0.000000      0.000745
     -6.85437     -0.00000    -17.28199         0.000115      0.000000      0.000609
     -3.21398     -0.00000    -17.05437         0.000418      0.000000      0.000365
 -----------------------------------------------------------------------------------
    total drift:                                0.000902     -0.000083      0.001538
```

Strain 4 reversed is ε₂ = −2%.

```
point 1
DAV:  30    -0.408148977181E+03    0.13628E-05   -0.26311E-07 12432   0.561E-03
   1 F= -.40814898E+03 E0= -.40814898E+03  d E =0.000000E+00
  in kB       9.40875    31.85370     0.77768    -0.00000    -0.00000    -0.31458
  largest force 312.8 meV/Å
point 2
DAV:  31    -0.408178549750E+03    0.90120E-06   -0.15145E-07 10368   0.438E-03
   1 F= -.40817855E+03 E0= -.40817855E+03  d E =0.000000E+00
  in kB      -0.02088    24.08433     1.36129    -0.00000    -0.00000     0.60274
  largest force 81.2 meV/Å
point 3
DAV:  20    -0.408178954318E+03   -0.44045E-06   -0.54440E-07 10872   0.977E-03
   1 F= -.40817895E+03 E0= -.40817895E+03  d E =0.000000E+00
  in kB      -0.53883    24.80486    -1.76510    -0.00000    -0.00000     0.71685
  largest force 81.8 meV/Å
point 4
DAV:  26    -0.408179246721E+03   -0.14163E-05   -0.43633E-06 18150   0.153E-02
   1 F= -.40817925E+03 E0= -.40817925E+03  d E =0.000000E+00
  in kB       0.28350    24.30298     1.01814    -0.00000    -0.00000     0.55870
  largest force 34.4 meV/Å
point 5
DAV:  21    -0.408179270635E+03    0.14936E-05   -0.33977E-07  9792   0.701E-03
   1 F= -.40817927E+03 E0= -.40817927E+03  d E =0.000000E+00
  in kB       0.20168    24.25367     0.87785    -0.00000    -0.00000     0.57043
  largest force 20.5 meV/Å
point 6
DAV:  20    -0.408179176201E+03   -0.83283E-06   -0.17993E-07  9864   0.569E-03
   1 F= -.40817918E+03 E0= -.40817918E+03  d E =0.000000E+00
  in kB       0.08388    24.19944     0.74570    -0.00000    -0.00000     0.55933
  largest force 2.4 meV/Å
point 7
DAV:  15    -0.408179178493E+03   -0.84900E-06   -0.73230E-07 12936   0.111E-02
   1 F= -.40817918E+03 E0= -.40817918E+03  d E =0.000000E+00
  in kB       0.07392    24.19436     0.75097    -0.00000    -0.00000     0.55681
  largest force 2.1 meV/Å
```

The last point's cell, positions and forces are:

```
  volume of cell :      699.97
      direct lattice vectors                 reciprocal lattice vectors
     0.000000012 -3.473973300  0.000000002    -0.070339705 -0.287854832 -0.013310829
    -7.107235306  1.736986625 -0.005947101    -0.140708927 -0.000000000  0.008651687
    -1.743230606  1.736986625-28.351477101     0.000029516 -0.000000000 -0.035273346

 POSITION                                       TOTAL-FORCE (eV/Angst)
 -----------------------------------------------------------------------------------
     -0.97977     -0.00000    -10.79136        -0.000103     -0.000000     -0.001271
     -1.78637     -0.00000     -8.31897        -0.000189     -0.000000     -0.001584
     -3.66886     -0.00000    -14.84961         0.000186      0.000000      0.000871
     -2.41065     -0.00000    -11.56680        -0.000010      0.000000      0.000126
     -7.55961      1.73699     -9.24264        -0.000377     -0.000000     -0.000772
     -2.32100     -0.00000     -6.75492         0.001110      0.000000     -0.000769
     -6.62933     -0.00000    -26.34159         0.000032      0.000000     -0.000041
     -4.41934     -0.00000    -23.33545         0.000349      0.000000      0.000073
     -1.08777     -0.00000     -3.05697         0.000150     -0.000000     -0.001696
     -6.47600     -0.00000     -0.62476        -0.000081     -0.000000      0.000244
     -6.74507     -0.00000    -19.97432        -0.000187      0.000000      0.001527
     -5.12603      1.73699    -17.45981        -0.001588     -0.000000      0.000372
     -5.13866      1.73699    -14.45408         0.000599      0.000000     -0.001606
     -1.70974     -0.00000    -13.74265         0.000148      0.000000     -0.000282
     -3.75085     -1.73699    -10.97120        -0.000309     -0.000000     -0.000102
     -6.16252     -0.00000     -8.85105        -0.000074     -0.000000     -0.000578
     -3.78181     -1.73699     -6.49439        -0.000230     -0.000000     -0.001192
     -0.44996     -0.00000     -5.50670        -0.001798     -0.000000      0.000983
     -2.76302     -1.73699     -3.12505         0.000791      0.000000      0.001818
     -6.14718     -0.00000     -2.95603        -0.000571     -0.000000      0.000950
     -1.10587     -0.00000     -0.37051         0.000174      0.000000      0.000160
     -4.55132     -1.73699     -0.23568        -0.000396     -0.000000      0.000075
     -8.03784      1.73699    -25.79715         0.000174      0.000000      0.001398
     -4.51282     -0.00000    -25.63593        -0.000276     -0.000000      0.000908
     -6.48067     -0.00000    -22.48632         0.000361      0.000000      0.000327
     -3.01834      1.73699    -22.80387        -0.000109      0.000000      0.000647
     -1.33399     -0.00000    -20.01718         0.000904      0.000000      0.000541
     -4.75378      1.73699    -19.78673         0.000066      0.000000     -0.000102
     -6.87606     -0.00000    -17.27618         0.000999      0.000000     -0.000480
     -3.16724     -0.00000    -17.04296         0.000255      0.000000     -0.000547
 -----------------------------------------------------------------------------------
    total drift:                                0.001579      0.000186      0.006958
```

### From the stresses to their changes

With a finite basis, VASP's normal stresses carry an offset, which its energies don't, and which falls as one over the volume. It can be read from any strain that changes the volume, provided that both its cells settled and stayed in the same state. Between the two signs, Simpson's rule gives the work per volume as (σ₊ + 4σ₀ + σ₋)·ε/3, and the excess of that over the rise in energy per volume, divided by the change in relative volume, is the offset.

| strain | work (MPa) | rise in energy (MPa) | change in relative volume | offset (GPa) |
| --- | --- | --- | --- | --- |
| 1 | 6.65 | -0.36 | 0.040 | 0.175 |
| 3 | 5.12 | -2.05 | 0.040 | 0.179 |
| 4 | 5.06 | -2.62 | 0.040 | 0.192 |

Their median, 0.179 GPa, times the unstrained volume over the cell's own, is taken off every normal stress from here on. The values span 0.017 GPa. That leaves the unstrained cell with a stress of -0.015 -0.005 -0.004 0.000 -0.003 0.000 GPa.

Strain 1. Less the offset, the relaxed stress is 0.272 0.190 1.017 0.336 0.274 0.076 GPa, and the opposite strain's -0.377 -0.205 -1.123 -0.308 -0.319 -0.079. Half their difference is 0.325 0.198 1.070 0.322 0.296 0.078 GPa. From the first points, with the atoms clamped, it is 0.875 0.358 3.455 0.700 -0.134 -0.094 GPa. The atoms relaxed away from where the strain put them. Taking half the difference between the two signs, the root mean square and the largest shift of each element are, in mÅ: O 162.1 and 196.4; Si 101.1 and 141.7; Ti 99.8 and 154.6; Se 100.4 and 165.8.

Strain 2. Less the offset, the relaxed stress is 0.005 0.061 0.375 0.065 0.416 0.270 GPa, and the opposite strain's -0.182 -0.110 -0.517 -0.096 -0.463 -0.304. Half their difference is 0.093 0.085 0.446 0.081 0.440 0.287 GPa. From the first points, with the atoms clamped, it is 0.139 -0.050 -0.201 -0.096 1.639 1.890 GPa. The atoms relaxed away from where the strain put them. Taking half the difference between the two signs, the root mean square and the largest shift of each element are, in mÅ: O 47.8 and 49.2; Si 50.5 and 68.4; Ti 61.8 and 71.4; Se 76.3 and 105.8.

Strain 3. Less the offset, the relaxed stress is 0.481 0.134 0.296 0.000 0.057 0.000 GPa, and the opposite strain's -0.727 -0.199 -0.382 0.000 -0.066 0.000. Half their difference is 0.604 0.167 0.339 0.000 0.062 0.000 GPa. From the first points, with the atoms clamped, it is 3.152 1.029 0.904 0.000 0.094 0.000 GPa. The atoms relaxed away from where the strain put them. Taking half the difference between the two signs, the root mean square and the largest shift of each element are, in mÅ: O 28.0 and 28.8; Si 20.5 and 30.4; Ti 10.9 and 17.1; Se 36.2 and 57.0.

Strain 4. Less the offset, the relaxed stress is 0.149 2.307 0.199 0.000 0.049 0.000 GPa, and the opposite strain's -0.190 -2.602 -0.258 0.000 -0.056 0.000. Half their difference is 0.170 2.455 0.229 0.000 0.052 0.000 GPa. From the first points, with the atoms clamped, it is 1.035 3.120 0.309 0.000 -0.033 0.000 GPa. The atoms relaxed away from where the strain put them. Taking half the difference between the two signs, the root mean square and the largest shift of each element are, in mÅ: O 11.0 and 12.1; Si 10.6 and 14.1; Ti 9.0 and 15.0; Se 16.3 and 29.8.

### Checks

The energies give a second estimate of each strain's stiffness, ε·Cε/|ε|², which owes nothing to the stresses. It can be much noisier, since the number of plane waves changes in steps with the cell, and so is only a check against gross errors. The sag is the work done on a cell, by the trapezoid rule, less its rise in energy, as a mean over the two signs. It is near zero if the response is linear, and large if the atoms or electrons fell into another state.

| strain | stiffness from the stresses (GPa) | from the energies (GPa) | mean sag (meV/atom) | largest shift of an atom (mÅ) | largest stress that the fit misses (GPa) |
| --- | --- | --- | --- | --- | --- |
| 1 | 23.9 | 23.9 | 0.003 | 212.2 | 0.015 |
| 2 | 12.1 | 12.1 | 0.001 | 113.2 | 0.002 |
| 3 | 30.2 | 30.0 | 0.007 | 58.8 | 0.007 |
| 4 | 122.7 | 123.0 | -0.009 | 32.1 | 0.015 |

To test the k-mesh, strain 1's relaxed cells were calculated again on a 17×8×2 mesh, without relaxing further. Less the offset, the stress came out, in GPa, as:

```
strain 1          0.2765 0.1845 1.0378 0.3357 0.2741 0.0764
strain 1 reversed -0.3745 -0.2104 -1.1068 -0.3082 -0.3188 -0.0790
```

Divided by the strain's smallest component, 2%, the change in half their difference moves a constant by at most 0.12 GPa.

To test the strain's size, strain 2 was repeated at half of it.

For ε₅ = 1.5%, ε₆ = 1.5%, the points were:

```
point 1
DAV:  49    -0.408235805015E+03    0.60020E-06   -0.56759E-07 13140   0.929E-03
   1 F= -.40823581E+03 E0= -.40823581E+03  d E =0.000000E+00
  in kB      -1.99818    -1.07416    -0.66944    -9.45841     0.50584    -8.16012
  largest force 538.9 meV/Å
point 2
DAV:  30    -0.408281274003E+03    0.11196E-05   -0.18399E-07 11160   0.414E-03
   1 F= -.40828127E+03 E0= -.40828127E+03  d E =0.000000E+00
  in kB      -1.67096    -1.98405    -3.69247    -0.89207    -0.35204    -1.72277
  largest force 38.0 meV/Å
point 3
DAV:  19    -0.408281246418E+03   -0.22597E-06   -0.16971E-06 13908   0.120E-02
   1 F= -.40828125E+03 E0= -.40828125E+03  d E =0.000000E+00
  in kB      -1.85575    -2.13449    -3.88002    -1.27249    -0.61759    -2.00255
  largest force 53.7 meV/Å
point 4
DAV:  16    -0.408282771303E+03    0.35624E-06   -0.59717E-07 13272   0.669E-03
   1 F= -.40828277E+03 E0= -.40828277E+03  d E =0.000000E+00
  in kB      -2.02955    -2.18054    -3.84061    -1.49224    -0.31805    -2.26103
  largest force 16.2 meV/Å
point 5
DAV:  14    -0.408282905230E+03    0.41991E-06   -0.33256E-07 11748   0.961E-03
   1 F= -.40828291E+03 E0= -.40828291E+03  d E =0.000000E+00
  in kB      -1.91775    -2.10933    -3.81644    -1.37990    -0.38475    -2.09560
  largest force 6.9 meV/Å
point 6
DAV:  14    -0.408282956562E+03    0.84417E-07   -0.21504E-07 11736   0.751E-03
   1 F= -.40828296E+03 E0= -.40828296E+03  d E =0.000000E+00
  in kB      -1.95344    -2.06890    -4.01851    -1.38744    -0.37656    -2.09234
  largest force 5.0 meV/Å
point 7
DAV:  16    -0.408282970021E+03   -0.62508E-06   -0.19846E-07 11136   0.556E-03
   1 F= -.40828297E+03 E0= -.40828297E+03  d E =0.000000E+00
  in kB      -1.91982    -2.11866    -3.80614    -1.40099    -0.36501    -2.10933
  largest force 5.7 meV/Å
point 8
DAV:  14    -0.408282964333E+03    0.12822E-05   -0.33120E-07 11250   0.768E-03
   1 F= -.40828296E+03 E0= -.40828296E+03  d E =0.000000E+00
  in kB      -1.93689    -2.12018    -3.83379    -1.39685    -0.37136    -2.10435
  largest force 2.5 meV/Å
point 9
DAV:  14    -0.408282970254E+03    0.10731E-05   -0.18209E-07 13536   0.391E-03
   1 F= -.40828297E+03 E0= -.40828297E+03  d E =0.000000E+00
  in kB      -1.93263    -2.12337    -3.80745    -1.39731    -0.37124    -2.10581
  largest force 3.1 meV/Å
```

For ε₅ = −1.5%, ε₆ = −1.5%, the points were:

```
point 1
DAV:  64    -0.408235614777E+03   -0.40342E-07   -0.24899E-06 16200   0.119E-02
   1 F= -.40823561E+03 E0= -.40823561E+03  d E =0.000000E+00
  in kB      -0.51848    -1.61279    -2.43431     9.41001    -0.44800     8.22680
  largest force 533.4 meV/Å
point 2
DAV:  17    -0.408280494635E+03   -0.38491E-06   -0.75745E-06 21108   0.188E-02
   1 F= -.40828049E+03 E0= -.40828049E+03  d E =0.000000E+00
  in kB      -0.76482    -1.08775     0.88243     1.02297     0.65181     1.89250
  largest force 35.4 meV/Å
point 3
DAV:  15    -0.408280730977E+03   -0.20921E-06   -0.49506E-07 13716   0.809E-03
   1 F= -.40828073E+03 E0= -.40828073E+03  d E =0.000000E+00
  in kB      -0.77823    -1.14573     0.81618     1.62656     0.50849     2.03579
  largest force 38.3 meV/Å
point 4
DAV:  12    -0.408281593516E+03   -0.48622E-06   -0.52559E-06 21324   0.275E-02
   1 F= -.40828159E+03 E0= -.40828159E+03  d E =0.000000E+00
  in kB      -1.04221    -1.34765     0.59509     1.55517     0.46018     2.62916
  largest force 22.7 meV/Å
point 5
DAV:  16    -0.408281848454E+03    0.10513E-06   -0.47116E-07 12708   0.517E-03
   1 F= -.40828185E+03 E0= -.40828185E+03  d E =0.000000E+00
  in kB      -1.01966    -1.26552     0.50534     1.52274     0.47218     2.30433
  largest force 16.0 meV/Å
point 6
DAV:  14    -0.408282000048E+03    0.44201E-08   -0.21507E-07 12744   0.839E-03
   1 F= -.40828200E+03 E0= -.40828200E+03  d E =0.000000E+00
  in kB      -0.98926    -1.21977     0.45484     1.48062     0.49766     2.26386
  largest force 4.9 meV/Å
point 7
DAV:  14    -0.408282030675E+03    0.12228E-06   -0.57128E-07 13152   0.670E-03
   1 F= -.40828203E+03 E0= -.40828203E+03  d E =0.000000E+00
  in kB      -0.97172    -1.27281     0.59879     1.50172     0.45275     2.31502
  largest force 4.7 meV/Å
point 8
DAV:  14    -0.408282045416E+03   -0.21383E-06   -0.52337E-07 10944   0.935E-03
   1 F= -.40828205E+03 E0= -.40828205E+03  d E =0.000000E+00
  in kB      -0.99879    -1.28490     0.57233     1.49262     0.45403     2.31680
  largest force 4.0 meV/Å
point 9
DAV:  18    -0.408282037272E+03    0.17299E-06   -0.21335E-07 10476   0.613E-03
   1 F= -.40828204E+03 E0= -.40828204E+03  d E =0.000000E+00
  in kB      -0.99806    -1.28047     0.56575     1.48704     0.46887     2.30775
  largest force 1.9 meV/Å
point 10
DAV:  14    -0.408282034690E+03   -0.40018E-10   -0.38783E-08 10422   0.200E-03
   1 F= -.40828203E+03 E0= -.40828203E+03  d E =0.000000E+00
  in kB      -1.01016    -1.26148     0.48681     1.48616     0.46934     2.31163
  largest force 3.4 meV/Å
```

Less the offset, the relaxed stress is 0.014 0.033 0.201 0.037 0.211 0.140 GPa, and the opposite strain's -0.078 -0.053 -0.228 -0.047 -0.231 -0.149. Half their difference is 0.046 0.043 0.215 0.042 0.221 0.144 GPa. Doubled, that is 0.092 0.086 0.429 0.084 0.442 0.288 GPa, against the whole strain's 0.093 0.085 0.446 0.081 0.440 0.287. The difference has a part of 0.0056 GPa that is common to the three normal stresses, and at most 0.0110 GPa besides. The first is read as noise in the pressure, which any strain would have, and over a normal strain of 2% it is 0.28 GPa in a constant. The second holds noise as well as any curvature, and over the whole strain's smallest component, 3%, it is 0.37 GPa.

### The tensor

A least-squares fit of a tensor with the crystal's symmetry to all these stresses has 7 to spare. It leaves at most 0.77 GPa unexplained in a constant, and a standard deviation of 0.46 GPa. With the atoms relaxed it is, in GPa:

```
    30.2      8.4     16.6      0.0      3.1      0.0
     8.4    122.7     10.7      0.0      2.8      0.0
    16.6     10.7     53.5      0.0     14.9      0.0
     0.0      0.0      0.0     10.7      0.0      2.6
     3.1      2.8     14.9      0.0     14.7      0.0
     0.0      0.0      0.0      2.6      0.0      9.6
```

With the atoms clamped it is:

```
   157.6     51.6     44.5      0.0      4.6      0.0
    51.6    156.0     16.7      0.0     -1.7      0.0
    44.5     16.7    172.8      0.0     -6.7      0.0
     0.0      0.0      0.0     23.3      0.0     -3.2
     4.6     -1.7     -6.7      0.0     54.6      0.0
     0.0      0.0      0.0     -3.2      0.0     63.0
```

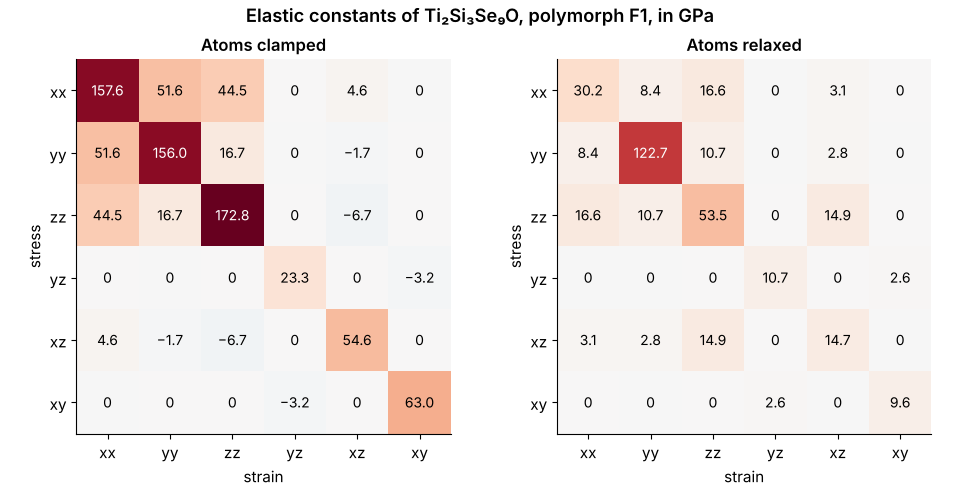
The elastic constants of polymorph F1 in GPa, with the atoms carried along by the strain (left) and after they relax (right). The atoms' own relaxation lowers the six diagonal constants by 21 to 85%.

The error bar of a constant is taken as the root of the summed squares of the fit's scatter, the change with the mesh and the change with the size of the strain, which is √(0.46² + 0.12² + 0.37²) = 0.60 GPa. A constant with an index of 1, 2 or 3 also has the noise in the pressure, which makes √(0.60² + 0.28²) = 0.66 GPa. It covers those alone, as far as the runs here test them. It leaves out the cutoff, the Fourier grids, the limit on forces, the stress left in the unstrained cell, the functional's error and the effect of temperature.

A crystal is mechanically stable if every strain costs energy, which needs all six eigenvalues to be positive in Kelvin's form, where each shear's row and column is multiplied by √2. They are 14.9, 15.1, 25.6, 25.7, 68.8 and 126.3 GPa. It is mechanically stable, since the tensor's least eigenvalue is 14.9 GPa, for a strain in the proportions ε₄ = −0.8, ε₆ = 1. This tests uniform strains only. The atoms relax within each strained cell's own size and symmetry, so an unstable vibration need not show.

### A polycrystal's moduli

The compliance is the tensor's inverse. In 1/TPa it is:

```
   40.60    -1.71   -13.85     0.00     5.77     0.00
   -1.71     8.36    -1.11     0.00    -0.10     0.00
  -13.85    -1.11    31.08     0.00   -28.34     0.00
    0.00     0.00     0.00    99.96     0.00   -27.62
    5.77    -0.10   -28.34     0.00    95.70     0.00
    0.00     0.00     0.00   -27.62     0.00   112.27
```

Voigt's bound gives every grain the same strain. With A = C₁₁ + C₂₂ + C₃₃ = 206.4, B = C₁₂ + C₁₃ + C₂₃ = 35.6 and D = C₄₄ + C₅₅ + C₆₆ = 35.0 GPa, the bulk modulus is (A + 2B)/9 = 30.9 GPa and the shear modulus (A − B + 3D)/15 = 18.4 GPa. Reuss's bound gives every grain the same stress. The same sums of the compliance are A′ = 80.04, B′ = -16.67 and D′ = 307.93 per TPa, so the bulk modulus is 1/(A′ + 2B′) = 21.4 GPa and the shear modulus 15/(4A′ − 4B′ + 3D′) = 11.4 GPa.

Hill's means of the two bounds are K = 26.1 GPa and G = 14.9 GPa. Young's modulus is then 9KG/(3K + G) = 37.6 GPa, and Poisson's ratio (3K − 2G)/(6K + 2G) = 0.260. The universal index of anisotropy comes from the ratios of the bounds, as 5 × 18.377/11.445 + 30.860/21.413 − 6 = 3.47, where an isotropic solid has 0. The bounds are so far apart that the means are only a rough guide.

Pugh's ratio K/G is 1.75. The larger it is, the more easily the crystal shears for its resistance to compression.

### How it depends on direction

Written with four indices, C_ijkl is the entry of Voigt's matrix, and S_ijkl is that of the compliance above, halved for each of its two pairs of indices that is a shear. Along a unit vector n, Young's modulus is 1/(S_ijkl n_i n_j n_k n_l), and the linear compressibility, by which a pressure shortens that direction, is S_ijkk n_i n_j. The shear modulus and Poisson's ratio also depend on a second direction at right angles, so the table has their ranges. The squares of the three sound speeds are the eigenvalues of C_ijkl n_j n_l over the density. The directions are those of the conventional cell.

| direction | Young's modulus (GPa) | linear compressibility (1/TPa) | shear modulus (GPa) | Poisson's ratio | sound speeds (km/s) |
| --- | --- | --- | --- | --- | --- |
| [1 0 0] | 24.6 | 25.02 | 8.9 to 10.5 | 0.04 to 0.34 | 1.51, 1.83, 2.70 |
| [0 1 0] | 119.6 | 5.55 | 7.4 to 12.9 | 0.13 to 0.20 | 1.33, 1.75, 5.40 |
| [0 0 1] | 24.3 | 20.57 | 9.1 to 13.7 | 0.03 to 0.47 | 1.52, 1.68, 3.41 |
| [1 1 0] | 23.8 | 23.88 | 9.4 to 11.3 | 0.08 to 0.35 | 1.80, 1.89, 2.71 |
| [1 0 1] | 58.1 | 10.46 | 7.8 to 11.7 | 0.07 to 0.32 | 1.35, 1.70, 4.03 |
| [1 0 −1] | 20.2 | 29.60 | 7.7 to 13.1 | 0.03 to 0.38 | 1.37, 1.93, 2.58 |
| [0 1 1] | 24.1 | 20.34 | 9.3 to 13.7 | 0.05 to 0.46 | 1.62, 1.69, 3.39 |
| [1 1 1] | 55.9 | 10.39 | 7.8 to 12.2 | 0.11 to 0.31 | 1.35, 1.79, 4.02 |
| [1 1 −1] | 20.1 | 29.35 | 7.9 to 13.1 | 0.04 to 0.37 | 1.46, 1.93, 2.58 |

Over all directions, given as Cartesian unit vectors, Young's modulus runs from 19.1 GPa along (-0.50, 0.45, 0.74) to 119.6 GPa along (0.00, 1.00, 0.00), and the linear compressibility runs from 5.55 per TPa along (0.00, 1.00, 0.00) to 32.76 per TPa along (0.83, 0.00, -0.56). The shear modulus runs from 7.4 to 38.4 GPa, and Poisson's ratio from 0.02 to 0.60.

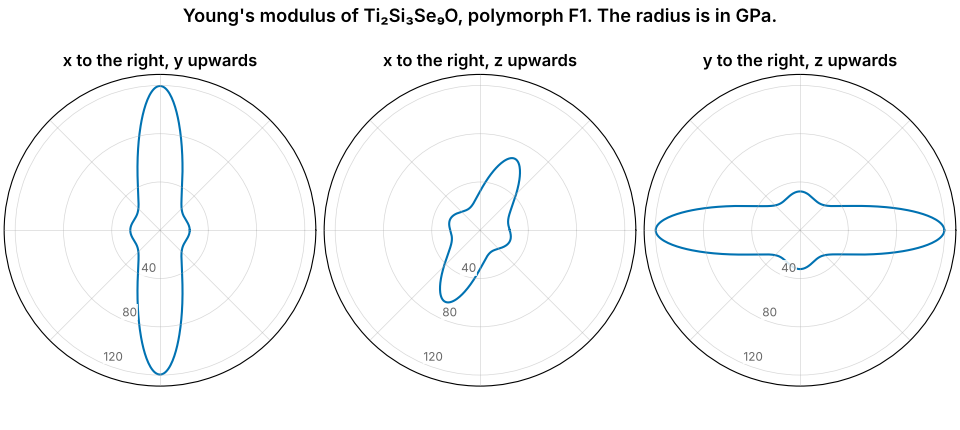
Young's modulus of polymorph F1 along each direction in the three Cartesian planes. An isotropic solid would give three equal circles. Over all directions, in these planes or not, it runs from 19.1 to 119.6 GPa.

### Sound and the Debye temperature

With the standard atomic masses, the cell's 1813.45 u in 714.26 Å³ make a density ρ of 4.216 g/cm³. In a polycrystal the longitudinal speed is √((K + 4G/3)/ρ) = 3.304 km/s and the transverse √(G/ρ) = 1.881 km/s. With these as v_l and v_t, Debye's mean speed is v = [(2/v_t³ + 1/v_l³)/3]^(−1/3) = 2.090 km/s. Averaging the single crystal's own 1/v³ over directions gives 1.909 km/s instead. With 30 atoms in the cell, Debye's wave number is k_D = (6π² N/V)^(1/3) = 1.3549 per Å, and the Debye temperature is ħ k_D v/k_B = 216 K. It governs the lattice's heat capacity at low temperatures, and ignores the optical branches.

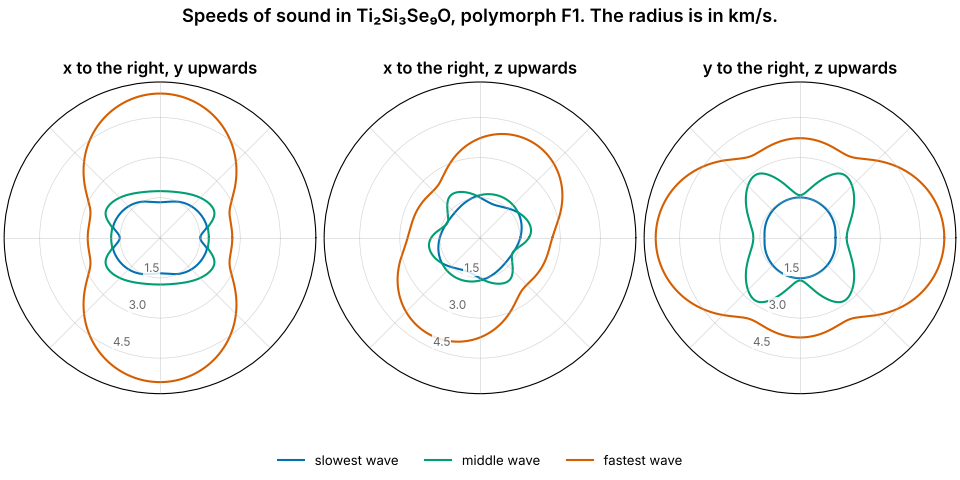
The phase speeds of the three sound waves of polymorph F1 along each direction in the three Cartesian planes. In these planes the slowest falls to 1.33 km/s, and the fastest reaches 5.40 km/s.

For error bars, the working above was repeated on 1,000 tensors. In each, every independent constant was shifted by a Gaussian draw with a standard deviation of 0.60 GPa. The noise in the pressure, 0.28 GPa, was drawn once for all the constants whose indices are both at most 3, and separately for each that has one such index. Half the range that holds the middle 68% of the results gives K = 26.1 ± 0.4 GPa, G = 14.9 ± 0.3 GPa, a Young's modulus of 37.6 ± 0.7 GPa, a Poisson's ratio of 0.260 ± 0.005, a longitudinal speed of 3.30 ± 0.02 km/s, a transverse speed of 1.88 ± 0.02 km/s and a Debye temperature of 216 ± 2 K. These leave out the uncertainty of Hill's mean itself, which the bounds put within ±4.7 GPa for K and ±3.5 GPa for G.

### Films

A film that is held to a substrate has an equal strain e in its plane and no stress on its faces. Its energy per volume is M e², where M is the plane's biaxial modulus, and its strain along the normal is proportional to e. The tensor gives these for the low-index planes:

| plane | biaxial modulus (GPa) | normal strain over e | energy at a misfit of 2% (meV/atom) |
| --- | --- | --- | --- |
| (1 0 0) | 75.4 | -0.75 | 4.5 |
| (0 1 0) | 57.0 | -0.16 | 3.4 |
| (0 0 1) | 77.8 | -0.55 | 4.6 |
| (1 1 0) | 53.0 | -0.31 | 3.2 |
| (1 0 1) | 73.2 | -0.63 | 4.4 |
| (1 0 −1) | 98.0 | -0.58 | 5.8 |
| (0 1 1) | 54.9 | -0.22 | 3.3 |
| (1 1 1) | 49.2 | -0.38 | 2.9 |
| (1 1 −1) | 54.6 | -0.32 | 3.2 |

### How far to trust it

These are the constants of a perfect crystal at 0 K without vibrations. Warming usually softens a crystal, and pores soften a polycrystal much more. No error bar here covers the functional's own error.

## Ideal strength of Ti2Si3Se9O, polymorph F1

The ideal strength is the highest stress that a perfect crystal bears before it gives way. A real one fails at its flaws far sooner, but the ideal strength sets the limit, and shows which bonds go first and whether shear or tension is the easier way to fail.

The values are for this polymorph's structure F1-1.

The settings and the unstrained structure are those of the elastic constants: VASP with plane waves up to 600 eV and r²SCAN+rVV10, in a cell of 30 atoms with a 12×6×2 k-mesh. There is no spin polarisation or spin–orbit coupling. A load is applied in steps, each to the last one's relaxed cell. One strain is imposed, and the other five and the atoms relax until those stresses match the unstrained cell's, to forces under 10 meV/Å, or 20 after eight points. A relaxation starts from a guess in the open learned potential PET-OMat, where that stays near the start. That guess could break a bond too soon, so where the stress falls by over 3% straight after its highest, the step is done again without it. A load ends once its stress has fallen by about 2% from its highest, or after twelve steps, or at a step that doesn't settle. So only the first peak is found, which may be a slip or a change of structure rather than a fracture. The first pull is across the most widely spaced planes. The shear slides the most widely spaced planes along their shortest repeat, in one sense only. The cell keeps whatever symmetry the load leaves it, so a weaker way of failing that breaks that symmetry, or needs a larger cell, would be missed. The numbers of k-points and of points in the Fourier grids stay as they were, so along a stretch the k-mesh gets finer and the grids coarser.

For each point the listings have VASP's last cycle, its energy in eV and its stress, and then the largest force. The stress is in kbar, in the order xx, yy, zz, xy, yz, zx, and is positive in compression. In the tables it is multiplied by −0.1 and resolved on the load. It is the true stress, and the strain is the engineering one. Normal stresses first have the finite basis's offset taken off, which is 0.179 GPa, with tension positive, times the unstrained volume over the cell's own. The unstrained cell keeps a stress of -0.015 -0.005 -0.004 0.000 -0.003 0.000 GPa, with tension positive and in the order xx, yy, zz, yz, xz, xy. Indices are the conventional cell's, and Cartesian directions refer to the frame that has x along a and y along b. The unstrained cell's last point was:

```
DAV:  20    -0.408294727520E+03   -0.18226E-06   -0.87541E-07 11880   0.621E-03
   1 F= -.40829473E+03 E0= -.40829473E+03  d E =0.000000E+00
  in kB      -1.64062    -1.73757    -1.75691     0.00000     0.00000     0.02803
```

### The pull across (0 0 1)

In Cartesian axes the pull is along (0.00, 0.00, 1.00). Each step adds a strain of 3% to the last cell. Step 4, where the stress falls, started without a guess.

Step 1:

```
point 1
DAV:  45    -0.408225653823E+03    0.14168E-05   -0.41471E-07 15396   0.752E-03
   1 F= -.40822565E+03 E0= -.40822565E+03  d E =0.000000E+00
  in kB      -1.39892    -1.04003    -7.59267    -0.00000     0.00000     0.24862
  largest force 93.3 meV/Å
point 2
DAV:  29    -0.408229311900E+03   -0.26177E-06   -0.93192E-06 24228   0.117E-02
   1 F= -.40822931E+03 E0= -.40822931E+03  d E =0.000000E+00
  in kB      -1.35242    -1.76440    -9.74516     0.00000     0.00000    -0.11063
  largest force 37.3 meV/Å
point 3
DAV:  17    -0.408231252729E+03   -0.10153E-05   -0.48470E-07 12024   0.854E-03
   1 F= -.40823125E+03 E0= -.40823125E+03  d E =0.000000E+00
  in kB      -1.67848    -1.94980   -10.35330     0.00000     0.00000     0.00646
  largest force 32.4 meV/Å
point 4
DAV:  14    -0.408232669752E+03   -0.20706E-07   -0.14088E-05 23892   0.213E-02
   1 F= -.40823267E+03 E0= -.40823267E+03  d E =0.000000E+00
  in kB      -1.80196    -1.74215   -10.40444    -0.00000     0.00000     0.04549
  largest force 19.5 meV/Å
point 5
DAV:  14    -0.408232979611E+03    0.12223E-05   -0.20125E-06 15228   0.133E-02
   1 F= -.40823298E+03 E0= -.40823298E+03  d E =0.000000E+00
  in kB      -1.75723    -1.70067   -10.62758    -0.00000     0.00000     0.02583
  largest force 6.5 meV/Å
```

The last point's cell, positions and forces are:

```
  volume of cell :      726.50
      direct lattice vectors                 reciprocal lattice vectors
     0.000000013 -3.542126361 -0.000000004    -0.071366126 -0.282316298 -0.014000828
    -7.025938310  1.771063156  0.100994524    -0.142239847 -0.000000001  0.006253939
    -1.282704124  1.771063205-29.173873767    -0.000492408  0.000000000 -0.034255594

 POSITION                                       TOTAL-FORCE (eV/Angst)
 -----------------------------------------------------------------------------------
     -1.06271      0.00000    -10.93547        -0.003746     -0.000000     -0.005301
     -1.78186      0.00000     -8.42043        -0.000615     -0.000000      0.000351
     -3.33787      0.00000    -15.27105         0.002060      0.000000      0.003407
     -2.41693      0.00000    -11.82796         0.003511      0.000000      0.005166
     -0.49244      0.00000     -9.39490         0.000262      0.000000      0.000529
     -2.30083     -0.00000     -6.84789        -0.002725     -0.000000      0.001325
     -6.12162      0.00000    -27.06205         0.002026      0.000000      0.001196
     -3.91476      0.00000    -23.99474         0.000626      0.000000      0.000495
     -1.07887     -0.00000     -3.13407         0.002937      0.000000     -0.004752
     -6.39624     -0.00000     -0.57310        -0.001545     -0.000000     -0.001180
     -6.17598     -0.00000    -20.56145         0.001055      0.000000      0.000242
     -4.59086      1.77106    -18.01206        -0.000333     -0.000000     -0.000654
     -4.82016      1.77106    -15.01407         0.002151      0.000000      0.001047
     -1.51540      0.00000    -13.94475        -0.003778     -0.000000      0.000354
     -3.78745     -1.77106    -11.34807         0.001773      0.000000     -0.002573
     -6.12013     -0.00000     -8.96895         0.001240      0.000000      0.000051
     -3.74457     -1.77106     -6.59466         0.000433      0.000000      0.000117
     -0.44240      0.00000     -5.58039        -0.000381     -0.000000      0.003727
     -2.72962     -1.77106     -3.16653         0.000093      0.000000     -0.001369
     -6.06490     -0.00000     -2.89881        -0.001891     -0.000000     -0.000842
     -1.08210     -0.00000     -0.42944         0.001383      0.000000      0.001770
     -4.48458     -1.77106     -0.13398        -0.000118     -0.000000      0.002139
     -7.51251      1.77106    -26.52454        -0.000705      0.000000     -0.003085
     -4.01786      0.00000    -26.30170        -0.001015     -0.000000      0.002720
     -5.94983      0.00000    -23.07403        -0.001108     -0.000000      0.001820
     -2.53082      1.77106    -23.47176        -0.001341     -0.000000     -0.001540
     -7.84678      1.77106    -20.56262        -0.000003      0.000000     -0.000794
     -4.18041      1.77106    -20.33419         0.001117      0.000000     -0.002753
     -6.31540     -0.00000    -17.87210         0.001264      0.000000     -0.000515
     -2.67180      0.00000    -17.43234        -0.002628     -0.000000     -0.001097
 -----------------------------------------------------------------------------------
    total drift:                                0.005225      0.000039     -0.005035
```

Step 2:

```
point 1
DAV:  31    -0.407804474526E+03    0.77913E-06   -0.36598E-07 13068   0.738E-03
   1 F= -.40780447E+03 E0= -.40780447E+03  d E =0.000000E+00
  in kB     -13.72385    -6.06631   -54.63724    -0.00000     0.00000     1.20548
  largest force 921.1 meV/Å
point 2
DAV:  26    -0.408036699199E+03   -0.42354E-06   -0.73998E-07 11556   0.102E-02
   1 F= -.40803670E+03 E0= -.40803670E+03  d E =0.000000E+00
  in kB      -1.65524    -2.50014   -20.58298     0.00000     0.00000    -1.60124
  largest force 177.7 meV/Å
point 3
DAV:  21    -0.408053659515E+03    0.83155E-06   -0.16304E-06 12948   0.115E-02
   1 F= -.40805366E+03 E0= -.40805366E+03  d E =0.000000E+00
  in kB      -1.21509    -0.88814   -19.06970    -0.00000     0.00000     0.26065
  largest force 95.4 meV/Å
point 4
DAV:  24    -0.408055939064E+03   -0.92097E-07   -0.64485E-07 10404   0.994E-03
   1 F= -.40805594E+03 E0= -.40805594E+03  d E =0.000000E+00
  in kB      -1.49135    -1.80917   -18.62920    -0.00000     0.00000     0.39887
  largest force 31.8 meV/Å
point 5
DAV:  16    -0.408057626067E+03    0.84109E-06   -0.34324E-06 16944   0.122E-02
   1 F= -.40805763E+03 E0= -.40805763E+03  d E =0.000000E+00
  in kB      -1.71795    -1.93890   -18.09240     0.00000     0.00000     0.18364
  largest force 26.9 meV/Å
point 6
DAV:  23    -0.408059509696E+03    0.11353E-05   -0.55448E-07 10980   0.932E-03
   1 F= -.40805951E+03 E0= -.40805951E+03  d E =0.000000E+00
  in kB      -2.05062    -1.85932   -17.94577    -0.00000     0.00000    -0.00577
  largest force 44.5 meV/Å
point 7
DAV:  19    -0.408059969147E+03    0.98256E-06   -0.39215E-06 18660   0.121E-02
   1 F= -.40805997E+03 E0= -.40805997E+03  d E =0.000000E+00
  in kB      -1.77203    -1.70766   -18.02045    -0.00000     0.00000     0.17268
  largest force 10.8 meV/Å
point 8
DAV:  16    -0.408060039492E+03    0.10560E-05   -0.32158E-06 18000   0.121E-02
   1 F= -.40806004E+03 E0= -.40806004E+03  d E =0.000000E+00
  in kB      -1.52479    -1.64669   -17.93697     0.00000     0.00000     0.20554
  largest force 4.3 meV/Å
```

The last point's cell, positions and forces are:

```
  volume of cell :      739.74
      direct lattice vectors                 reciprocal lattice vectors
    -0.000000000 -3.540188156  0.000000000    -0.072410691 -0.282470862 -0.014966866
    -6.954102864  1.770094078  0.237283939    -0.143685807  0.000000000  0.003346705
    -0.699309648  1.770094078-30.023821532    -0.001135576 -0.000000000 -0.033280436

 POSITION                                       TOTAL-FORCE (eV/Angst)
 -----------------------------------------------------------------------------------
     -1.12193      0.00000    -11.10406        -0.001579      0.000000     -0.002072
     -1.71658      0.00000     -8.54518        -0.001509     -0.000000      0.000729
     -3.00197      0.00000    -15.64969        -0.000877     -0.000000      0.002671
     -2.38889      0.00000    -12.10962         0.001233     -0.000000      0.000169
     -0.48608     -0.00000     -9.59031        -0.000334     -0.000000      0.000852
     -2.22445      0.00000     -6.96877        -0.000185     -0.000000      0.000027
     -5.48215      0.00000    -27.78774        -0.000419      0.000000     -0.000006
     -3.32177      0.00000    -24.63057         0.000187      0.000000     -0.001023
     -1.01731      0.00000     -3.22951        -0.000846     -0.000000      0.000627
     -6.27791      0.00000     -0.50420         0.000852      0.000000     -0.001443
     -5.52234      0.00000    -21.14197         0.001329      0.000000     -0.000587
     -4.02041      1.77009    -18.52231         0.001082      0.000000     -0.004197
     -4.49904      1.77009    -15.52102        -0.000739     -0.000000      0.001724
     -1.31254      0.00000    -14.15064         0.000087     -0.000000      0.001917
     -3.79602     -1.77009    -11.74437         0.000483     -0.000000      0.000150
     -6.02558     -0.00000     -9.10185         0.000983     -0.000000      0.000459
     -3.66566     -1.77009     -6.70713        -0.000438      0.000000     -0.000179
     -0.37625      0.00000     -5.68232         0.000970      0.000000     -0.000326
     -2.67071     -1.77009     -3.23871         0.000003      0.000000     -0.001229
     -5.93601      0.00000     -2.83055        -0.000663     -0.000000      0.001050
     -1.03467      0.00000     -0.51229        -0.000756     -0.000000      0.000355
     -4.37492     -1.77009     -0.00658         0.000075      0.000000     -0.000664
     -6.88607      1.77009    -27.28683        -0.001599      0.000000     -0.000136
     -3.41067     -0.00000    -26.94686         0.000933     -0.000000      0.001809
     -5.33185      0.00000    -23.66042        -0.000440     -0.000000      0.000882
     -1.93874      1.77009    -24.11750         0.000061      0.000000     -0.000581
     -7.19370      1.77009    -21.13155         0.000148     -0.000000      0.000820
     -3.52786      1.77009    -20.83761        -0.000137     -0.000000      0.001640
     -5.74561     -0.00000    -18.45885        -0.001004      0.000000     -0.000740
     -2.15882      0.00000    -17.75641         0.003100     -0.000000     -0.002699
 -----------------------------------------------------------------------------------
    total drift:                                0.000344     -0.000335      0.000357
```

Step 3:

```
point 1
DAV:  53    -0.407538746501E+03    0.10795E-05   -0.26597E-07 10944   0.631E-03
   1 F= -.40753875E+03 E0= -.40753875E+03  d E =0.000000E+00
  in kB     -13.56177    -5.76629   -60.17955    -0.00000    -0.00000     1.00007
  largest force 923.6 meV/Å
point 2
DAV:  38    -0.407768029055E+03   -0.47304E-06   -0.42341E-07 10740   0.780E-03
   1 F= -.40776803E+03 E0= -.40776803E+03  d E =0.000000E+00
  in kB      -1.69116    -2.52527   -28.09401    -0.00000    -0.00000    -1.74757
  largest force 143.5 meV/Å
point 3
DAV:  23    -0.407794622007E+03    0.13968E-05   -0.31611E-07 11400   0.771E-03
   1 F= -.40779462E+03 E0= -.40779462E+03  d E =0.000000E+00
  in kB      -1.47286    -0.54098   -24.91182    -0.00000    -0.00000     0.37135
  largest force 101.6 meV/Å
point 4
DAV:  46    -0.407795281267E+03   -0.12455E-05   -0.23590E-07 10098   0.652E-03
   1 F= -.40779528E+03 E0= -.40779528E+03  d E =0.000000E+00
  in kB      -1.22955    -2.24177   -22.91984    -0.00000    -0.00000     0.46457
  largest force 59.5 meV/Å
point 5
DAV:  28    -0.407796494729E+03   -0.80379E-06   -0.26229E-07 10596   0.723E-03
   1 F= -.40779649E+03 E0= -.40779649E+03  d E =0.000000E+00
  in kB      -1.79306    -1.51188   -24.25021    -0.00000    -0.00000     0.30871
  largest force 29.3 meV/Å
point 6
DAV:  26    -0.407796327726E+03    0.14794E-05   -0.51922E-07 10650   0.689E-03
   1 F= -.40779633E+03 E0= -.40779633E+03  d E =0.000000E+00
  in kB      -1.37759    -1.81546   -22.91011    -0.00000    -0.00000     0.18406
  largest force 32.5 meV/Å
point 7
DAV:  65    -0.407796521791E+03    0.41343E-06   -0.59259E-07 10974   0.560E-03
   1 F= -.40779652E+03 E0= -.40779652E+03  d E =0.000000E+00
  in kB      -1.39871    -1.75352   -22.98054    -0.00000    -0.00000     0.26681
  largest force 15.4 meV/Å
point 8
DAV:  64    -0.407796509255E+03   -0.52984E-05   -0.20519E-05 16068   0.256E-02
   1 F= -.40779651E+03 E0= -.40779651E+03  d E =0.000000E+00
  in kB      -1.69877    -1.59452   -24.17724    -0.00000    -0.00000     0.30507
  largest force 17.1 meV/Å
point 9
DAV:  24    -0.407796389733E+03   -0.60663E-07   -0.29312E-06 16188   0.110E-02
   1 F= -.40779639E+03 E0= -.40779639E+03  d E =0.000000E+00
  in kB      -1.21030    -1.82773   -23.10865     0.00000    -0.00000     0.01375
  largest force 37.0 meV/Å
point 10
DAV:  39    -0.407796633927E+03    0.23476E-06   -0.96868E-08 10278   0.343E-03
   1 F= -.40779663E+03 E0= -.40779663E+03  d E =0.000000E+00
  in kB      -1.60899    -1.34103   -24.59056    -0.00000    -0.00000    -0.00082
  largest force 17.2 meV/Å
```

The last point's cell, positions and forces are:

```
  volume of cell :      752.95
      direct lattice vectors                 reciprocal lattice vectors
     0.000000013 -3.538744977  0.000000003    -0.073534023 -0.282586060 -0.016005643
    -6.883137713  1.769372463  0.383915339    -0.145263709 -0.000000001  0.000338315
    -0.071984574  1.769372463-30.908266785    -0.001804338 -0.000000000 -0.032349602

 POSITION                                       TOTAL-FORCE (eV/Angst)
 -----------------------------------------------------------------------------------
     -1.05279     -0.00000    -11.34222        -0.000742     -0.000000      0.000006
     -1.48920     -0.00000     -8.74238        -0.000326     -0.000000      0.000395
     -2.67640     -0.00000    -16.01173        -0.001716     -0.000000      0.000617
     -2.25045     -0.00000    -12.42550         0.000199      0.000000      0.000475
     -0.33384     -0.00000     -9.86684        -0.001772     -0.000000      0.001802
     -2.00567     -0.00000     -7.16983         0.006054      0.000000      0.008301
     -4.89154     -0.00000    -28.50703         0.004709      0.000000      0.004106
     -2.81143     -0.00000    -25.21494        -0.002008     -0.000000      0.003036
     -0.88292     -0.00000     -3.39750         0.002281     -0.000000     -0.017103
     -6.15521     -0.00000     -0.45423        -0.002232     -0.000000      0.002410
     -4.94010     -0.00000    -21.66518        -0.003933     -0.000000     -0.006576
     -3.52151      1.76937    -18.97846        -0.009990     -0.000000     -0.003824
     -4.17745      1.76937    -15.97112         0.001013      0.000000      0.002374
     -1.07279     -0.00000    -14.41447         0.000053      0.000000      0.001429
     -3.67657     -1.76937    -12.14185        -0.000692     -0.000000      0.001156
     -5.78993     -0.00000     -9.31657         0.001028      0.000000      0.000774
     -3.44852     -1.76937     -6.92200         0.000931      0.000000      0.000156
     -0.18646     -0.00000     -5.83979        -0.010710     -0.000000      0.008564
     -2.53788     -1.76937     -3.42045         0.003488      0.000000     -0.001853
     -5.73917     -0.00000     -2.76947        -0.000173     -0.000000     -0.003018
     -0.98715     -0.00000     -0.67409         0.002176      0.000000      0.000428
     -4.28730     -1.76937      0.17707        -0.001230     -0.000000     -0.002133
     -6.32014      1.76937    -28.08311        -0.004050     -0.000000     -0.002856
     -2.87489     -0.00000    -27.54016         0.000686      0.000000     -0.001058
     -4.79237     -0.00000    -24.19100         0.001497      0.000000      0.000001
     -1.42817      1.76937    -24.71464         0.002390      0.000000     -0.000837
     -6.60987      1.76937    -21.65705         0.001143      0.000000      0.001766
     -2.95361      1.76937    -21.28529         0.003699      0.000000     -0.003519
     -5.24544     -0.00000    -18.97975         0.003640      0.000000      0.002916
     -1.71464     -0.00000    -18.07339         0.004587      0.000000      0.002063
 -----------------------------------------------------------------------------------
    total drift:                               -0.006258      0.000037     -0.024757
```

Step 4:

```
point 1
DAV:  69    -0.407204534813E+03   -0.14035E-05   -0.31481E-07 12936   0.711E-03
   1 F= -.40720453E+03 E0= -.40720453E+03  d E =0.000000E+00
  in kB     -13.81828    -5.22561   -65.67298     0.00000     0.00000     0.55776
  largest force 929.8 meV/Å
point 2
DAV:  37    -0.407423650213E+03   -0.14063E-05   -0.28884E-07 10368   0.653E-03
   1 F= -.40742365E+03 E0= -.40742365E+03  d E =0.000000E+00
  in kB      -1.92343    -2.83301   -35.27408     0.00000     0.00000    -1.98573
  largest force 142.6 meV/Å
point 3
DAV:  22    -0.407475720724E+03   -0.78980E-06   -0.37870E-07 12252   0.739E-03
   1 F= -.40747572E+03 E0= -.40747572E+03  d E =0.000000E+00
  in kB      -0.94616    -1.01463   -29.29535    -0.00000     0.00000    -0.04151
  largest force 82.8 meV/Å
point 4
DAV:  34    -0.407483996608E+03    0.12541E-05   -0.69394E-06 23136   0.169E-02
   1 F= -.40748400E+03 E0= -.40748400E+03  d E =0.000000E+00
  in kB      -1.81178    -2.12297   -25.94334     0.00000     0.00000     0.70038
  largest force 95.8 meV/Å
point 5
DAV:  26    -0.407486684007E+03    0.14225E-05   -0.37013E-06 16680   0.127E-02
   1 F= -.40748668E+03 E0= -.40748668E+03  d E =0.000000E+00
  in kB      -1.82368    -1.44040   -24.65221     0.00000     0.00000     0.46826
  largest force 50.0 meV/Å
point 6
DAV:  35    -0.407488027753E+03    0.88914E-06   -0.38268E-07 10344   0.739E-03
   1 F= -.40748803E+03 E0= -.40748803E+03  d E =0.000000E+00
  in kB      -0.90337    -1.78479   -22.16155    -0.00000     0.00000     0.13951
  largest force 57.8 meV/Å
point 7
DAV:  28    -0.407483222949E+03    0.25338E-06   -0.38293E-07 10482   0.767E-03
   1 F= -.40748322E+03 E0= -.40748322E+03  d E =0.000000E+00
  in kB      -1.71413    -1.80159   -22.59733     0.00000     0.00000    -0.00183
  largest force 126.2 meV/Å
point 8
DAV:  40    -0.407489127897E+03    0.47358E-06   -0.17180E-07 10314   0.452E-03
   1 F= -.40748913E+03 E0= -.40748913E+03  d E =0.000000E+00
  in kB      -1.85466    -1.42416   -24.87787     0.00000     0.00000     0.43254
  largest force 63.6 meV/Å
point 9
DAV:  29    -0.407489983505E+03    0.96880E-06   -0.32539E-07 10404   0.703E-03
   1 F= -.40748998E+03 E0= -.40748998E+03  d E =0.000000E+00
  in kB      -2.07166    -1.50914   -24.65391     0.00000     0.00000     0.47813
  largest force 44.8 meV/Å
point 10
DAV:  30    -0.407490661391E+03    0.36914E-06   -0.35373E-06 16200   0.125E-02
   1 F= -.40749066E+03 E0= -.40749066E+03  d E =0.000000E+00
  in kB      -1.65061    -1.51402   -23.52571     0.00000     0.00000     0.51979
  largest force 45.0 meV/Å
point 11
DAV:  31    -0.407491016266E+03   -0.97229E-07   -0.55601E-06 20316   0.129E-02
   1 F= -.40749102E+03 E0= -.40749102E+03  d E =0.000000E+00
  in kB      -1.60186    -1.62102   -23.21306     0.00000     0.00000     0.39936
  largest force 14.4 meV/Å
```

The last point's cell, positions and forces are:

```
  volume of cell :      763.18
      direct lattice vectors                 reciprocal lattice vectors
    -0.000000000 -3.539696073 -0.000000000    -0.075218935 -0.282510131 -0.017812654
    -6.790143369  1.769848036  0.603355074    -0.147639439  0.000000000 -0.004131821
     0.890840018  1.769848036-31.831754983    -0.002798432  0.000000000 -0.031493487

 POSITION                                       TOTAL-FORCE (eV/Angst)
 -----------------------------------------------------------------------------------
     -0.75607      0.00000    -11.61926        -0.001288      0.000000     -0.011046
     -0.85554      0.00000     -8.98493        -0.001070      0.000000     -0.014346
     -2.10147      0.00000    -16.37805         0.002597     -0.000000      0.004489
     -1.86162     -0.00000    -12.78994        -0.000160      0.000000     -0.002697
      0.13702     -0.00000    -10.24721        -0.000729     -0.000000      0.010728
     -1.46538      0.00000     -7.45254         0.001348     -0.000000      0.007876
     -4.18500      0.00000    -29.12699         0.002639     -0.000000      0.002282
     -2.21663      0.00000    -25.67777        -0.002031      0.000000     -0.000324
     -0.65286      0.00000     -3.62885         0.004173     -0.000000      0.006178
     -6.09846     -0.00000     -0.31126        -0.002975      0.000000     -0.004458
     -4.23941     -0.00000    -22.06982         0.001431     -0.000000     -0.004230
     -2.85804      1.76985    -19.36096        -0.007124      0.000000     -0.006580
     -3.60287      1.76985    -16.39958        -0.000480      0.000000      0.003210
     -0.57050      0.00000    -14.70758        -0.006401      0.000000     -0.004096
     -3.30191     -1.76985    -12.59854         0.001882     -0.000000     -0.001125
     -5.21941      0.00000     -9.66034         0.010052     -0.000000      0.002562
     -2.92059     -1.76985     -7.30214        -0.004486      0.000000      0.000316
     -6.52926      1.76985     -5.39923        -0.001027      0.000000     -0.001113
     -2.29859     -1.76985     -3.80029         0.003824     -0.000000      0.001544
     -5.44722      0.00000     -2.57239        -0.002258      0.000000      0.004988
     -1.03269      0.00000     -0.92686         0.006302     -0.000000      0.003252
     -3.42937      0.00000    -31.29075        -0.004405      0.000000     -0.003140
     -5.64901      1.76985    -28.84293        -0.003366      0.000000     -0.001821
     -2.24871     -0.00000    -28.00755         0.000621      0.000000     -0.000095
     -4.16555      0.00000    -24.60299         0.004003     -0.000000      0.001463
     -0.83153      1.76985    -25.19997        -0.001416     -0.000000      0.007220
     -5.90749      1.76985    -22.04130        -0.002977      0.000000      0.000084
     -2.25918      1.76985    -21.66679         0.001369     -0.000000     -0.000817
     -4.58153      0.00000    -19.38911        -0.000613      0.000000     -0.000875
     -1.07137     -0.00000    -18.40574         0.002565     -0.000000      0.000569
 -----------------------------------------------------------------------------------
    total drift:                               -0.004847      0.000039     -0.011661
```

The table follows the longest of each kind of bond that the unstrained crystal has, which are the contacts within 1.2 times an atom's nearest distance and under 1 Å longer than the sum of the covalent radii, or else under 1.1 times that sum, counting only a cation's distances to anions. Together, the steps are:

| strain (%) | stress (GPa) | energy (meV/atom) | volume (Å³/atom) | space group | longest Si–O (Å) | longest Si–Se (Å) | longest Ti–Se (Å) |
| --- | --- | --- | --- | --- | --- | --- | --- |
| 0.00 | -0.004 | 0.00 | 23.809 | Cm | 1.655 | 2.326 | 2.997 |
| 3.00 | 0.887 | 2.06 | 24.217 | Cm | 1.656 | 2.324 | 3.007 |
| 6.12 | 1.621 | 7.82 | 24.658 | Cm | 1.656 | 2.322 | 3.039 |
| 9.37 | 2.289 | 16.60 | 25.098 | Cm | 1.655 | 2.326 | 3.078 |
| 12.82 | 2.154 | 26.79 | 25.439 | Cm | 1.649 | 2.330 | 3.054 |

In the relaxed steps the other five stresses stay within 0.035 GPa of the unstrained cell's. The first step's rise in stress over its strain is 29.7 GPa, where the elastic tensor, calculated separately, gives 32.1 for a very small one. The work of a step is the mean of stress times volume at its two ends, times its logarithmic strain, summed over the components. Up to step 3 that comes to 16.7 meV per atom, against a rise in energy of 16.6.

The highest stress is 2.29 GPa, at step 3, so the peak lies at a strain between 6.1 and 12.8%. If the curve bends downwards, no step rises by more than the one before it, so the peak is at most 2 × 2.289 − 1.621 = 2.96 GPa. The strength is then 2.29 to 2.96 GPa. At step 4 the bond that has stretched most in proportion, which need not be the longest, is Ti–Se, from 3.00 Å at rest to 3.05.

### The pull along [0 1 0]

In Cartesian axes the pull is along (0.00, 1.00, 0.00). Each step adds a strain of 3% to the last cell. Step 6, where the stress falls, started without a guess.

Step 1:

```
point 1
DAV:  14    -0.408065410789E+03   -0.33714E-06   -0.19442E-06 17412   0.101E-02
   1 F= -.40806541E+03 E0= -.40806541E+03  d E =0.000000E+00
  in kB       1.12013   -33.84721    -0.54294    -0.00000    -0.00000    -0.15464
  largest force 97.9 meV/Å
point 2
DAV:  11    -0.408069351227E+03    0.18857E-06   -0.87551E-06 24132   0.157E-02
   1 F= -.40806935E+03 E0= -.40806935E+03  d E =0.000000E+00
  in kB      -1.72497   -34.98263    -1.81451    -0.00000    -0.00000    -0.00652
  largest force 20.7 meV/Å
point 3
DAV:   9    -0.408069575251E+03    0.12765E-06   -0.11136E-05 24612   0.244E-02
   1 F= -.40806958E+03 E0= -.40806958E+03  d E =0.000000E+00
  in kB      -1.75298   -34.96540    -1.75745    -0.00000    -0.00000     0.03300
  largest force 6.0 meV/Å
```

The last point's cell, positions and forces are:

```
  volume of cell :      727.76
      direct lattice vectors                 reciprocal lattice vectors
     0.000000000 -3.651216800 -0.000000000    -0.070763451 -0.273881299 -0.013347476
    -7.064171734  1.825608400 -0.008603191    -0.141570064 -0.000000000  0.008746370
    -1.743328267  1.825608400-28.217775568     0.000043163  0.000000000 -0.035441321

 POSITION                                       TOTAL-FORCE (eV/Angst)
 -----------------------------------------------------------------------------------
     -0.93747     -0.00000    -10.75585        -0.003174      0.000000     -0.000115
     -1.72922     -0.00000     -8.27912        -0.002288      0.000000     -0.000163
     -3.69416     -0.00000    -14.78288        -0.000773      0.000000      0.002210
     -2.38155     -0.00000    -11.50297        -0.003432      0.000000      0.002573
     -7.46557      1.82561     -9.20948         0.001121      0.000000      0.003385
     -2.27322     -0.00000     -6.71600         0.002109      0.000000      0.004394
     -6.60522     -0.00000    -26.23048        -0.003963     -0.000000     -0.002042
     -4.39417      0.00000    -23.21680         0.001808     -0.000000     -0.000782
     -1.08116     -0.00000     -3.03350        -0.001348     -0.000000     -0.003839
     -6.45518     -0.00000     -0.61209        -0.001143     -0.000000     -0.003258
     -6.77904     -0.00000    -19.86970         0.000399      0.000000      0.001028
     -5.18032      1.82561    -17.37100         0.000070      0.000000      0.003559
     -5.12625      1.82561    -14.40195         0.003273     -0.000000     -0.002579
     -1.72342      0.00000    -13.70050        -0.002217      0.000000      0.001981
     -3.67200     -1.82561    -10.90530         0.001063     -0.000000     -0.002570
     -6.10750     -0.00000     -8.84212        -0.003855      0.000000      0.000297
     -3.69897     -1.82561     -6.50361         0.000071      0.000000      0.000787
     -0.41490     -0.00000     -5.45597        -0.002946      0.000000      0.001233
     -2.68513     -1.82561     -3.10647         0.001499     -0.000000     -0.000897
     -6.11086     -0.00000     -2.92783        -0.000373     -0.000000     -0.000553
     -1.07274     -0.00000     -0.35987         0.003182      0.000000      0.001208
     -4.54700     -1.82561     -0.25091         0.000036     -0.000000     -0.000920
     -7.97546      1.82561    -25.69999         0.003559      0.000000      0.001785
     -4.48301     -0.00000    -25.51343         0.000356     -0.000000     -0.000862
     -6.46340     -0.00000    -22.36795         0.000926      0.000000      0.001691
     -3.04139      1.82561    -22.67917        -0.000787     -0.000000     -0.000766
     -1.33764      0.00000    -19.92000         0.003080     -0.000000     -0.000808
     -4.80615      1.82561    -19.68743        -0.000058     -0.000000     -0.000904
     -6.86885     -0.00000    -17.18029         0.003902     -0.000000     -0.004528
     -3.24209     -0.00000    -16.98703        -0.000098     -0.000000     -0.000544
 -----------------------------------------------------------------------------------
    total drift:                               -0.008874      0.000075      0.004418
```

Step 2:

```
point 1
DAV:  25    -0.407416118195E+03    0.43968E-06   -0.52295E-07 15480   0.653E-03
   1 F= -.40741612E+03 E0= -.40741612E+03  d E =0.000000E+00
  in kB       0.72857   -62.46250    -0.51185    -0.00000    -0.00000    -0.21415
  largest force 101.1 meV/Å
point 2
DAV:  11    -0.407419389036E+03    0.83083E-06   -0.42581E-06 21576   0.164E-02
   1 F= -.40741939E+03 E0= -.40741939E+03  d E =0.000000E+00
  in kB      -1.68238   -63.42372    -1.80759    -0.00000    -0.00000    -0.05628
  largest force 17.8 meV/Å
point 3
DAV:  10    -0.407420054012E+03    0.11398E-05   -0.82681E-07 15168   0.182E-02
   1 F= -.40742005E+03 E0= -.40742005E+03  d E =0.000000E+00
  in kB      -1.82753   -63.44710    -1.81091    -0.00000    -0.00000     0.02535
  largest force 11.6 meV/Å
point 4
DAV:   9    -0.407420263884E+03   -0.89464E-06   -0.14485E-05 28308   0.205E-02
   1 F= -.40742026E+03 E0= -.40742026E+03  d E =0.000000E+00
  in kB      -1.57617   -63.32731    -1.66635    -0.00000    -0.00000     0.02685
  largest force 3.3 meV/Å
```

The last point's cell, positions and forces are:

```
  volume of cell :      741.66
      direct lattice vectors                 reciprocal lattice vectors
    -0.000000013 -3.760753300 -0.000000003    -0.071313880 -0.265904174 -0.013445850
    -7.010702154  1.880376675 -0.002947763    -0.142642705  0.000000001  0.008657484
    -1.707354131  1.880376675-28.130759296     0.000014947  0.000000000 -0.035549183

 POSITION                                       TOTAL-FORCE (eV/Angst)
 -----------------------------------------------------------------------------------
     -0.91399      0.00000    -10.72213         0.001694     -0.000000      0.000323
     -1.69855      0.00000     -8.24310         0.000145     -0.000000      0.001568
     -3.67132      0.00000    -14.75233         0.002426     -0.000000      0.001212
     -2.35988      0.00000    -11.46558         0.000750     -0.000000     -0.000366
     -7.38521      1.88038     -9.17228         0.001307     -0.000000      0.000558
     -2.24615      0.00000     -6.68254        -0.001246      0.000000      0.000201
     -6.52273      0.00000    -26.14850         0.000753     -0.000000      0.000439
     -4.31987      0.00000    -23.13299        -0.000247      0.000000     -0.001340
     -1.08367      0.00000     -2.99662        -0.000706      0.000000     -0.001806
     -6.41823      0.00000     -0.58208        -0.002959      0.000000     -0.001401
     -6.74407      0.00000    -19.80041         0.000463      0.000000     -0.002573
     -5.15737      1.88038    -17.31865         0.000135      0.000000     -0.002447
     -5.08051      1.88038    -14.38720        -0.000102      0.000000      0.000372
     -1.70406      0.00000    -13.66457         0.000375     -0.000000      0.000887
     -3.62371     -1.88038    -10.87065         0.000155     -0.000000      0.000614
     -6.05052      0.00000     -8.81503         0.000699     -0.000000      0.000781
     -3.64978     -1.88038     -6.49168         0.000008      0.000000     -0.000272
     -0.39428      0.00000     -5.41312        -0.001089      0.000000      0.000747
     -2.63947     -1.88038     -3.08741        -0.001423      0.000000      0.000314
     -6.06723      0.00000     -2.89217        -0.000992      0.000000      0.001008
     -1.05799      0.00000     -0.34188        -0.001439      0.000000      0.001356
     -4.52175     -1.88038     -0.25408        -0.001108      0.000000     -0.000239
     -7.87525      1.88038    -25.64102        -0.000771      0.000000     -0.002846
     -4.40076      0.00000    -25.43089         0.000754     -0.000000      0.000717
     -6.39416      0.00000    -22.29695         0.000182     -0.000000      0.001699
     -2.99253      1.88038    -22.60346        -0.000581      0.000000     -0.001222
     -1.30988      0.00000    -19.87080         0.000333     -0.000000     -0.000353
     -4.78375      1.88038    -19.62952         0.000847     -0.000000      0.000101
     -6.81431      0.00000    -17.13056         0.000931     -0.000000      0.001080
     -3.23280      0.00000    -16.95634         0.000707     -0.000000      0.000889
 -----------------------------------------------------------------------------------
    total drift:                                0.001241     -0.000246     -0.004944
```

Step 3:

```
point 1
DAV:  21    -0.406397143122E+03    0.10368E-05   -0.26710E-06 17364   0.137E-02
   1 F= -.40639714E+03 E0= -.40639714E+03  d E =0.000000E+00
  in kB       0.64809   -85.83248    -1.07348    -0.00000    -0.00000    -0.03129
  largest force 134.9 meV/Å
point 2
DAV:  11    -0.406400620963E+03    0.13957E-06   -0.86554E-06 21996   0.165E-02
   1 F= -.40640062E+03 E0= -.40640062E+03  d E =0.000000E+00
  in kB      -1.80623   -86.84047    -1.76125    -0.00000    -0.00000    -0.00292
  largest force 30.4 meV/Å
point 3
DAV:  10    -0.406401017964E+03    0.19160E-06   -0.64043E-06 22392   0.198E-02
   1 F= -.40640102E+03 E0= -.40640102E+03  d E =0.000000E+00
  in kB      -1.57059   -86.76499    -1.65383    -0.00000    -0.00000     0.02829
  largest force 5.7 meV/Å
```

The last point's cell, positions and forces are:

```
  volume of cell :      754.86
      direct lattice vectors                 reciprocal lattice vectors
    -0.000000014 -3.873575900 -0.000000003    -0.071977643 -0.258159392 -0.013572202
    -6.947642701  1.936787975  0.005521476    -0.143926950  0.000000001  0.008507508
    -1.657894996  1.936787975-28.047668387    -0.000028334  0.000000000 -0.035651913

 POSITION                                       TOTAL-FORCE (eV/Angst)
 -----------------------------------------------------------------------------------
     -0.87953      0.00000    -10.68584         0.001946     -0.000000     -0.001714
     -1.65504      0.00000     -8.20439         0.001085     -0.000000      0.001440
     -3.63202      0.00000    -14.72337        -0.005413      0.000000      0.001773
     -2.32611      0.00000    -11.42831        -0.003076      0.000000      0.000359
     -7.28298      1.93679     -9.13062         0.003532     -0.000000      0.000556
     -2.21369      0.00000     -6.64986        -0.000148      0.000000     -0.000106
     -6.42255      0.00000    -26.06708        -0.002058      0.000000      0.000383
     -4.22779      0.00000    -23.05301        -0.000028     -0.000000      0.001427
     -1.09510      0.00000     -2.95462        -0.000527      0.000000     -0.002808
     -6.38290      0.00000     -0.54646        -0.002023      0.000000     -0.001617
     -6.69434      0.00000    -19.73611        -0.001094      0.000000      0.000532
     -5.11918      1.93679    -17.27197         0.000557     -0.000000      0.002341
     -5.01703      1.93679    -14.37763         0.003973     -0.000000     -0.001111
     -1.66961      0.00000    -13.62792         0.001408     -0.000000     -0.000218
     -3.56462     -1.93679    -10.83585         0.002711     -0.000000     -0.002313
     -5.96958      0.00000     -8.78267        -0.003117      0.000000      0.001342
     -3.59649     -1.93679     -6.48514         0.002556     -0.000000      0.000116
     -0.37440      0.00000     -5.36245        -0.000552      0.000000      0.000082
     -2.59928     -1.93679     -3.06605        -0.000119      0.000000      0.000004
     -6.02019      0.00000     -2.84992        -0.002329      0.000000      0.000235
     -1.05443      0.00000     -0.32098         0.001193     -0.000000      0.001520
     -4.49848     -1.93679     -0.25432        -0.001065      0.000000     -0.000437
     -7.75680      1.93679    -25.58841         0.000593     -0.000000     -0.001143
     -4.30047      0.00000    -25.35181        -0.000456      0.000000      0.002054
     -6.30695      0.00000    -22.22989        -0.001101      0.000000      0.001929
     -2.92562      1.93679    -22.53339        -0.000845      0.000000     -0.000661
     -1.27426      0.00000    -19.82636         0.002399     -0.000000     -0.000034
     -4.74473      1.93679    -19.57700         0.000571     -0.000000     -0.000797
     -6.74346      0.00000    -17.08517         0.002196     -0.000000     -0.001312
     -3.20792      0.00000    -16.92763        -0.000770      0.000000     -0.001821
 -----------------------------------------------------------------------------------
    total drift:                                0.001354     -0.000229      0.003208
```

Step 4:

```
point 1
DAV:  14    -0.405061925368E+03   -0.50419E-06   -0.12301E-06 15552   0.118E-02
   1 F= -.40506193E+03 E0= -.40506193E+03  d E =0.000000E+00
  in kB       0.21393  -104.65265    -1.10961    -0.00000     0.00000     0.24228
  largest force 147.8 meV/Å
point 2
DAV:  12    -0.405066588399E+03    0.46869E-06   -0.57509E-06 20160   0.150E-02
   1 F= -.40506659E+03 E0= -.40506659E+03  d E =0.000000E+00
  in kB      -1.85560  -105.86043    -1.69377     0.00000     0.00000    -0.07319
  largest force 43.9 meV/Å
point 3
DAV:  10    -0.405067342838E+03    0.86958E-06   -0.31909E-06 18840   0.217E-02
   1 F= -.40506734E+03 E0= -.40506734E+03  d E =0.000000E+00
  in kB      -1.55491  -105.70004    -1.62229     0.00000     0.00000    -0.01704
  largest force 9.6 meV/Å
point 4
DAV:  10    -0.405067771399E+03   -0.76668E-06   -0.10541E-05 25224   0.285E-02
   1 F= -.40506777E+03 E0= -.40506777E+03  d E =0.000000E+00
  in kB      -1.45672  -105.60518    -1.60356     0.00000     0.00000     0.00823
  largest force 17.4 meV/Å
point 5
DAV:  10    -0.405068007980E+03   -0.95536E-06   -0.13427E-05 25524   0.204E-02
   1 F= -.40506801E+03 E0= -.40506801E+03  d E =0.000000E+00
  in kB      -1.40445  -105.55647    -1.56272     0.00000     0.00000     0.01316
  largest force 11.7 meV/Å
point 6
DAV:  13    -0.405067804431E+03   -0.10999E-06   -0.83585E-06 20952   0.171E-02
   1 F= -.40506780E+03 E0= -.40506780E+03  d E =0.000000E+00
  in kB      -1.57685  -105.58298    -1.69537     0.00000     0.00000     0.09589
  largest force 25.9 meV/Å
point 7
DAV:  11    -0.405068134715E+03    0.13804E-05   -0.90581E-06 23232   0.257E-02
   1 F= -.40506813E+03 E0= -.40506813E+03  d E =0.000000E+00
  in kB      -1.53406  -105.61742    -1.60244     0.00000     0.00000     0.02621
  largest force 6.6 meV/Å
point 8
DAV:  11    -0.405068065644E+03    0.92852E-06   -0.49577E-06 19152   0.220E-02
   1 F= -.40506807E+03 E0= -.40506807E+03  d E =0.000000E+00
  in kB      -1.59953  -105.64928    -1.65144     0.00000     0.00000     0.03778
  largest force 21.9 meV/Å
point 9
DAV:  10    -0.405068142834E+03    0.77679E-06   -0.86837E-06 22764   0.277E-02
   1 F= -.40506814E+03 E0= -.40506814E+03  d E =0.000000E+00
  in kB      -1.53412  -105.62543    -1.60068     0.00000     0.00000     0.02659
  largest force 6.4 meV/Å
```

The last point's cell, positions and forces are:

```
  volume of cell :      766.22
      direct lattice vectors                 reciprocal lattice vectors
    -0.000000000 -3.989783200  0.000000000    -0.072760316 -0.250640185 -0.013709473
    -6.874383016  1.994891600  0.013296170    -0.145451399  0.000000000  0.008376457
    -1.608669451  1.994891600-27.933436263    -0.000069234 -0.000000000 -0.035795404

 POSITION                                       TOTAL-FORCE (eV/Angst)
 -----------------------------------------------------------------------------------
     -0.81339      0.00000    -10.65139         0.001324      0.000000     -0.002855
     -1.58728      0.00000     -8.17090         0.005101     -0.000000      0.000334
     -3.59404      0.00000    -14.67303        -0.005242      0.000000      0.000346
     -2.26662      0.00000    -11.38372        -0.002377      0.000000      0.000434
     -7.14195      1.99489     -9.09054        -0.000532     -0.000000      0.001417
     -2.16395     -0.00000     -6.62601        -0.001192     -0.000000      0.000579
     -6.32268     -0.00000    -25.94925        -0.006383      0.000000      0.000151
     -4.14127      0.00000    -22.93523         0.000082      0.000000     -0.000942
     -1.10969      0.00000     -2.91519        -0.001402     -0.000000      0.000672
     -6.34491     -0.00000     -0.51370         0.000614     -0.000000      0.001713
     -6.65957      0.00000    -19.64119         0.000197      0.000000     -0.001077
     -5.09394      1.99489    -17.19924         0.001300     -0.000000      0.002938
     -4.94754      1.99489    -14.34223         0.002738     -0.000000      0.000803
     -1.62640      0.00000    -13.58804         0.001302     -0.000000     -0.000029
     -3.47572     -1.99489    -10.78611         0.000585     -0.000000     -0.000030
     -5.85149      0.00000     -8.74230         0.000709      0.000000     -0.001400
     -3.52662     -1.99489     -6.48932         0.000625      0.000000      0.000040
     -0.34562      0.00000     -5.30963        -0.000353      0.000000     -0.000379
     -2.55918     -1.99489     -3.04717        -0.000766      0.000000     -0.001214
     -5.96351     -0.00000     -2.80889        -0.000609      0.000000     -0.000680
     -1.05812     -0.00000     -0.30404        -0.000164     -0.000000      0.000152
     -4.47546     -1.99489     -0.25036         0.000013      0.000000     -0.000037
     -7.63468      1.99489    -25.50495         0.002383     -0.000000      0.000615
     -4.20136      0.00000    -25.23532         0.000831     -0.000000     -0.000219
     -6.22728     -0.00000    -22.13084        -0.000426     -0.000000      0.000516
     -2.86470      1.99489    -22.42698         0.000465     -0.000000      0.001693
     -1.26018      0.00000    -19.74963         0.000988      0.000000     -0.000701
     -4.71888      1.99489    -19.49815        -0.000752      0.000000     -0.000728
     -6.68499     -0.00000    -17.01187         0.000601      0.000000     -0.001150
     -3.19741     -0.00000    -16.88021         0.000339      0.000000     -0.000963
 -----------------------------------------------------------------------------------
    total drift:                                0.007513      0.000855     -0.005619
```

Step 5:

```
point 1
DAV:  24    -0.403475659488E+03   -0.43226E-06   -0.79903E-06 22176   0.135E-02
   1 F= -.40347566E+03 E0= -.40347566E+03  d E =0.000000E+00
  in kB      -0.08823  -118.72153    -1.22221     0.00000     0.00000     0.50670
  largest force 146.9 meV/Å
point 2
DAV:  10    -0.403479522583E+03    0.47433E-06   -0.72159E-06 24144   0.264E-02
   1 F= -.40347952E+03 E0= -.40347952E+03  d E =0.000000E+00
  in kB      -1.77014  -120.15193    -1.70626     0.00000     0.00000    -0.10305
  largest force 57.8 meV/Å
point 3
DAV:  10    -0.403480172163E+03    0.84254E-06   -0.18490E-06 15912   0.243E-02
   1 F= -.40348017E+03 E0= -.40348017E+03  d E =0.000000E+00
  in kB      -1.51241  -119.94568    -1.60903     0.00000     0.00000     0.01448
  largest force 7.2 meV/Å
```

The last point's cell, positions and forces are:

```
  volume of cell :      774.74
      direct lattice vectors                 reciprocal lattice vectors
     0.000000015 -4.109476700  0.000000003    -0.073764351 -0.243339986 -0.013898040
    -6.782921932  2.054738325  0.024308213    -0.147399764 -0.000000001  0.008182676
    -1.542645059  2.054738325-27.788650985    -0.000128938 -0.000000000 -0.035978756

 POSITION                                       TOTAL-FORCE (eV/Angst)
 -----------------------------------------------------------------------------------
     -0.72559     -0.00000    -10.61460        -0.001892     -0.000000      0.001360
     -1.48316     -0.00000     -8.13236        -0.000359     -0.000000     -0.003098
     -3.55857     -0.00000    -14.60174        -0.004004     -0.000000      0.004365
     -2.19131     -0.00000    -11.32706        -0.004654     -0.000000      0.003851
     -6.95030      2.05474     -9.04928         0.003026      0.000000      0.001312
     -2.09071     -0.00000     -6.60457        -0.005153     -0.000000      0.005007
     -6.18001     -0.00000    -25.78860        -0.004992     -0.000000     -0.001590
     -4.02579     -0.00000    -22.77775         0.006311      0.000000     -0.001609
     -1.12120     -0.00000     -2.86974         0.000623      0.000000     -0.002384
     -6.28231     -0.00000     -0.47438        -0.004923     -0.000000     -0.002824
     -6.63037     -0.00000    -19.53044         0.000354      0.000000      0.002193
     -5.08160      2.05474    -17.10527        -0.000693     -0.000000      0.001786
     -4.87163      2.05474    -14.28411         0.004799      0.000000     -0.000345
     -1.57962     -0.00000    -13.53940         0.001061      0.000000     -0.004058
     -3.36642     -2.05474    -10.71911         0.001250      0.000000     -0.001427
     -5.68070     -0.00000     -8.70518        -0.004566     -0.000000     -0.001195
     -3.43466     -2.05474     -6.49760         0.002099      0.000000      0.003056
     -0.30399     -0.00000     -5.24556         0.002487      0.000000      0.001003
     -2.51397     -2.05474     -3.02369         0.002504      0.000000     -0.001346
     -5.88012     -0.00000     -2.76060        -0.000213     -0.000000      0.000867
     -1.05753     -0.00000     -0.28517         0.001213      0.000000     -0.000267
     -4.43365     -2.05474     -0.23655         0.000499      0.000000     -0.000789
     -7.45990      2.05474    -25.38180         0.000445     -0.000000     -0.003757
     -4.05892     -0.00000    -25.08057         0.000681      0.000000      0.003254
     -6.12610     -0.00000    -22.01159        -0.000807      0.000000      0.006848
     -2.78101      2.05474    -22.27211        -0.004621     -0.000000     -0.003667
     -1.26885     -0.00000    -19.65700         0.005350      0.000000     -0.000250
     -4.69714      2.05474    -19.39657         0.000788      0.000000     -0.001236
     -6.64037     -0.00000    -16.92521         0.003596      0.000000      0.000800
     -3.20141     -0.00000    -16.81389        -0.000212     -0.000000     -0.005860
 -----------------------------------------------------------------------------------
    total drift:                               -0.000606     -0.000323     -0.000563
```

Step 6:

```
point 1
DAV:  27    -0.401622205596E+03    0.76606E-06   -0.66903E-07 13728   0.138E-02
   1 F= -.40162221E+03 E0= -.40162221E+03  d E =0.000000E+00
  in kB     -11.44282  -138.39414    -7.72797     0.00000     0.00000    -0.07674
  largest force 313.2 meV/Å
point 2
DAV:  13    -0.401704457366E+03   -0.13488E-05   -0.93331E-06 21660   0.189E-02
   1 F= -.40170446E+03 E0= -.40170446E+03  d E =0.000000E+00
  in kB      -1.89013  -129.96988    -1.65779     0.00000     0.00000     0.15709
  largest force 56.9 meV/Å
point 3
DAV:  13    -0.401713239900E+03   -0.65077E-06   -0.18712E-06 14724   0.186E-02
   1 F= -.40171324E+03 E0= -.40171324E+03  d E =0.000000E+00
  in kB      -1.30821  -128.55851    -1.45557     0.00000     0.00000    -0.16582
  largest force 48.5 meV/Å
point 4
DAV:  10    -0.401714986778E+03    0.40330E-06   -0.12817E-05 25200   0.459E-02
   1 F= -.40171499E+03 E0= -.40171499E+03  d E =0.000000E+00
  in kB      -1.65551  -127.78156    -1.66998     0.00000     0.00000     0.00861
  largest force 17.7 meV/Å
point 5
DAV:  10    -0.401715478102E+03   -0.10670E-07   -0.24951E-06 16848   0.238E-02
   1 F= -.40171548E+03 E0= -.40171548E+03  d E =0.000000E+00
  in kB      -1.34478  -127.24376    -1.52623     0.00000     0.00000    -0.00012
  largest force 5.2 meV/Å
point 6
DAV:  12    -0.401716158391E+03   -0.27735E-06   -0.28854E-06 15648   0.207E-02
   1 F= -.40171616E+03 E0= -.40171616E+03  d E =0.000000E+00
  in kB      -1.40050  -126.52763    -1.51997     0.00000     0.00000    -0.02012
  largest force 8.7 meV/Å
point 7
DAV:  12    -0.401718688025E+03   -0.81983E-06   -0.10228E-05 23196   0.367E-02
   1 F= -.40171869E+03 E0= -.40171869E+03  d E =0.000000E+00
  in kB      -1.62128  -124.68729    -1.63643     0.00000     0.00000    -0.06189
  largest force 19.2 meV/Å
point 8
DAV:  16    -0.401745447995E+03   -0.43969E-06   -0.49555E-06 20124   0.129E-02
   1 F= -.40174545E+03 E0= -.40174545E+03  d E =0.000000E+00
  in kB      -2.44932  -119.61395    -1.76432     0.00000     0.00000    -0.52032
  largest force 164.9 meV/Å
point 9
DAV:  15    -0.401807751990E+03   -0.67109E-06   -0.65595E-06 22416   0.134E-02
   1 F= -.40180775E+03 E0= -.40180775E+03  d E =0.000000E+00
  in kB      -2.65890  -114.36621    -1.41998     0.00000     0.00000    -0.69464
  largest force 165.5 meV/Å
point 10
DAV:  14    -0.401816345664E+03   -0.77910E-06   -0.45206E-06 19656   0.966E-03
   1 F= -.40181635E+03 E0= -.40181635E+03  d E =0.000000E+00
  in kB      -0.30998  -110.61861    -0.92413    -0.00000     0.00000     0.16743
  largest force 543.2 meV/Å
point 11
DAV:  13    -0.401821916525E+03   -0.13764E-05   -0.88079E-06 24156   0.156E-02
   1 F= -.40182192E+03 E0= -.40182192E+03  d E =0.000000E+00
  in kB      -2.66288  -113.75164    -1.81891     0.00000     0.00000    -0.79515
  largest force 120.8 meV/Å
point 12
DAV:  12    -0.401842900461E+03    0.89689E-07   -0.65722E-06 20664   0.281E-02
   1 F= -.40184290E+03 E0= -.40184290E+03  d E =0.000000E+00
  in kB      -1.95869  -111.20120    -1.12644     0.00000     0.00000    -0.35702
  largest force 120.5 meV/Å
point 13
DAV:  13    -0.401864786202E+03   -0.19829E-06   -0.29283E-06 19272   0.231E-02
   1 F= -.40186479E+03 E0= -.40186479E+03  d E =0.000000E+00
  in kB       0.04503  -108.21873    -0.75555     0.00000     0.00000    -0.02416
  largest force 319.4 meV/Å
point 14
DAV:  13    -0.401894577144E+03    0.11714E-05   -0.31929E-06 17868   0.270E-02
   1 F= -.40189458E+03 E0= -.40189458E+03  d E =0.000000E+00
  in kB       0.88351  -105.41872    -0.00167    -0.00000     0.00000     0.53796
  largest force 467.4 meV/Å
point 15
DAV:  13    -0.401922085944E+03   -0.34256E-06   -0.74250E-06 22140   0.152E-02
   1 F= -.40192209E+03 E0= -.40192209E+03  d E =0.000000E+00
  in kB       1.16764  -104.81544     0.51624    -0.00000     0.00000     0.33458
  largest force 272.3 meV/Å
point 16
DAV:  16    -0.401903455341E+03   -0.99347E-06   -0.13176E-06 13104   0.123E-02
   1 F= -.40190346E+03 E0= -.40190346E+03  d E =0.000000E+00
  in kB      -8.01539  -106.01967    -3.18436     0.00000     0.00000    -0.86877
  largest force 388.0 meV/Å
point 17
DAV:  15    -0.401922085869E+03    0.13570E-05   -0.55440E-06 20796   0.180E-02
   1 F= -.40192209E+03 E0= -.40192209E+03  d E =0.000000E+00
  in kB       1.12451  -104.84768     0.49118     0.00000    -0.00000     0.33383
  largest force 275.1 meV/Å
point 18
DAV:  14    -0.401946179619E+03   -0.59925E-06   -0.53905E-06 21984   0.219E-02
   1 F= -.40194618E+03 E0= -.40194618E+03  d E =0.000000E+00
  in kB      -1.73537  -105.74352    -1.23534    -0.00000    -0.00000     0.06588
  largest force 51.9 meV/Å
point 19
DAV:  13    -0.401950352346E+03   -0.36287E-06   -0.83837E-06 22212   0.232E-02
   1 F= -.40195035E+03 E0= -.40195035E+03  d E =0.000000E+00
  in kB      -1.74166  -105.87691    -1.88966    -0.00000    -0.00000    -0.03508
  largest force 26.9 meV/Å
```

The last point's cell, positions and forces are:

```
  volume of cell :      760.02
      direct lattice vectors                 reciprocal lattice vectors
    -0.000000000 -4.232761000 -0.000000000    -0.078758431 -0.236252413 -0.017737627
    -6.430643809  2.116380500  0.364615830    -0.155486206 -0.000000000  0.000338970
    -0.060863989  2.116380500-27.918415652    -0.002030657  0.000000000 -0.035814225

 POSITION                                       TOTAL-FORCE (eV/Angst)
 -----------------------------------------------------------------------------------
     -0.44318     -0.00000    -10.51685        -0.007182      0.000000      0.002053
     -1.03485     -0.00000     -7.99131        -0.001671     -0.000000     -0.002186
     -3.01202      0.00000    -14.67039         0.005562     -0.000000     -0.001641
     -1.88762     -0.00000    -11.26601        -0.000979      0.000000      0.005383
     -6.21757      2.11638     -8.65617        -0.008766      0.000000      0.002464
     -1.68459     -0.00000     -6.49020        -0.004558      0.000000      0.002185
     -4.06563     -0.00000    -25.48322        -0.006874      0.000000      0.002322
     -1.95654      0.00000    -22.27240        -0.007159     -0.000000     -0.018303
     -0.86070     -0.00000     -2.71067        -0.002960     -0.000000     -0.003957
     -5.69083      0.00000     -0.00526        -0.002828      0.000000      0.009818
     -5.58190     -0.00000    -19.90105        -0.016678     -0.000000      0.000887
     -4.37523      2.11638    -17.25627         0.000906     -0.000000     -0.001057
     -4.29462      2.11638    -14.48724        -0.005795     -0.000000     -0.004703
     -1.13966      0.00000    -13.44093         0.000645      0.000000      0.000306
     -3.04807     -2.11638    -10.70252        -0.005461      0.000000      0.001117
     -4.96238     -0.00000     -8.41994        -0.005454      0.000000      0.004359
     -2.99598     -2.11638     -6.41161        -0.000977      0.000000      0.008792
     -6.39057      2.11638     -4.69042         0.001664     -0.000000     -0.003359
     -2.19775     -2.11638     -2.86543         0.002696     -0.000000     -0.006293
     -5.27304     -0.00000     -2.28631         0.002323     -0.000000     -0.002451
     -0.77455     -0.00000     -0.15041        -0.002223     -0.000000     -0.004064
     -3.86684     -2.11638      0.18650         0.008842      0.000000      0.002858
     -5.31030      2.11638    -25.17381         0.007187      0.000000      0.000167
     -1.99901     -0.00000    -24.69166         0.003340      0.000000      0.010669
     -4.22653     -0.00000    -22.03756         0.004455     -0.000000     -0.004082
     -0.82145     -2.11638    -22.32214         0.023141      0.000000      0.013765
     -0.66335     -0.00000    -20.09985         0.004433     -0.000000     -0.008965
     -3.67802      2.11638    -19.47404         0.009395     -0.000000     -0.002255
     -5.86593     -0.00000    -17.25413         0.005095     -0.000000     -0.005475
     -2.51041     -0.00000    -16.85006        -0.000119      0.000000      0.001647
 -----------------------------------------------------------------------------------
    total drift:                               -0.011113      0.001792     -0.006901
```

The table follows the longest of each kind of bond that the unstrained crystal has, which are the contacts within 1.2 times an atom's nearest distance and under 1 Å longer than the sum of the covalent radii, or else under 1.1 times that sum, counting only a cation's distances to anions. Together, the steps are:

| strain (%) | stress (GPa) | energy (meV/atom) | volume (Å³/atom) | space group | longest Si–O (Å) | longest Si–Se (Å) | longest Ti–Se (Å) |
| --- | --- | --- | --- | --- | --- | --- | --- |
| 0.00 | -0.005 | 0.00 | 23.809 | Cm | 1.655 | 2.326 | 2.997 |
| 3.00 | 3.321 | 7.51 | 24.259 | Cm | 1.655 | 2.351 | 2.970 |
| 6.09 | 6.160 | 29.15 | 24.722 | Cm | 1.654 | 2.378 | 2.932 |
| 9.27 | 8.507 | 63.12 | 25.162 | Cm | 1.652 | 2.406 | 2.896 |
| 12.55 | 10.395 | 107.55 | 25.541 | Cm | 1.649 | 2.433 | 2.861 |
| 15.93 | 11.829 | 160.49 | 25.825 | Cm | 1.644 | 2.459 | 2.885 |
| 19.41 | 10.419 | 211.48 | 25.334 | Cm | 1.636 | 2.491 | 2.925 |

In the relaxed steps the other five stresses stay within 0.024 GPa of the unstrained cell's. The first step's rise in stress over its strain is 110.9 GPa, where the elastic tensor, calculated separately, gives 119.6 for a very small one. The work of a step is the mean of stress times volume at its two ends, times its logarithmic strain, summed over the components. Up to step 5 that comes to 159.7 meV per atom, against a rise in energy of 160.5.

The highest stress is 11.83 GPa, at step 5, so the peak lies at a strain between 12.6 and 19.4%. If the curve bends downwards, no step rises by more than the one before it, so the peak is at most 2 × 11.829 − 10.395 = 13.26 GPa. The strength is then 11.83 to 13.26 GPa. At step 6 the bond that has stretched most in proportion, which need not be the longest, is Si–Se, from 2.28 Å at rest to 2.47. By the last relaxed step a new bond has formed, Ti–Se, from 4.41 Å at rest to 2.65, so the structure is rearranging and not only stretching. A contact that was no bond at rest counts as a new one once it comes from beyond 1.25 to within 1.15 times its atom's nearest distance at rest, or from beyond 1.5 to within 1.2, if it is then under 1 Å longer than the sum of the covalent radii.

### The pull along [−1 0 0]

In Cartesian axes the pull is along (1.00, 0.00, 0.00). Each step adds a strain of 3% to the last cell. Step 4, where the stress falls, started without a guess.

Step 1:

```
point 1
DAV:  21    -0.408254519300E+03   -0.17211E-06   -0.13631E-05 27696   0.226E-02
   1 F= -.40825452E+03 E0= -.40825452E+03  d E =0.000000E+00
  in kB      -6.60876    -0.90230    -1.29338     0.00000     0.00000     0.04278
  largest force 34.8 meV/Å
point 2
DAV:  14    -0.408255973090E+03   -0.10684E-05   -0.12744E-06 13548   0.190E-02
   1 F= -.40825597E+03 E0= -.40825597E+03  d E =0.000000E+00
  in kB      -7.27348    -1.85531    -1.64477     0.00000     0.00000    -0.08857
  largest force 12.5 meV/Å
point 3
DAV:  16    -0.408256126001E+03    0.14270E-05   -0.70881E-07 13512   0.791E-03
   1 F= -.40825613E+03 E0= -.40825613E+03  d E =0.000000E+00
  in kB      -7.22050    -1.78746    -1.82935     0.00000     0.00000    -0.01417
  largest force 5.3 meV/Å
```

The last point's cell, positions and forces are:

```
  volume of cell :      727.37
      direct lattice vectors                 reciprocal lattice vectors
     0.000000000 -3.541725844 -0.000000000    -0.068256631 -0.282348223 -0.013266881
    -7.320377710  1.770862922 -0.025302045    -0.136636464 -0.000000000  0.009110906
    -1.871115019  1.770862922-28.061153213     0.000123202  0.000000000 -0.035644669

 POSITION                                       TOTAL-FORCE (eV/Angst)
 -----------------------------------------------------------------------------------
     -1.00923     -0.00000    -10.74182         0.000491     -0.000000     -0.001356
     -1.76758      0.00000     -8.26317        -0.001579      0.000000      0.003593
     -3.88931     -0.00000    -14.68192         0.001623     -0.000000      0.000961
     -2.47612      0.00000    -11.44837        -0.002175      0.000000     -0.000741
     -7.76697      1.77086     -9.22167         0.001218      0.000000     -0.004853
     -2.32011      0.00000     -6.70423        -0.000647      0.000000     -0.002920
     -6.90298     -0.00000    -26.08663         0.001386     -0.000000      0.002866
     -4.66509      0.00000    -23.09926        -0.001859      0.000000      0.004822
     -1.08231      0.00000     -3.01983         0.000061     -0.000000      0.000583
     -6.65684      0.00000     -0.62853         0.000032     -0.000000      0.002028
     -7.06156      0.00000    -19.76365         0.001376     -0.000000      0.002372
     -5.42925      1.77086    -17.25828         0.003234     -0.000000      0.002991
     -5.33656      1.77086    -14.25263         0.000025      0.000000     -0.002941
     -1.88351      0.00000    -13.66003        -0.003728      0.000000      0.003785
     -3.77665     -1.77086    -10.80796        -0.001028      0.000000     -0.001838
     -6.37693      0.00000     -8.86216        -0.001302      0.000000     -0.001850
     -3.77176     -1.77086     -6.47437         0.000076      0.000000     -0.000311
     -0.45072     -0.00000     -5.45695        -0.001095      0.000000     -0.000142
     -2.73191     -1.77086     -3.07019         0.000576     -0.000000      0.001070
     -6.35027      0.00000     -2.95591        -0.000643      0.000000     -0.001002
     -1.05140      0.00000     -0.33683         0.000363     -0.000000      0.000800
     -4.72868     -1.77086     -0.27048         0.000125     -0.000000      0.000602
     -8.29647      1.77086    -25.53466         0.001066     -0.000000      0.000585
     -4.77082     -0.00000    -25.39672        -0.002021      0.000000     -0.000044
     -6.74087      0.00000    -22.26296         0.000790     -0.000000     -0.001809
     -3.28000      1.77086    -22.55785        -0.000485      0.000000     -0.000260
     -1.40951      0.00000    -19.79984        -0.000204     -0.000000      0.001087
     -5.07203      1.77086    -19.58117         0.000461      0.000000     -0.001722
     -7.15583      0.00000    -17.05899         0.002169     -0.000000     -0.004614
     -3.46692      0.00000    -16.89191         0.001692     -0.000000     -0.001741
 -----------------------------------------------------------------------------------
    total drift:                               -0.000426      0.000225      0.004527
```

Step 2:

```
point 1
DAV:  33    -0.408158214881E+03   -0.62876E-06   -0.52056E-06 21204   0.116E-02
   1 F= -.40815821E+03 E0= -.40815821E+03  d E =0.000000E+00
  in kB      -9.05491    -1.31824    -1.18995     0.00000    -0.00000     0.26679
  largest force 40.1 meV/Å
point 2
DAV:  18    -0.408159695250E+03    0.37374E-06   -0.74328E-07 12696   0.991E-03
   1 F= -.40815970E+03 E0= -.40815970E+03  d E =0.000000E+00
  in kB     -10.04567    -1.57271    -1.62863     0.00000     0.00000    -0.04730
  largest force 10.2 meV/Å
point 3
DAV:  14    -0.408159974652E+03   -0.25418E-06   -0.14174E-05 26352   0.244E-02
   1 F= -.40815997E+03 E0= -.40815997E+03  d E =0.000000E+00
  in kB     -10.05912    -1.71757    -1.82980     0.00000     0.00000    -0.01157
  largest force 4.8 meV/Å
```

The last point's cell, positions and forces are:

```
  volume of cell :      742.30
      direct lattice vectors                 reciprocal lattice vectors
    -0.000000012 -3.539789126 -0.000000002    -0.066238214 -0.282502704 -0.013227120
    -7.540005874  1.769894588 -0.042600745    -0.132679575  0.000000000  0.009501577
    -1.992499512  1.769894588-27.823168783     0.000203149  0.000000000 -0.035955817

 POSITION                                       TOTAL-FORCE (eV/Angst)
 -----------------------------------------------------------------------------------
     -1.11540      0.00000    -10.69459         0.002259     -0.000000      0.000049
     -1.80919      0.00000     -8.20373        -0.001534      0.000000      0.002165
     -4.10056      0.00000    -14.55568         0.001086     -0.000000      0.001254
     -2.60454      0.00000    -11.35439        -0.000600      0.000000     -0.000803
     -8.04974      1.76989     -9.20819         0.003452     -0.000000     -0.003282
     -2.35088      0.00000     -6.64157        -0.000599      0.000000      0.000867
     -7.13943      0.00000    -25.88094         0.000288     -0.000000      0.001655
     -4.88840      0.00000    -22.91462         0.000037     -0.000000      0.004735
     -1.05697      0.00000     -2.97392         0.000124     -0.000000     -0.000560
     -6.81045      0.00000     -0.62750        -0.002076      0.000000     -0.000793
     -7.33259      0.00000    -19.60431         0.000235     -0.000000      0.003170
     -5.68576      1.76989    -17.10500         0.000043     -0.000000      0.003715
     -5.54175      1.76989    -14.09939         0.001431     -0.000000     -0.000574
     -2.07219      0.00000    -13.57954        -0.000063      0.000000     -0.000017
     -3.88871     -1.76989    -10.68002         0.000290     -0.000000      0.000419
     -6.64899      0.00000     -8.88603         0.002102     -0.000000     -0.000593
     -3.80226     -1.76989     -6.40058         0.000297     -0.000000     -0.001319
     -0.46410      0.00000     -5.42024        -0.000729      0.000000     -0.001137
     -2.70690     -1.76989     -2.99980        -0.001356      0.000000     -0.000276
     -6.54066      0.00000     -2.96065        -0.002196      0.000000      0.000158
     -0.98283      0.00000     -0.29345         0.000069     -0.000000      0.001694
     -4.87356     -1.76989     -0.30509        -0.001656      0.000000      0.000284
     -8.53325      1.76989    -25.32135        -0.001378      0.000000      0.001080
     -4.99888      0.00000    -25.21155        -0.002474      0.000000     -0.001166
     -6.97473      0.00000    -22.09824         0.000977     -0.000000     -0.002308
     -3.50139      1.76989    -22.36819        -0.001073      0.000000     -0.000982
     -1.46219      0.00000    -19.63218         0.003965     -0.000000     -0.000876
     -5.34062      1.76989    -19.42708        -0.002668      0.000000     -0.003807
     -7.41358      0.00000    -16.89901         0.001688     -0.000000     -0.002061
     -3.71535      0.00000    -16.77115         0.000057      0.000000     -0.000691
 -----------------------------------------------------------------------------------
    total drift:                                0.002208     -0.000072     -0.000129
```

Step 3:

```
point 1
DAV:  43    -0.408020274404E+03    0.54738E-06   -0.41542E-07 11628   0.757E-03
   1 F= -.40802027E+03 E0= -.40802027E+03  d E =0.000000E+00
  in kB      -8.96229    -1.64039    -1.22093     0.00000    -0.00000    -0.05858
  largest force 70.3 meV/Å
point 2
DAV:  24    -0.408028467034E+03   -0.13870E-05   -0.89875E-07 11808   0.665E-03
   1 F= -.40802847E+03 E0= -.40802847E+03  d E =0.000000E+00
  in kB     -10.33251    -1.55081    -1.52592     0.00000     0.00000    -0.15369
  largest force 26.5 meV/Å
point 3
DAV:  16    -0.408033341942E+03   -0.96334E-06   -0.11058E-05 27336   0.174E-02
   1 F= -.40803334E+03 E0= -.40803334E+03  d E =0.000000E+00
  in kB     -10.72391    -1.63168    -1.75931     0.00000     0.00000    -0.12897
  largest force 30.4 meV/Å
point 4
DAV:  20    -0.408036977718E+03    0.14182E-05   -0.40039E-06 19140   0.172E-02
   1 F= -.40803698E+03 E0= -.40803698E+03  d E =0.000000E+00
  in kB     -10.89889    -1.63262    -1.97569     0.00000     0.00000    -0.00677
  largest force 17.6 meV/Å
point 5
DAV:  27    -0.408037750062E+03    0.71374E-07   -0.31857E-07 10416   0.718E-03
   1 F= -.40803775E+03 E0= -.40803775E+03  d E =0.000000E+00
  in kB     -10.82286    -1.62484    -1.73264     0.00000    -0.00000     0.16397
  largest force 10.7 meV/Å
point 6
DAV:  12    -0.408037817243E+03    0.97911E-06   -0.80794E-07 14004   0.114E-02
   1 F= -.40803782E+03 E0= -.40803782E+03  d E =0.000000E+00
  in kB     -10.76272    -1.62977    -1.66596     0.00000    -0.00000     0.07246
  largest force 4.2 meV/Å
```

The last point's cell, positions and forces are:

```
  volume of cell :      756.37
      direct lattice vectors                 reciprocal lattice vectors
    -0.000000011 -3.539394908 -0.000000002    -0.064258770 -0.282534169 -0.013050862
    -7.764913661  1.769697479 -0.079397407    -0.128889076  0.000000000  0.010233894
    -2.186980914  1.769697478-27.543567849     0.000371537  0.000000000 -0.036335617

 POSITION                                       TOTAL-FORCE (eV/Angst)
 -----------------------------------------------------------------------------------
     -1.25428      0.00000    -10.64791         0.002045     -0.000000      0.000558
     -1.86396      0.00000     -8.13898         0.000250     -0.000000      0.001080
     -4.36029      0.00000    -14.41086        -0.001801      0.000000     -0.000455
     -2.76673      0.00000    -11.25329         0.000525     -0.000000      0.001357
     -8.36113      1.76970     -9.22032        -0.000300      0.000000     -0.000465
     -2.38195      0.00000     -6.56900         0.000850     -0.000000     -0.002069
     -7.45339      0.00000    -25.65094        -0.000269      0.000000     -0.000614
     -5.18097      0.00000    -22.71099        -0.000129      0.000000      0.000345
     -1.02740      0.00000     -2.92488         0.000128      0.000000     -0.000678
     -6.97105      0.00000     -0.64240        -0.000407      0.000000     -0.000051
     -7.66228      0.00000    -19.41903        -0.000464      0.000000      0.001104
     -5.99803      1.76970    -16.92996         0.000086     -0.000000      0.002517
     -5.79092      1.76970    -13.92072        -0.001886      0.000000     -0.000818
     -2.30606      0.00000    -13.49230         0.004105     -0.000000     -0.000707
     -4.02806     -1.76970    -10.53739        -0.000376      0.000000      0.000525
     -6.94925      0.00000     -8.94927         0.000087     -0.000000      0.000230
     -3.82984     -1.76970     -6.30708         0.001083     -0.000000      0.000006
     -0.47452      0.00000     -5.38117        -0.000516      0.000000      0.000020
     -2.67645     -1.76970     -2.92166        -0.001027      0.000000     -0.000088
     -6.73665      0.00000     -2.98065        -0.000166      0.000000      0.000374
     -0.91288      0.00000     -0.24485        -0.000734      0.000000     -0.000166
     -5.02750     -1.76970     -0.35706        -0.000710      0.000000      0.000154
     -8.84424      1.76970    -25.07996        -0.000850      0.000000      0.000374
     -5.30388      0.00000    -25.00700        -0.000486      0.000000     -0.000184
     -7.27384      0.00000    -21.90791        -0.000101      0.000000     -0.000761
     -3.79236      1.76970    -22.16249        -0.000677      0.000000     -0.000669
     -1.56626      0.00000    -19.42011         0.000095     -0.000000      0.000131
     -5.67046      1.76970    -19.25203         0.000217     -0.000000     -0.000615
     -7.72509      0.00000    -16.71330        -0.000069     -0.000000      0.000970
     -4.02233      0.00000    -16.63285         0.001498     -0.000000     -0.001408
 -----------------------------------------------------------------------------------
    total drift:                               -0.000927     -0.000142     -0.009188
```

Step 4:

```
point 1
DAV:  40    -0.407621135115E+03    0.14259E-05   -0.32333E-07 12612   0.723E-03
   1 F= -.40762114E+03 E0= -.40762114E+03  d E =0.000000E+00
  in kB     -50.36451   -13.85940   -13.27635     0.00000     0.00000    -1.00523
  largest force 811.0 meV/Å
point 2
DAV:  40    -0.407900473624E+03    0.39383E-06   -0.42598E-07 10512   0.581E-03
   1 F= -.40790047E+03 E0= -.40790047E+03  d E =0.000000E+00
  in kB      -4.48802    -1.09204    -1.51158     0.00000    -0.00000     0.40236
  largest force 203.8 meV/Å
point 3
DAV:  37    -0.407910615857E+03   -0.10749E-05   -0.10663E-07 10206   0.427E-03
   1 F= -.40791062E+03 E0= -.40791062E+03  d E =0.000000E+00
  in kB     -10.02665    -1.30119    -1.50443     0.00000     0.00000    -0.08168
  largest force 51.5 meV/Å
point 4
DAV:  45    -0.407912353663E+03   -0.10508E-05   -0.14886E-07  9882   0.451E-03
   1 F= -.40791235E+03 E0= -.40791235E+03  d E =0.000000E+00
  in kB     -10.08231    -2.20982     0.68109     0.00000    -0.00000    -0.01261
  largest force 73.3 meV/Å
point 5
DAV:  29    -0.407902334648E+03   -0.39188E-06   -0.75881E-07 11616   0.115E-02
   1 F= -.40790233E+03 E0= -.40790233E+03  d E =0.000000E+00
  in kB     -12.77087    -2.13946    -6.50438     0.00000     0.00000     0.52878
  largest force 166.4 meV/Å
point 6
DAV:  33    -0.407914385041E+03   -0.21780E-06   -0.17593E-07 10242   0.508E-03
   1 F= -.40791439E+03 E0= -.40791439E+03  d E =0.000000E+00
  in kB     -10.13722    -1.42608    -3.13078     0.00000     0.00000    -0.02753
  largest force 42.6 meV/Å
point 7
DAV:  68    -0.407914864322E+03   -0.78053E-08   -0.19929E-07  9522   0.658E-03
   1 F= -.40791486E+03 E0= -.40791486E+03  d E =0.000000E+00
  in kB      -9.85247    -1.21790    -3.28649     0.00000     0.00000    -0.03337
  largest force 46.8 meV/Å
point 8
DAV:  28    -0.407914955484E+03    0.62562E-06   -0.92356E-07 11184   0.689E-03
   1 F= -.40791496E+03 E0= -.40791496E+03  d E =0.000000E+00
  in kB      -9.35087    -1.14806    -3.24840     0.00000     0.00000    -0.10233
  largest force 49.1 meV/Å
point 9
DAV:  35    -0.407914005739E+03   -0.13990E-05   -0.13874E-07  9936   0.385E-03
   1 F= -.40791401E+03 E0= -.40791401E+03  d E =0.000000E+00
  in kB      -8.83247    -1.10868    -2.67091     0.00000     0.00000    -0.12708
  largest force 38.1 meV/Å
point 10
DAV:  44    -0.407912808166E+03   -0.39832E-06   -0.38212E-07  9702   0.742E-03
   1 F= -.40791281E+03 E0= -.40791281E+03  d E =0.000000E+00
  in kB      -8.07837    -1.90128     0.63328     0.00000    -0.00000    -0.08429
  largest force 60.8 meV/Å
point 11
DAV:  45    -0.407914144353E+03    0.92573E-06   -0.15748E-06 13308   0.103E-02
   1 F= -.40791414E+03 E0= -.40791414E+03  d E =0.000000E+00
  in kB      -8.82339    -1.42904    -2.18778     0.00000     0.00000    -0.03805
  largest force 20.6 meV/Å
point 12
DAV:  34    -0.407913837873E+03    0.74588E-06   -0.84030E-07 12936   0.110E-02
   1 F= -.40791384E+03 E0= -.40791384E+03  d E =0.000000E+00
  in kB      -8.80080    -1.60252    -1.84356     0.00000     0.00000    -0.01578
  largest force 6.0 meV/Å
```

The last point's cell, positions and forces are:

```
  volume of cell :      762.45
      direct lattice vectors                 reciprocal lattice vectors
    -0.000000011 -3.542446966 -0.000000002    -0.062151618 -0.282290747 -0.012092794
    -7.999162007  1.771223508 -0.234779663    -0.125394049  0.000000000  0.012979449
    -2.793612662  1.771223510-26.989003818     0.001090814  0.000000000 -0.037165036

 POSITION                                       TOTAL-FORCE (eV/Angst)
 -----------------------------------------------------------------------------------
     -1.58270      0.00000    -10.58483         0.003266     -0.000000      0.003144
     -2.00208      0.00000     -8.03598         0.004402     -0.000000     -0.004147
     -4.96099      0.00000    -14.11207        -0.002052      0.000000     -0.002145
     -3.13922      0.00000    -11.06748        -0.001740      0.000000     -0.002085
     -8.81581      1.77122     -9.36578        -0.005577      0.000000      0.000538
     -2.42308      0.00000     -6.43786         0.002937     -0.000000      0.001845
     -8.12720      0.00000    -25.26551        -0.005401      0.000000      0.002281
     -5.84150      0.00000    -22.34830         0.001091     -0.000000      0.003247
     -0.90500      0.00000     -2.88803         0.000117      0.000000     -0.001520
     -7.05924      0.00000     -0.79154        -0.002106      0.000000     -0.000243
     -8.36174      0.00000    -19.07802        -0.002929      0.000000      0.001769
     -6.68129      1.77122    -16.59779        -0.002448      0.000000      0.002453
     -6.36343      1.77122    -13.55118         0.000278     -0.000000     -0.000720
     -2.85133      0.00000    -13.33004         0.003075     -0.000000      0.000513
     -4.33412     -1.77122    -10.25325         0.000823     -0.000000      0.000357
     -7.39033      0.00000     -9.21136        -0.001930      0.000000      0.000365
     -3.85516     -1.77122     -6.10234         0.001693     -0.000000      0.000801
     -8.45271      1.77122     -5.59477        -0.005649      0.000000      0.001487
     -2.54833     -1.77122     -2.82599         0.002442     -0.000000      0.000037
     -6.85580      0.00000     -3.13631        -0.000559      0.000000      0.001092
     -0.75425      0.00000     -0.20545         0.001307     -0.000000     -0.001110
     -5.11713     -1.77122     -0.52637         0.000233      0.000000     -0.002582
     -9.51373      1.77122    -24.68726         0.001499     -0.000000     -0.000433
     -5.97058      0.00000    -24.64194         0.003427     -0.000000     -0.003176
     -7.94146      0.00000    -21.56008         0.000779     -0.000000     -0.002136
     -4.45450      1.77122    -21.79278        -0.000284      0.000000     -0.002134
     -2.02775      0.00000    -18.93802         0.001650     -0.000000      0.000787
     -6.37349      1.77122    -18.91940         0.000710     -0.000000     -0.001090
     -8.40217      0.00000    -16.36545        -0.000555      0.000000      0.000377
     -4.70776      0.00000    -16.34570         0.001502     -0.000000      0.002428
 -----------------------------------------------------------------------------------
    total drift:                               -0.008378      0.000167     -0.021672
```

The table follows the longest of each kind of bond that the unstrained crystal has, which are the contacts within 1.2 times an atom's nearest distance and under 1 Å longer than the sum of the covalent radii, or else under 1.1 times that sum, counting only a cation's distances to anions. Together, the steps are:

| strain (%) | stress (GPa) | energy (meV/atom) | volume (Å³/atom) | space group | longest Si–O (Å) | longest Si–Se (Å) | longest Ti–Se (Å) |
| --- | --- | --- | --- | --- | --- | --- | --- |
| 0.00 | -0.015 | 0.00 | 23.809 | Cm | 1.655 | 2.326 | 2.997 |
| 3.00 | 0.546 | 1.29 | 24.246 | Cm | 1.654 | 2.327 | 3.007 |
| 6.09 | 0.833 | 4.49 | 24.743 | Cm | 1.653 | 2.328 | 3.009 |
| 9.25 | 0.907 | 8.56 | 25.212 | Cm | 1.653 | 2.328 | 3.016 |
| 12.55 | 0.712 | 12.70 | 25.415 | Cm | 1.653 | 2.328 | 3.063 |

In the relaxed steps the other five stresses stay within 0.020 GPa of the unstrained cell's. The first step's rise in stress over its strain is 18.7 GPa, where the elastic tensor, calculated separately, gives 24.6 for a very small one. The work of a step is the mean of stress times volume at its two ends, times its logarithmic strain, summed over the components. Up to step 3 that comes to 8.3 meV per atom, against a rise in energy of 8.6.

The highest stress is 0.91 GPa, at step 3, so the peak lies at a strain between 6.1 and 12.6%. If the curve bends downwards, no step rises by more than the one before it, so the peak is at most 2 × 0.833 − 0.546 = 1.12 GPa. The strength is then 0.91 to 1.12 GPa. At step 4 the bond that has stretched most in proportion, which need not be the longest, is Ti–Se, from 3.00 Å at rest to 3.06.

### The shear on (0 0 −1) along [0 −1 0]

In Cartesian axes the plane's normal is (0.00, 0.00, 1.00), and the side that it faces slides along (0.00, -1.00, 0.00). Each step adds a strain of 4% to the last cell.

Step 1:

```
point 1
DAV:  36    -0.408256539602E+03   -0.93687E-06   -0.14866E-05 18624   0.318E-02
   1 F= -.40825654E+03 E0= -.40825654E+03  d E =0.000000E+00
  in kB      -0.73841    -0.73843    -2.15912    -0.18494     3.61919    -0.24416
  largest force 66.9 meV/Å
point 2
DAV:  24    -0.408252184926E+03    0.14355E-05   -0.14955E-05 23868   0.213E-02
   1 F= -.40825218E+03 E0= -.40825218E+03  d E =0.000000E+00
  in kB      -2.77802    -2.92915    -1.25533     0.13818     4.12205     0.46711
  largest force 73.1 meV/Å
point 3
DAV:  49    -0.408252185104E+03    0.60876E-06   -0.78035E-07 13536   0.127E-02
   1 F= -.40825219E+03 E0= -.40825219E+03  d E =0.000000E+00
  in kB      -2.90293    -2.69713    -2.15301     0.13475     4.13282     0.49057
  largest force 73.2 meV/Å
point 4
DAV:  20    -0.408253525203E+03    0.37325E-06   -0.71254E-07 13680   0.856E-03
   1 F= -.40825353E+03 E0= -.40825353E+03  d E =0.000000E+00
  in kB      -1.91053    -1.85910    -1.39869    -0.20056     3.80186     0.04784
  largest force 88.2 meV/Å
point 5
DAV:  13    -0.408258047869E+03    0.13067E-05   -0.17663E-06 16188   0.141E-02
   1 F= -.40825805E+03 E0= -.40825805E+03  d E =0.000000E+00
  in kB      -1.23803    -1.58450    -1.27152     0.08064     4.16112    -0.10971
  largest force 36.5 meV/Å
point 6
DAV:  23    -0.408258393652E+03    0.72901E-06   -0.10697E-06 13752   0.134E-02
   1 F= -.40825839E+03 E0= -.40825839E+03  d E =0.000000E+00
  in kB      -1.72440    -1.71316    -1.66966    -0.00948     3.97112     0.06017
  largest force 23.3 meV/Å
point 7
DAV:  11    -0.408258636393E+03   -0.29937E-06   -0.29902E-06 15804   0.166E-02
   1 F= -.40825864E+03 E0= -.40825864E+03  d E =0.000000E+00
  in kB      -1.78970    -1.75808    -2.13679    -0.01013     4.06982     0.07721
  largest force 13.3 meV/Å
point 8
DAV:  11    -0.408258799674E+03    0.67125E-06   -0.33931E-06 16680   0.179E-02
   1 F= -.40825880E+03 E0= -.40825880E+03  d E =0.000000E+00
  in kB      -1.61061    -1.74452    -1.67251     0.00822     4.06163     0.01466
  largest force 8.6 meV/Å
```

The last point's cell, positions and forces are:

```
  volume of cell :      713.97
      direct lattice vectors                 reciprocal lattice vectors
    -0.020646093 -3.544195460 -0.000023712    -0.068651820 -0.281751397 -0.024643887
    -7.101846059  1.730701683 -0.002960623    -0.140612443  0.000819056  0.008600148
    -1.715607695  2.895607028-28.325959498     0.000014754  0.000000150 -0.035304184

 POSITION                                       TOTAL-FORCE (eV/Angst)
 -----------------------------------------------------------------------------------
     -0.97428      0.29126    -10.78590         0.000935      0.000135      0.000509
     -1.76804      0.25927     -8.30922        -0.000025      0.000019     -0.002699
     -3.67434      0.68835    -14.82535        -0.000033     -0.000657     -0.000608
     -2.40770      0.34582    -11.55193         0.000321     -0.000483     -0.000724
     -7.54116      2.00229     -9.23464        -0.002021      0.000034      0.001166
     -2.30792      0.21719     -6.74545         0.001883     -0.000584     -0.001015
     -6.62167      1.04798    -26.32378         0.000561      0.003006     -0.002377
     -4.41000      0.91353    -23.30880         0.004739      0.003990     -0.005892
     -1.08426      0.07934     -3.06076        -0.002124     -0.000287     -0.000354
     -6.48301     -0.00517     -0.62744        -0.000240      0.000234     -0.003801
     -6.75134      0.81247    -19.94976        -0.000209      0.003760      0.004417
     -5.12496      2.54352    -17.43820        -0.002412     -0.000570      0.001602
     -5.12029      2.48111    -14.43832         0.000905     -0.000176      0.001230
     -1.71551      0.49216    -13.73258         0.000623      0.000789      0.001612
     -3.74118     -1.42704    -10.96042        -0.000334     -0.000472     -0.004560
     -6.16859      0.22519     -8.85884         0.000135     -0.000124     -0.000160
     -3.76603     -1.54491     -6.50783        -0.000271     -0.000151      0.004599
     -0.44358      0.10796     -5.49563        -0.000043      0.000585     -0.002237
     -2.74293     -1.69177     -3.11841         0.000505     -0.000013     -0.000424
     -6.15261      0.01766     -2.95179         0.000599     -0.001360     -0.000928
     -1.08413      0.04531     -0.37383        -0.001509     -0.000690     -0.000989
     -4.57447     -1.80036     -0.23971         0.000395     -0.001512      0.001834
     -8.00335      2.83084    -25.78214         0.001404      0.000076      0.005650
     -4.50310      0.98810    -25.60695        -0.002509     -0.003071      0.002868
     -6.47295      0.84359    -22.45432        -0.000876     -0.002722      0.001004
     -3.01863      2.68153    -22.77063         0.000510      0.000688      0.000480
     -1.30633      0.86627    -19.99082         0.000503      0.000492      0.000449
     -4.75448      2.56190    -19.76126        -0.000249     -0.000309      0.000020
     -6.85895      0.78298    -17.25104        -0.001770      0.000180     -0.001628
     -3.18591      0.75777    -17.02303         0.000609     -0.000806      0.000955
 -----------------------------------------------------------------------------------
    total drift:                               -0.003961     -0.000171     -0.004843
```

Step 2:

```
point 1
DAV:  49    -0.408149617961E+03    0.10409E-05   -0.96269E-07 13596   0.137E-02
   1 F= -.40814962E+03 E0= -.40814962E+03  d E =0.000000E+00
  in kB      -1.78737    -1.61643    -1.58846    -0.06963     7.88372     0.13030
  largest force 38.7 meV/Å
point 2
DAV:  13    -0.408150535528E+03    0.10035E-05   -0.12166E-06 13968   0.148E-02
   1 F= -.40815054E+03 E0= -.40815054E+03  d E =0.000000E+00
  in kB      -1.66197    -1.83836    -1.70491    -0.13831     8.17633     0.07881
  largest force 18.9 meV/Å
point 3
DAV:   9    -0.408150828010E+03    0.26712E-06   -0.38334E-06 19320   0.213E-02
   1 F= -.40815083E+03 E0= -.40815083E+03  d E =0.000000E+00
  in kB      -1.60217    -1.76795    -1.74793     0.03202     8.14984     0.01999
  largest force 10.1 meV/Å
point 4
DAV:  13    -0.408150917274E+03    0.58741E-06   -0.20614E-06 15060   0.121E-02
   1 F= -.40815092E+03 E0= -.40815092E+03  d E =0.000000E+00
  in kB      -1.67535    -1.70014    -1.69104    -0.01672     8.07212     0.03382
  largest force 5.2 meV/Å
```

The last point's cell, positions and forces are:

```
  volume of cell :      714.36
      direct lattice vectors                 reciprocal lattice vectors
    -0.048124624 -3.541368224 -0.000014227    -0.066429859 -0.281473858 -0.036063725
    -7.100345344  1.674133376  0.012482387    -0.140373812  0.001907545  0.008329765
    -1.625759509  4.011680871-28.316107160    -0.000061847  0.000000982 -0.035311899

 POSITION                                       TOTAL-FORCE (eV/Angst)
 -----------------------------------------------------------------------------------
     -0.95920      0.59919    -10.78774         0.001764      0.002958     -0.001573
     -1.75526      0.53068     -8.31098         0.000323      0.000670     -0.002279
     -3.62534      1.34737    -14.79910        -0.000167      0.000216     -0.000735
     -2.38359      0.70709    -11.56357        -0.000507     -0.001944      0.001785
     -7.52674      2.23044     -9.22070        -0.000475      0.000326      0.001265
     -2.29821      0.44619     -6.74954        -0.000814     -0.001792     -0.000013
     -6.55526      2.08141    -26.30779        -0.001629      0.000348     -0.000684
     -4.36690      1.80440    -23.27599        -0.000369     -0.002981     -0.000591
     -1.07708      0.16602     -3.06894        -0.000900     -0.000470     -0.000918
     -6.48180     -0.02019     -0.62146        -0.001076      0.000973      0.000915
     -6.70479      1.59997    -19.92258         0.000019      0.002074      0.000276
     -5.06045      3.28185    -17.41069        -0.000532      0.000800     -0.000064
     -5.10701     -0.38149    -14.40629         0.000764     -0.000525      0.001670
     -1.67174      0.97628    -13.72972        -0.001442     -0.000231      0.000170
     -3.73757     -1.06108    -10.98062         0.000019     -0.001108     -0.005069
     -6.16725      0.44722     -8.84635        -0.000974     -0.000722     -0.001041
     -3.77141     -1.30210     -6.51028         0.000096     -0.002061      0.003795
     -0.43880      0.22233     -5.50467         0.000694      0.003008      0.000568
     -2.75139     -1.59949     -3.11830        -0.000181     -0.000788     -0.000424
     -6.15602      0.02486     -2.94624        -0.000190     -0.000281     -0.000152
     -1.07143      0.09809     -0.38350        -0.000313      0.000034      0.000596
     -4.58490     -1.83962     -0.23054        -0.000199      0.000688      0.000212
     -7.92813      3.87670    -25.77498        -0.000461      0.000351      0.000756
     -4.44593      1.94551    -25.57341         0.000966     -0.000119     -0.000948
     -6.43077      1.66031    -22.42933         0.002173      0.001916      0.002544
     -2.96288      3.56382    -22.73116         0.000220     -0.000812     -0.001136
     -1.24879      1.72386    -19.97058         0.000952      0.000338      0.000687
     -4.69437      3.31983    -19.73441         0.001471     -0.000485      0.000392
     -6.80852      1.53824    -17.22415         0.000738     -0.000195     -0.000166
     -3.13487      1.47779    -16.99450         0.000031     -0.000187      0.000162
 -----------------------------------------------------------------------------------
    total drift:                               -0.002637      0.001947     -0.000464
```

Step 3:

```
point 1
DAV:  43    -0.407969308935E+03   -0.39455E-06   -0.11936E-06 12912   0.847E-03
   1 F= -.40796931E+03 E0= -.40796931E+03  d E =0.000000E+00
  in kB      -1.91111    -1.48314    -1.30707     0.13217    11.28523    -0.11894
  largest force 52.0 meV/Å
point 2
DAV:  13    -0.407971650832E+03    0.75088E-06   -0.62622E-07 14340   0.923E-03
   1 F= -.40797165E+03 E0= -.40797165E+03  d E =0.000000E+00
  in kB      -1.71683    -1.85125    -1.77393    -0.12951    11.94780     0.03885
  largest force 25.8 meV/Å
point 3
DAV:   9    -0.407971943440E+03   -0.61523E-06   -0.20808E-06 16452   0.216E-02
   1 F= -.40797194E+03 E0= -.40797194E+03  d E =0.000000E+00
  in kB      -1.62884    -1.68298    -1.78625    -0.03067    11.89689     0.01060
  largest force 5.4 meV/Å
```

The last point's cell, positions and forces are:

```
  volume of cell :      715.86
      direct lattice vectors                 reciprocal lattice vectors
    -0.087515626 -3.537325097  0.000161012    -0.063220342 -0.281137542 -0.047516494
    -7.107713316  1.592571610  0.034101824    -0.139878435  0.003461043  0.007982786
    -1.488847829  5.119260491-28.307872523    -0.000168868  0.000002570 -0.035316516

 POSITION                                       TOTAL-FORCE (eV/Angst)
 -----------------------------------------------------------------------------------
     -0.93456      0.92982    -10.78774         0.001873     -0.000543      0.003683
     -1.73962      0.81494     -8.31153        -0.000463      0.000543      0.001586
     -3.55425      1.95843    -14.76954         0.000166      0.001148     -0.001256
     -2.34455      1.08528    -11.57939        -0.002348      0.001015     -0.001911
     -7.51674      2.44785     -9.19736         0.001014      0.000454     -0.000178
     -2.28575      0.68928     -6.75287        -0.000137      0.000291      0.000325
     -6.45858      3.09543    -26.29344        -0.000872      0.000135      0.000024
     -4.30856      2.64071    -23.23599        -0.001950     -0.000756      0.002716
     -1.06362      0.27708     -3.08044         0.000549     -0.001590      0.001178
     -6.48423     -0.03800     -0.61384         0.000635     -0.002017     -0.001116
     -6.63934      2.34180    -19.88971        -0.001975     -0.000009     -0.002125
     -4.96849      3.96775    -17.37834        -0.001580     -0.002252     -0.003224
     -5.05763      0.25478    -14.37053        -0.000258     -0.000869      0.002156
     -1.60910      1.43965    -13.72959         0.002648      0.001027     -0.000345
     -3.72724     -0.67039    -11.01102        -0.002129      0.002211      0.004411
     -6.17714      0.65412     -8.82315        -0.000238     -0.001265      0.000810
     -3.78003     -1.04094     -6.50824         0.001839      0.001125      0.001232
     -0.43280      0.35929     -5.51731        -0.001155     -0.000070     -0.002534
     -2.75998     -1.47554     -3.11383         0.000227     -0.000211      0.000991
     -6.16790      0.02666     -2.93985         0.001333     -0.000116     -0.001649
     -1.04686      0.17867     -0.39743         0.000903     -0.000621      0.000305
     -4.60375     -1.88587     -0.21911         0.000065     -0.000014     -0.000901
     -7.82054      4.90973    -25.77733        -0.000934      0.001425      0.001214
     -4.36627      2.85734    -25.53250         0.002443      0.002764     -0.001287
     -6.37348      2.43683    -22.39919         0.000462      0.000146     -0.002069
     -2.88620      4.38651    -22.68159         0.000911     -0.001111     -0.000641
     -1.15761      2.56301    -19.94450         0.000893      0.001054      0.000241
     -4.60925      4.02410    -19.70308        -0.001175     -0.000716     -0.001877
     -6.73543      2.24734    -17.19051        -0.000861     -0.000377      0.000021
     -3.06230      2.13729    -16.96242         0.000116     -0.000802      0.000219
 -----------------------------------------------------------------------------------
    total drift:                                0.000193      0.000657     -0.005623
```

Step 4:

```
point 1
DAV:  16    -0.407669745254E+03    0.17200E-06   -0.43265E-06 21120   0.159E-02
   1 F= -.40766975E+03 E0= -.40766975E+03  d E =0.000000E+00
  in kB      -1.82532    -3.11138    -4.65210    -0.94596    21.98547    -0.51772
  largest force 281.8 meV/Å
point 2
DAV:  15    -0.407725568680E+03    0.85611E-07   -0.74489E-06 24240   0.203E-02
   1 F= -.40772557E+03 E0= -.40772557E+03  d E =0.000000E+00
  in kB      -1.00598    -1.84851    -1.54951     0.42211    15.05266    -0.01030
  largest force 79.4 meV/Å
point 3
DAV:  14    -0.407729361838E+03   -0.23684E-06   -0.49620E-06 21708   0.134E-02
   1 F= -.40772936E+03 E0= -.40772936E+03  d E =0.000000E+00
  in kB      -0.96982    -1.33620    -1.28262     0.47095    14.66529     0.12994
  largest force 68.2 meV/Å
point 4
DAV:  12    -0.407732445718E+03    0.83610E-07   -0.45785E-06 20076   0.124E-02
   1 F= -.40773245E+03 E0= -.40773245E+03  d E =0.000000E+00
  in kB      -1.26219    -1.71830    -1.62835    -0.00289    14.83360     0.14471
  largest force 18.6 meV/Å
point 5
DAV:  10    -0.407732786670E+03    0.53829E-06   -0.11839E-06 13896   0.190E-02
   1 F= -.40773279E+03 E0= -.40773279E+03  d E =0.000000E+00
  in kB      -1.57667    -1.76745    -1.75458    -0.03118    14.66348     0.19564
  largest force 7.2 meV/Å
```

The last point's cell, positions and forces are:

```
  volume of cell :      720.24
      direct lattice vectors                 reciprocal lattice vectors
    -0.154701718 -3.531827627  0.000438789    -0.057630672 -0.280622511 -0.059027342
    -7.144634033  1.454404933  0.061180081    -0.138663505  0.006074707  0.007599245
    -1.277659429  6.210514061-28.278042500    -0.000300895  0.000008788 -0.035347602

 POSITION                                       TOTAL-FORCE (eV/Angst)
 -----------------------------------------------------------------------------------
     -0.89369      1.27543    -10.76781        -0.001354     -0.000373      0.000726
     -1.72022      1.10656     -8.29612        -0.000241     -0.000927     -0.000961
     -3.44484      2.50484    -14.74162         0.000047      0.000046     -0.000911
     -2.28238      1.48646    -11.58159         0.000052     -0.000796     -0.001799
     -7.52828      2.61021     -9.14716        -0.000979      0.000417     -0.000373
     -2.27547      0.94561     -6.74240         0.004445     -0.000311     -0.000329
     -6.34171      4.05201    -26.25526         0.000243      0.000745      0.000467
     -4.23122      3.39643    -23.18361        -0.001986     -0.003370     -0.000627
     -1.06169      0.41106     -3.07735         0.000511     -0.000037     -0.000396
     -6.53562     -0.09463     -0.59439        -0.000258     -0.006246      0.003602
     -6.55324      3.01318    -19.84796        -0.000463     -0.002836     -0.002091
     -4.83284      4.57456    -17.34157        -0.001037     -0.001609     -0.004034
     -4.98351      0.83527    -14.33868         0.001012      0.002401      0.000451
     -1.51397      1.88036    -13.71773        -0.000207      0.001033      0.000707
     -3.70773     -0.24143    -11.03048         0.000731      0.001429     -0.000658
     -6.22437      0.79485     -8.76897        -0.002205      0.000666      0.000021
     -3.80403     -0.75673     -6.49169        -0.001595      0.002162     -0.000738
     -0.43666      0.50709     -5.51517         0.001391      0.002673     -0.002125
     -2.79292     -1.31260     -3.08743        -0.001131     -0.000385      0.000854
     -6.23578     -0.01650     -2.92217         0.000098     -0.002810      0.001575
     -1.02497      0.28990     -0.39886        -0.000610      0.001961     -0.000687
     -4.68472     -1.98227     -0.20586         0.000715     -0.000173      0.000645
     -7.67792      5.89768    -25.75143        -0.001513      0.001129     -0.003272
     -4.26912      3.69342    -25.47767         0.000897      0.000598      0.003226
     -6.30000      3.14086    -22.36127         0.003523      0.004450      0.003254
     -2.77476      5.11647    -22.61990         0.000476      0.001642      0.001121
     -1.00056      3.39933    -19.90644        -0.004667     -0.001531      0.001124
     -4.49154      4.64267    -19.66914         0.004026     -0.000380     -0.000166
     -6.63037      2.89225    -17.14602        -0.001342      0.001592      0.001370
     -2.95810      2.70539    -16.93453         0.001422     -0.001160      0.000026
 -----------------------------------------------------------------------------------
    total drift:                               -0.006125     -0.007132     -0.001413
```

Step 5:

```
point 1
DAV:  16    -0.407377830650E+03   -0.64759E-06   -0.77609E-06 26808   0.232E-02
   1 F= -.40737783E+03 E0= -.40737783E+03  d E =0.000000E+00
  in kB      -1.90767    -3.46161    -5.21984    -0.74804    24.89008    -0.46279
  largest force 287.9 meV/Å
point 2
DAV:  14    -0.407444861407E+03    0.34052E-06   -0.17961E-06 16572   0.173E-02
   1 F= -.40744486E+03 E0= -.40744486E+03  d E =0.000000E+00
  in kB      -0.77019    -1.53351    -1.70118     0.92128    17.99444     0.10519
  largest force 50.9 meV/Å
point 3
DAV:  16    -0.407462670609E+03    0.96691E-06   -0.75881E-07 14004   0.118E-02
   1 F= -.40746267E+03 E0= -.40746267E+03  d E =0.000000E+00
  in kB       0.12262    -1.41462    -1.08154     1.09798    16.22608     0.43660
  largest force 49.9 meV/Å
point 4
DAV:  14    -0.407479294181E+03   -0.75525E-06   -0.33357E-06 19428   0.175E-02
   1 F= -.40747929E+03 E0= -.40747929E+03  d E =0.000000E+00
  in kB      -0.03939    -1.70487    -1.21645     0.83225    15.21927     0.59210
  largest force 48.1 meV/Å
point 5
DAV:  20    -0.407499538923E+03    0.13717E-05   -0.32297E-07 13656   0.663E-03
   1 F= -.40749954E+03 E0= -.40749954E+03  d E =0.000000E+00
  in kB      -0.83230    -1.83133    -1.82121     0.71195    14.45152     0.64551
  largest force 32.7 meV/Å
point 6
DAV:  19    -0.407526417396E+03   -0.13040E-05   -0.19561E-06 15528   0.121E-02
   1 F= -.40752642E+03 E0= -.40752642E+03  d E =0.000000E+00
  in kB      -0.94984    -1.93029    -2.16865     0.90850    13.53480     0.68790
  largest force 43.4 meV/Å
point 7
DAV:  20    -0.407562432915E+03    0.88010E-06   -0.26407E-06 15360   0.116E-02
   1 F= -.40756243E+03 E0= -.40756243E+03  d E =0.000000E+00
  in kB      -0.77716    -1.89835    -2.30525     1.17144    12.53444     0.75889
  largest force 55.9 meV/Å
point 8
DAV:  19    -0.407600616360E+03   -0.74050E-06   -0.49831E-06 21912   0.108E-02
   1 F= -.40760062E+03 E0= -.40760062E+03  d E =0.000000E+00
  in kB      -0.59891    -1.90717    -2.34475     1.38889    11.65110     0.81910
  largest force 64.5 meV/Å
point 9
DAV:  22    -0.407652253485E+03    0.12597E-05   -0.66856E-06 24336   0.128E-02
   1 F= -.40765225E+03 E0= -.40765225E+03  d E =0.000000E+00
  in kB      -0.19852    -1.93466    -2.29568     1.59101    10.65943     0.86204
  largest force 77.3 meV/Å
point 10
DAV:  20    -0.407707801420E+03   -0.11443E-05   -0.80277E-07 13596   0.103E-02
   1 F= -.40770780E+03 E0= -.40770780E+03  d E =0.000000E+00
  in kB       0.03254    -1.91814    -2.22774     1.63158     9.79087     0.89357
  largest force 91.8 meV/Å
point 11
DAV:  16    -0.407775094528E+03   -0.10941E-05   -0.20097E-06 16368   0.958E-03
   1 F= -.40777509E+03 E0= -.40777509E+03  d E =0.000000E+00
  in kB       0.21479    -2.04755    -1.97474     1.62336     8.91200     0.87637
  largest force 106.2 meV/Å
point 12
DAV:  17    -0.407841613346E+03   -0.95922E-06   -0.49105E-06 20796   0.109E-02
   1 F= -.40784161E+03 E0= -.40784161E+03  d E =0.000000E+00
  in kB      -0.11621    -2.08675    -1.99372     1.52390     8.21139     0.83011
  largest force 117.3 meV/Å
point 13
DAV:  17    -0.407917033319E+03   -0.12618E-05   -0.13565E-05 27648   0.144E-02
   1 F= -.40791703E+03 E0= -.40791703E+03  d E =0.000000E+00
  in kB      -0.30008    -2.22329    -2.24621     1.49013     7.51511     0.76866
  largest force 125.2 meV/Å
point 14
DAV:  13    -0.407997990375E+03   -0.42704E-07   -0.80213E-06 25308   0.254E-02
   1 F= -.40799799E+03 E0= -.40799799E+03  d E =0.000000E+00
  in kB      -0.46675    -2.15969    -2.00977     1.33092     6.87899     0.68103
  largest force 130.9 meV/Å
point 15
DAV:  18    -0.408078028590E+03   -0.47337E-06   -0.48569E-06 18840   0.130E-02
   1 F= -.40807803E+03 E0= -.40807803E+03  d E =0.000000E+00
  in kB      -1.23087    -2.17665    -2.02301     1.51242     6.29815     0.58285
  largest force 112.6 meV/Å
point 16
DAV:  18    -0.408142991107E+03   -0.41076E-06   -0.46801E-06 18108   0.122E-02
   1 F= -.40814299E+03 E0= -.40814299E+03  d E =0.000000E+00
  in kB      -1.13154    -1.94639    -1.74985     1.41357     5.71312     0.42255
  largest force 84.8 meV/Å
point 17
DAV:  19    -0.408204541073E+03   -0.13362E-05   -0.12032E-05 26580   0.142E-02
   1 F= -.40820454E+03 E0= -.40820454E+03  d E =0.000000E+00
  in kB      -1.49254    -1.53126    -1.81456     0.99629     5.23550     0.33962
  largest force 46.8 meV/Å
point 18
DAV:  28    -0.408236114288E+03    0.35872E-06   -0.76541E-08 11052   0.394E-03
   1 F= -.40823611E+03 E0= -.40823611E+03  d E =0.000000E+00
  in kB       0.07234    -1.92094    -1.46876     0.33811     4.54018     0.07050
  largest force 72.3 meV/Å
```

The last point's cell, positions and forces are:

```
  volume of cell :      711.59
      direct lattice vectors                 reciprocal lattice vectors
    -0.858997482 -3.439589242 -0.002464820     0.000551645 -0.290819734 -0.070363507
    -7.329794566 -0.002787383 -0.045944505    -0.136504529  0.034083322  0.009906627
    -0.343569521  6.830872059-28.235402103     0.000222071 -0.000030073 -0.035426509

 POSITION                                       TOTAL-FORCE (eV/Angst)
 -----------------------------------------------------------------------------------
     -0.87422      1.00634    -10.77594         0.024081     -0.013634      0.012505
     -1.62886      1.11619     -8.29151         0.002127      0.015716     -0.036782
     -3.42259      2.10125    -14.78057        -0.005607     -0.001535     -0.008409
     -2.25645      1.42270    -11.52482         0.013269      0.013125     -0.007160
     -7.67319      0.83006     -9.27608        -0.002059     -0.044592     -0.008951
     -2.13700      1.19594     -6.72012        -0.021867      0.027551      0.027353
     -6.26769      3.31937    -26.27141        -0.008194     -0.013021     -0.019759
     -4.12167      2.62952    -23.27552         0.003492     -0.038755     -0.005419
     -1.76892     -2.66975     -3.06963         0.006519      0.017398     -0.011773
     -7.01097     -1.37767     -0.68382        -0.004824     -0.001021     -0.003026
     -6.40026      2.96565    -19.89792        -0.005720      0.026212      0.005175
     -5.26060      0.80271    -17.39357        -0.017000      0.017147     -0.005994
     -5.25598      0.74493    -14.38342        -0.031508     -0.003070     -0.001753
     -1.55952      1.44165    -13.70854         0.030556     -0.029083      0.011702
     -3.96569      0.01599    -10.92423         0.008873     -0.046636     -0.012741
     -6.75719     -1.22936     -8.91686        -0.005861      0.068320      0.023015
     -3.96751     -0.17014     -6.46473        -0.010615     -0.000813     -0.002578
     -0.32728      0.65392     -5.50883         0.022667     -0.002101      0.025740
     -2.93733     -0.55908     -3.11062        -0.023352      0.020271     -0.004717
     -6.68931     -1.45039     -3.00952         0.003744      0.010010      0.008005
     -1.76902     -2.68033     -0.37869        -0.009214     -0.008901     -0.012095
     -4.72910     -0.12454     -0.27654         0.007132     -0.004010      0.008501
     -7.18292      5.37714    -25.72376        -0.012284     -0.022897      0.001834
     -4.21049      2.79667    -25.56818         0.029229     -0.038530      0.015241
     -6.15171      2.94849    -22.40176        -0.008960      0.010644     -0.004366
     -2.34655      4.01435    -22.75020         0.028208      0.002443      0.020923
     -1.11178      1.66376    -19.89354        -0.019009      0.003540     -0.014170
     -4.04631      4.18108    -19.71707         0.006986      0.020216      0.000698
     -6.49950      2.94570    -17.19557        -0.004196      0.000650     -0.003451
     -2.94208      2.04737    -16.98060         0.003387      0.015358      0.002455
 -----------------------------------------------------------------------------------
    total drift:                               -0.003345      0.000991     -0.010644
```

The table follows the longest of each kind of bond that the unstrained crystal has, which are the contacts within 1.2 times an atom's nearest distance and under 1 Å longer than the sum of the covalent radii, or else under 1.1 times that sum, counting only a cation's distances to anions. Together, the steps are:

| strain (%) | stress (GPa) | energy (meV/atom) | volume (Å³/atom) | space group | longest Si–O (Å) | longest Si–Se (Å) | longest Ti–Se (Å) |
| --- | --- | --- | --- | --- | --- | --- | --- |
| 0.00 | 0.000 | 0.00 | 23.809 | Cm | 1.655 | 2.326 | 2.997 |
| 4.00 | 0.406 | 1.20 | 23.799 | P1 | 1.655 | 2.335 | 3.001 |
| 7.99 | 0.807 | 4.79 | 23.812 | P1 | 1.655 | 2.344 | 3.007 |
| 11.97 | 1.190 | 10.76 | 23.862 | P1 | 1.656 | 2.351 | 3.013 |
| 15.95 | 1.466 | 18.73 | 24.008 | P1 | 1.658 | 2.355 | 3.010 |
| 19.54 | 0.454 | 1.95 | 23.720 | P1 | 1.653 | 2.334 | 3.011 |

At step 5 the atoms were still moving when the relaxation stopped, with a force of 72 meV/Å, so that row is no relaxed state. In the relaxed steps the other five stresses stay within 0.017 GPa of the unstrained cell's. The first step's rise in stress over its strain is 10.2 GPa, where the elastic tensor, calculated separately, gives 10.0 for a very small one. The work of a step is the mean of stress times volume at its two ends, times its logarithmic strain, summed over the components. Up to step 4 that comes to 18.7 meV per atom, against a rise in energy of 18.7.

The stress was at its highest in the last relaxed step, and the next step did not settle, so that stress, 1.47 GPa at a strain of 16.0%, is only a lower bound on this path's strength.

### All the loads

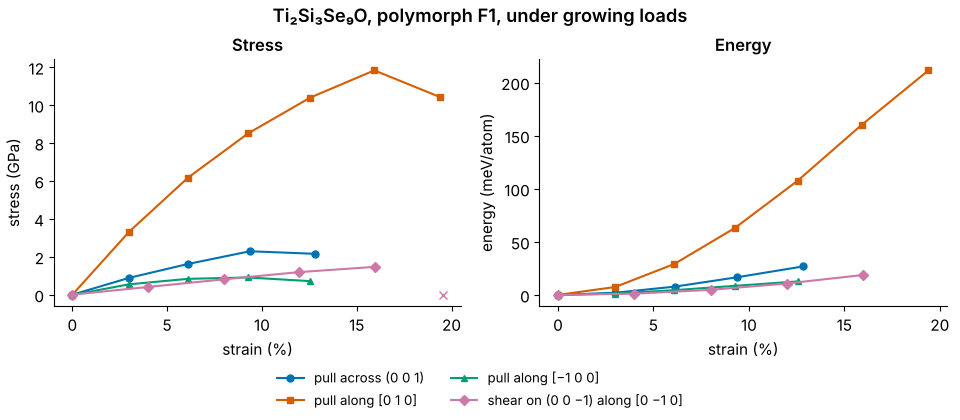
The stress (left) and the energy (right) of polymorph F1 along each load, with the other strains and the atoms relaxed at every step. A curve's peak, which lies near its highest point, is its ideal strength. A curve that ends without a peak gives only a lower bound on its strength. A cross at zero stress marks the strain of a further step, which isn't drawn since its atoms didn't settle.

In the pull along [0 1 0], step 6 stopped short of the limits, with a force of 27 meV/Å. In the shear on (0 0 −1) along [0 −1 0], the atoms were still moving when the last step stopped, with a force of 72 meV/Å. These strengths are for a perfect crystal at 0 K, with its symmetry kept, and along these loads alone. The weakest direction may be another, and vibrations and flaws would lower them all. Their ranges come from the steps' size alone, and leave out the k-mesh and the functional's error.

## Vibrations at the zone centre, in DFT: polymorph F1 of Ti2Si3Se9O

The state of this polymorph that was run is F1-1.

### The relaxed cell

Frequencies are curvatures of the energy at its minimum, and a low one moves a lot with a small error in the structure. So the cell and the atoms were relaxed again with the settings that give the forces: r²SCAN+rVV10 in our DFT code, with projector-augmented waves up to 500 eV and a mesh of 10×5×2 k-points through Γ. All the runs here are without spin polarisation or spin–orbit coupling. Our DFT code's steps follow, between which the energy can also shift slightly as the basis follows the cell. The aim was forces under 0.004 eV/Å and stresses under 0.01 GPa.

| Step | Energy above the lowest (meV/atom) | Largest force component (eV/Å) | Pressure (GPa) |
| --- | --- | --- | --- |
| 1 | 0.366 | 0.0649 | -0.191 |
| 2 | 0.076 | 0.0363 | -0.120 |
| 3 | 0.004 | 0.0123 | 0.004 |
| 4 | 0.004 | 0.0162 | 0.001 |
| 5 | 0.000 | 0.0042 | -0.002 |
| 6 | 0.000 | 0.0016 | -0.001 |

The volume went from 23.927 to 23.774 Å³ per atom. The total energy at rest is -3786.3422 eV per atom, which compares only with runs of the same build and settings. The space group is Cm and the point group m. The gap on this mesh is 0.02 eV. The primitive cell that it returned, averaged over that symmetry, has these vectors, as rows in Å. They fix the Cartesian axes x, y and z of every tensor below:

```
  0.0000   -3.5445    0.0000
 -7.1038    1.7722   -0.0088
 -1.7538    1.7722  -28.3280
```

The conventional cell, to whose axes a, b and c the modes' labels refer, is:

```
14.2076   0.0000   0.0176
 0.0000   3.5445   0.0000
-5.3500   0.0000  28.3192
```

| Atom | Fractional coordinates in the primitive cell |
| --- | --- |
| O1 | 0.21304 0.04558 0.38050 |
| O2 | 0.23543 0.17787 0.29299 |
| Si1 | 0.45686 0.38996 0.52377 |
| Si2 | 0.32400 0.24034 0.40765 |
| Si3 | 0.15447 0.98319 0.32574 |
| Si4 | 0.25245 0.26714 0.23776 |
| Si5 | 0.81705 0.70491 0.92919 |
| Si6 | 0.62096 0.41885 0.82308 |
| Ti1 | 0.11679 0.12588 0.10770 |
| Ti2 | 0.46397 0.90611 0.02182 |
| Ti3 | 0.74132 0.77830 0.70434 |
| Ti4 | 0.09441 0.57304 0.61578 |
| Se1 | 0.05422 0.59828 0.51015 |
| Se2 | 0.30433 0.12390 0.48477 |
| Se3 | 0.90916 0.43158 0.38673 |
| Se4 | 0.55221 0.79184 0.31257 |
| Se5 | 0.85101 0.47286 0.22917 |
| Se6 | 0.10433 0.01486 0.19381 |
| Se7 | 0.73359 0.35735 0.10983 |
| Se8 | 0.47171 0.83947 0.10394 |
| Se9 | 0.08130 0.14962 0.01297 |
| Se10 | 0.82400 0.63960 0.00840 |
| Se11 | 0.40774 0.90550 0.90997 |
| Se12 | 0.65841 0.41259 0.90424 |
| Se13 | 0.75479 0.71676 0.79282 |
| Se14 | 0.01664 0.22902 0.80427 |
| Se15 | 0.35934 0.01263 0.70605 |
| Se16 | 0.09919 0.50055 0.69783 |
| Se17 | 0.71339 0.81757 0.60920 |
| Se18 | 0.45177 0.30217 0.60137 |

On the 10×5×2 k-mesh, r²SCAN+rVV10 gives this structure a gap of only 0.022 eV, and the bands may come closer or overlap between the mesh's points. The levels are filled with a Gaussian smearing of 0.05 eV, which can leave those at the gap's edges partly filled, so the frequencies can depend on that width. The response to an electric field wasn't calculated, as that is done here only for gaps above 0.3 eV.

### Displaced cells and force constants

Each atom that symmetry doesn't relate to an earlier one was moved by 0.015 Å, in as many directions as its site's symmetry needs, and in both senses unless symmetry turns one into the other. That takes 120 cells, where there would be 180 without symmetry. Our DFT code returned these energies in eV (at zero smearing) and forces along x, y and z in eV/Å, with the shifts in Å:

```
at rest; energy -113590.266278
O1 -0.00053 0.00000 0.00011
O2 -0.00123 0.00000 -0.00124
Si1 -0.00008 0.00000 0.00116
Si2 0.00025 0.00000 0.00006
Si3 0.00114 0.00000 -0.00070
Si4 -0.00023 0.00000 0.00162
Si5 -0.00142 0.00001 0.00121
Si6 0.00035 0.00000 -0.00043
Ti1 -0.00075 0.00000 -0.00045
Ti2 0.00009 -0.00002 0.00081
Ti3 0.00018 -0.00001 -0.00056
Ti4 -0.00076 -0.00001 0.00003
Se1 -0.00007 0.00000 -0.00071
Se2 -0.00056 0.00000 0.00038
Se3 0.00098 0.00000 0.00052
Se4 0.00002 0.00000 0.00062
Se5 0.00005 0.00000 -0.00012
Se6 0.00015 0.00000 -0.00010
Se7 0.00025 0.00000 -0.00038
Se8 -0.00018 0.00000 0.00023
Se9 0.00036 0.00000 -0.00039
Se10 0.00024 0.00001 -0.00065
Se11 0.00046 -0.00001 -0.00072
Se12 0.00085 0.00000 0.00010
Se13 -0.00021 0.00000 0.00063
Se14 -0.00002 0.00000 0.00003
Se15 -0.00019 0.00001 0.00021
Se16 -0.00027 0.00000 -0.00036
Se17 0.00063 0.00000 -0.00021
Se18 0.00052 0.00001 -0.00069

O1 moved by -0.01455 0.00363 -0.00002; energy -113590.263286
O1 0.41881 -0.01095 0.27969
O2 0.00749 -0.00128 0.00767
Si1 0.00632 -0.00033 0.00689
Si2 -0.32040 0.00297 -0.14942
Si3 -0.07508 0.00520 -0.09049
Si4 0.00425 -0.00032 0.00485
Si5 -0.00100 0.00001 0.00184
Si6 0.00002 -0.00001 0.00041
Ti1 -0.00023 0.00001 -0.00122
Ti2 0.00033 -0.00002 0.00110
Ti3 -0.00031 -0.00001 -0.00011
Ti4 -0.00140 -0.00002 0.00171
Se1 -0.00066 -0.00006 -0.00333
Se2 -0.00706 -0.00045 -0.01024
Se3 -0.01779 0.00269 -0.01560
Se4 -0.01081 0.00233 -0.02434
Se5 -0.00165 0.00009 -0.00037
Se6 -0.00290 0.00005 -0.00105
Se7 0.00053 0.00001 -0.00006
Se8 -0.00051 0.00001 0.00018
Se9 0.00039 0.00000 -0.00064
Se10 0.00000 0.00001 -0.00092
Se11 0.00034 0.00000 -0.00100
Se12 0.00059 0.00000 -0.00043
Se13 0.00004 0.00000 -0.00005
Se14 0.00004 0.00000 -0.00030
Se15 0.00048 0.00001 0.00002
Se16 -0.00023 0.00000 -0.00103
Se17 0.00222 0.00000 -0.00055
Se18 -0.00180 0.00008 -0.00321

O1 moved by 0.01455 -0.00363 0.00002; energy -113590.263296
O1 -0.39630 0.01176 -0.26567
O2 -0.00971 0.00125 -0.01080
Si1 -0.00640 0.00032 -0.00447
Si2 0.29818 -0.00431 0.13400
Si3 0.07690 -0.00471 0.09149
Si4 -0.00471 0.00032 -0.00138
Si5 -0.00183 0.00001 0.00060
Si6 0.00067 0.00000 -0.00123
Ti1 -0.00127 -0.00001 0.00032
Ti2 -0.00015 -0.00001 0.00055
Ti3 0.00067 -0.00001 -0.00099
Ti4 -0.00014 0.00000 -0.00162
Se1 0.00051 0.00006 0.00189
Se2 0.00594 0.00043 0.01076
Se3 0.01904 -0.00251 0.01648
Se4 0.01097 -0.00242 0.02581
Se5 0.00172 -0.00009 0.00007
Se6 0.00316 -0.00005 0.00077
Se7 -0.00003 0.00000 -0.00071
Se8 0.00014 0.00000 0.00026
Se9 0.00033 0.00000 -0.00015
Se10 0.00048 0.00001 -0.00039
Se11 0.00057 -0.00001 -0.00045
Se12 0.00109 0.00000 0.00062
Se13 -0.00044 0.00000 0.00129
Se14 -0.00008 0.00000 0.00034
Se15 -0.00085 0.00001 0.00040
Se16 -0.00031 0.00000 0.00030
Se17 -0.00094 -0.00001 0.00012
Se18 0.00282 -0.00005 0.00178

O1 moved by -0.00093 0.00093 -0.01494; energy -113590.262464
O1 0.30339 -0.00299 0.49901
O2 0.01773 -0.00031 -0.05950
Si1 0.01594 -0.00008 0.01015
Si2 -0.17449 0.00084 -0.12399
Si3 -0.10038 0.00144 -0.29160
Si4 0.00177 -0.00008 0.02373
Si5 -0.00057 0.00001 0.00250
Si6 -0.00037 0.00000 0.00128
Ti1 -0.00031 0.00000 -0.00214
Ti2 0.00049 -0.00002 0.00160
Ti3 -0.00090 -0.00001 0.00023
Ti4 -0.00093 -0.00002 0.00240
Se1 -0.00336 -0.00001 -0.00366
Se2 -0.02851 -0.00012 -0.02263
Se3 -0.00609 0.00067 0.00234
Se4 -0.01596 0.00060 -0.01646
Se5 -0.00181 0.00002 -0.00359
Se6 -0.00598 0.00001 -0.00445
Se7 0.00072 0.00001 0.00030
Se8 -0.00087 0.00001 -0.00024
Se9 0.00052 0.00000 -0.00080
Se10 -0.00023 0.00001 -0.00121
Se11 0.00022 0.00000 -0.00131
Se12 0.00033 0.00000 -0.00099
Se13 0.00030 0.00000 -0.00075
Se14 0.00010 0.00000 -0.00059
Se15 0.00119 0.00001 -0.00021
Se16 -0.00058 0.00000 -0.00142
Se17 0.00379 0.00000 -0.00085
Se18 -0.00512 0.00003 -0.00712

O1 moved by 0.00093 -0.00093 0.01494; energy -113590.262145
O1 -0.30710 0.00285 -0.52764
O2 -0.02059 0.00034 0.05862
Si1 -0.01609 0.00008 -0.00798
Si2 0.16554 -0.00105 0.12156
Si3 0.11482 -0.00110 0.32013
Si4 -0.00225 0.00008 -0.02066
Si5 -0.00224 0.00001 -0.00004
Si6 0.00105 0.00000 -0.00207
Ti1 -0.00119 0.00000 0.00132
Ti2 -0.00030 -0.00002 0.00007
Ti3 0.00128 -0.00001 -0.00131
Ti4 -0.00057 -0.00001 -0.00234
Se1 0.00318 0.00002 0.00228
Se2 0.02708 0.00011 0.02276
Se3 0.00829 -0.00066 -0.00076
Se4 0.01649 -0.00062 0.01787
Se5 0.00186 -0.00002 0.00340
Se6 0.00635 -0.00001 0.00421
Se7 -0.00022 0.00000 -0.00108
Se8 0.00051 0.00000 0.00067
Se9 0.00019 0.00000 0.00001
Se10 0.00070 0.00001 -0.00011
Se11 0.00069 -0.00001 -0.00015
Se12 0.00134 0.00000 0.00116
Se13 -0.00069 0.00000 0.00197
Se14 -0.00014 0.00000 0.00062
Se15 -0.00159 0.00001 0.00064
Se16 0.00003 0.00000 0.00071
Se17 -0.00257 0.00000 0.00043
Se18 0.00617 0.00000 0.00570

O2 moved by -0.01455 0.00363 -0.00002; energy -113590.263564
O1 0.00797 -0.00124 0.01803
O2 0.36448 -0.01169 -0.29592
Si1 -0.00338 0.00001 -0.00318
Si2 -0.01062 -0.00010 -0.00618
Si3 -0.27367 0.00472 0.16175
Si4 -0.06645 0.00404 0.08796
Si5 -0.00175 0.00000 0.00065
Si6 0.00065 0.00000 -0.00115
Ti1 -0.00085 -0.00029 0.00253
Ti2 -0.00016 0.00003 -0.00006
Ti3 0.00055 -0.00001 -0.00096
Ti4 -0.00037 -0.00001 -0.00141
Se1 0.00062 0.00000 0.00056
Se2 0.00131 0.00005 0.00462
Se3 0.00397 0.00053 -0.00103
Se4 -0.01830 0.00226 0.01619
Se5 -0.01031 0.00239 0.02805
Se6 0.00430 -0.00073 -0.01184
Se7 0.00038 0.00015 -0.00177
Se8 0.00000 -0.00012 0.00067
Se9 -0.00009 0.00000 -0.00056
Se10 0.00044 0.00001 -0.00040
Se11 0.00054 -0.00001 -0.00044
Se12 0.00105 0.00000 0.00058
Se13 -0.00042 0.00000 0.00121
Se14 -0.00007 0.00000 0.00030
Se15 -0.00068 0.00001 0.00038
Se16 -0.00028 0.00000 0.00010
Se17 -0.00052 0.00000 0.00013
Se18 0.00165 0.00001 0.00118

O2 moved by 0.01455 -0.00363 0.00002; energy -113590.263500
O1 -0.00922 0.00129 -0.01808
O2 -0.38559 0.01084 0.30838
Si1 0.00328 0.00000 0.00559
Si2 0.01116 0.00010 0.00640
Si3 0.29380 -0.00342 -0.17966
Si4 0.06655 -0.00450 -0.08263
Si5 -0.00109 0.00001 0.00178
Si6 0.00005 0.00000 0.00031
Ti1 -0.00067 0.00029 -0.00337
Ti2 0.00032 -0.00007 0.00171
Ti3 -0.00020 -0.00001 -0.00015
Ti4 -0.00117 -0.00001 0.00150
Se1 -0.00077 0.00000 -0.00200
Se2 -0.00244 -0.00005 -0.00396
Se3 -0.00207 -0.00052 0.00207
Se4 0.01902 -0.00244 -0.01521
Se5 0.01023 -0.00229 -0.02802
Se6 -0.00401 0.00075 0.01131
Se7 0.00010 -0.00014 0.00097
Se8 -0.00038 0.00013 -0.00027
Se9 0.00081 0.00000 -0.00022
Se10 0.00004 0.00001 -0.00091
Se11 0.00036 0.00000 -0.00101
Se12 0.00063 0.00000 -0.00038
Se13 0.00002 0.00000 0.00003
Se14 0.00003 0.00000 -0.00025
Se15 0.00031 0.00001 0.00004
Se16 -0.00027 0.00000 -0.00082
Se17 0.00180 0.00000 -0.00056
Se18 -0.00063 0.00002 -0.00260

O2 moved by -0.00093 0.00093 -0.01494; energy -113590.262720
O1 0.00993 -0.00034 -0.05910
O2 -0.28745 -0.00294 0.50365
Si1 0.00770 0.00000 0.01341
Si2 0.01776 -0.00003 0.02826
Si3 0.15174 0.00095 -0.14296
Si4 0.09155 0.00125 -0.27509
Si5 -0.00055 0.00001 0.00253
Si6 -0.00036 0.00000 0.00127
Ti1 -0.00304 -0.00008 -0.00090
Ti2 0.00004 0.00000 0.00245
Ti3 -0.00090 -0.00001 0.00039
Ti4 -0.00230 -0.00001 0.00429
Se1 -0.00175 0.00000 -0.00530
Se2 -0.00440 0.00001 -0.00987
Se3 -0.00184 0.00014 -0.00716
Se4 0.01244 0.00061 0.00178
Se5 0.01180 0.00060 -0.01553
Se6 -0.00403 -0.00018 -0.02578
Se7 0.00062 0.00004 0.00017
Se8 -0.00120 -0.00003 -0.00209
Se9 0.00078 0.00000 -0.00066
Se10 -0.00016 0.00001 -0.00129
Se11 0.00019 -0.00001 -0.00141
Se12 0.00033 0.00000 -0.00100
Se13 0.00030 0.00000 -0.00077
Se14 0.00011 0.00000 -0.00063
Se15 0.00120 0.00001 -0.00021
Se16 -0.00013 0.00000 -0.00167
Se17 0.00395 0.00000 -0.00111
Se18 -0.00234 0.00001 -0.00566

O2 moved by 0.00093 -0.00093 0.01494; energy -113590.262398
O1 -0.01028 0.00031 0.05790
O2 0.28667 0.00285 -0.52796
Si1 -0.00794 0.00000 -0.01124
Si2 -0.01711 0.00002 -0.02832
Si3 -0.14042 -0.00116 0.13794
Si4 -0.10332 -0.00093 0.30387
Si5 -0.00227 0.00001 -0.00007
Si6 0.00104 0.00000 -0.00207
Ti1 0.00155 0.00007 0.00008
Ti2 0.00015 -0.00003 -0.00079
Ti3 0.00128 -0.00001 -0.00148
Ti4 0.00079 -0.00001 -0.00424
Se1 0.00162 0.00000 0.00395
Se2 0.00331 -0.00001 0.01076
Se3 0.00377 -0.00013 0.00818
Se4 -0.01262 -0.00060 -0.00004
Se5 -0.01204 -0.00061 0.01535
Se6 0.00467 0.00020 0.02632
Se7 -0.00012 -0.00003 -0.00093
Se8 0.00085 0.00004 0.00252
Se9 -0.00007 0.00000 -0.00013
Se10 0.00063 0.00001 -0.00003
Se11 0.00071 0.00000 -0.00004
Se12 0.00134 0.00000 0.00117
Se13 -0.00070 0.00000 0.00200
Se14 -0.00015 0.00000 0.00067
Se15 -0.00160 0.00001 0.00064
Se16 -0.00042 0.00000 0.00095
Se17 -0.00273 0.00000 0.00070
Se18 0.00342 0.00001 0.00432

Si1 moved by -0.01455 0.00363 -0.00002; energy -113590.263972
O1 0.00580 -0.00032 0.01532
O2 -0.00457 0.00001 0.00659
Si1 0.30463 -0.03326 -0.00051
Si2 0.01153 0.00100 -0.02825
Si3 0.00148 -0.00006 -0.00911
Si4 -0.00202 0.00000 -0.00553
Si5 -0.00188 0.00001 0.00049
Si6 0.00075 -0.00002 -0.00126
Ti1 -0.00091 0.00000 -0.00002
Ti2 -0.00018 -0.00002 0.00033
Ti3 0.00288 -0.00016 -0.00158
Ti4 0.00755 -0.00033 -0.02326
Se1 -0.14794 0.02809 0.04147
Se2 -0.13919 0.00215 -0.04658
Se3 -0.00451 -0.00016 0.00590
Se4 -0.00032 0.00000 0.00143
Se5 0.00087 0.00000 0.00122
Se6 0.00218 0.00000 0.00139
Se7 0.00008 0.00000 -0.00062
Se8 0.00007 0.00000 0.00044
Se9 0.00035 0.00000 -0.00017
Se10 0.00049 0.00001 -0.00032
Se11 0.00059 -0.00001 -0.00039
Se12 0.00109 0.00000 0.00070
Se13 -0.00072 0.00003 0.00149
Se14 -0.00024 0.00000 0.00056
Se15 -0.00242 0.00000 0.00174
Se16 -0.00342 0.00022 0.00050
Se17 -0.00337 0.00018 0.00193
Se18 -0.02867 0.00262 0.03610

Si1 moved by 0.01455 -0.00363 0.00002; energy -113590.264014
O1 -0.00690 0.00033 -0.01512
O2 0.00212 0.00000 -0.00909
Si1 -0.30778 0.02984 -0.00359
Si2 -0.01099 -0.00102 0.02849
Si3 0.00078 0.00006 0.00772
Si4 0.00158 0.00000 0.00880
Si5 -0.00096 0.00001 0.00194
Si6 -0.00005 0.00001 0.00042
Ti1 -0.00059 0.00000 -0.00087
Ti2 0.00035 -0.00002 0.00130
Ti3 -0.00247 0.00014 0.00044
Ti4 -0.00886 0.00033 0.02349
Se1 0.14427 -0.02511 -0.04136
Se2 0.14487 -0.00173 0.05186
Se3 0.00647 0.00015 -0.00500
Se4 0.00039 0.00000 -0.00019
Se5 -0.00079 0.00000 -0.00147
Se6 -0.00189 0.00000 -0.00162
Se7 0.00042 0.00001 -0.00015
Se8 -0.00043 0.00000 0.00001
Se9 0.00037 0.00000 -0.00061
Se10 -0.00001 0.00001 -0.00098
Se11 0.00032 -0.00001 -0.00105
Se12 0.00060 0.00000 -0.00050
Se13 0.00030 -0.00003 -0.00024
Se14 0.00020 0.00000 -0.00052
Se15 0.00200 0.00001 -0.00128
Se16 0.00285 -0.00022 -0.00127
Se17 0.00456 -0.00020 -0.00231
Se18 0.02927 -0.00254 -0.03726

Si1 moved by -0.00093 0.00093 -0.01494; energy -113590.264218
O1 0.00573 -0.00008 0.00989
O2 -0.00599 0.00000 0.01192
Si1 0.01718 -0.00800 0.26624
Si2 -0.01037 0.00026 -0.02603
Si3 0.00210 -0.00002 -0.01386
Si4 -0.00363 0.00000 -0.01140
Si5 -0.00139 0.00001 0.00124
Si6 0.00043 -0.00001 -0.00055
Ti1 -0.00125 0.00000 0.00167
Ti2 0.00017 -0.00002 0.00108
Ti3 0.00115 -0.00005 0.00168
Ti4 -0.02603 -0.00009 0.00572
Se1 0.02529 0.00674 -0.03569
Se2 -0.06236 0.00052 -0.04662
Se3 0.00066 -0.00004 0.00294
Se4 -0.00083 0.00000 0.00175
Se5 0.00155 0.00000 0.00230
Se6 0.00406 0.00000 0.00164
Se7 0.00005 0.00000 -0.00089
Se8 0.00018 0.00000 0.00008
Se9 0.00015 0.00000 -0.00037
Se10 0.00028 0.00001 -0.00073
Se11 0.00045 -0.00001 -0.00071
Se12 0.00088 0.00000 0.00009
Se13 0.00003 0.00001 0.00041
Se14 0.00004 0.00000 -0.00015
Se15 -0.00032 0.00001 -0.00097
Se16 0.00178 0.00006 -0.00192
Se17 0.00268 0.00005 -0.00686
Se18 0.04733 0.00063 -0.16191

Si1 moved by 0.00093 -0.00093 0.01494; energy -113590.264430
O1 -0.00672 0.00008 -0.00945
O2 0.00348 0.00000 -0.01429
Si1 -0.02414 0.00823 -0.25364
Si2 0.01115 -0.00026 0.02610
Si3 0.00018 0.00001 0.01233
Si4 0.00316 0.00000 0.01454
Si5 -0.00143 0.00001 0.00122
Si6 0.00025 0.00000 -0.00025
Ti1 -0.00026 0.00000 -0.00252
Ti2 0.00002 -0.00002 0.00058
Ti3 -0.00074 0.00003 -0.00280
Ti4 0.02435 0.00008 -0.00550
Se1 -0.02440 -0.00694 0.03327
Se2 0.06407 -0.00048 0.04809
Se3 0.00120 0.00004 -0.00182
Se4 0.00089 0.00000 -0.00050
Se5 -0.00146 0.00000 -0.00253
Se6 -0.00372 0.00000 -0.00187
Se7 0.00045 0.00000 0.00011
Se8 -0.00055 0.00000 0.00035
Se9 0.00057 0.00000 -0.00042
Se10 0.00020 0.00001 -0.00059
Se11 0.00045 -0.00001 -0.00074
Se12 0.00079 0.00000 0.00009
Se13 -0.00044 0.00000 0.00081
Se14 -0.00008 0.00000 0.00018
Se15 -0.00006 0.00001 0.00140
Se16 -0.00236 -0.00006 0.00113
Se17 -0.00143 -0.00005 0.00647
Se18 -0.04341 -0.00069 0.15024

Si2 moved by -0.01455 0.00363 -0.00002; energy -113590.262441
O1 -0.29820 0.00425 -0.13886
O2 -0.01213 -0.00010 0.01640
Si1 0.01119 0.00100 -0.01003
Si2 0.51181 -0.04009 0.06976
Si3 -0.02040 0.00026 -0.05528
Si4 0.00131 -0.00001 -0.00117
Si5 -0.00156 0.00001 0.00101
Si6 0.00041 0.00000 -0.00067
Ti1 -0.00086 0.00000 -0.00046
Ti2 0.00004 -0.00002 0.00070
Ti3 0.00033 0.00000 -0.00102
Ti4 0.00206 0.00001 -0.00302
Se1 -0.00395 -0.00017 0.00178
Se2 -0.04406 0.00202 0.04951
Se3 -0.14977 0.03307 0.06357
Se4 0.00603 0.00012 0.00939
Se5 -0.00042 0.00002 -0.00025
Se6 0.00107 0.00000 0.00090
Se7 0.00013 0.00000 -0.00041
Se8 -0.00007 0.00000 0.00033
Se9 0.00035 0.00000 -0.00030
Se10 0.00032 0.00001 -0.00056
Se11 0.00049 -0.00001 -0.00063
Se12 0.00093 0.00000 0.00027
Se13 -0.00030 0.00000 0.00085
Se14 -0.00005 0.00000 0.00020
Se15 -0.00042 0.00001 0.00026
Se16 -0.00104 0.00001 0.00022
Se17 -0.00033 -0.00004 0.00035
Se18 -0.00292 -0.00035 -0.00285

Si2 moved by 0.01455 -0.00363 0.00002; energy -113590.262380
O1 0.32037 -0.00302 0.15471
O2 0.00971 0.00010 -0.01899
Si1 -0.01128 -0.00103 0.01238
Si2 -0.53235 0.03539 -0.08794
Si3 0.02294 -0.00020 0.05448
Si4 -0.00178 0.00001 0.00440
Si5 -0.00129 0.00001 0.00141
Si6 0.00029 -0.00001 -0.00018
Ti1 -0.00064 0.00000 -0.00043
Ti2 0.00013 -0.00002 0.00093
Ti3 0.00003 -0.00002 -0.00010
Ti4 -0.00359 -0.00004 0.00307
Se1 0.00379 0.00017 -0.00316
Se2 0.04269 -0.00186 -0.04896
Se3 0.14938 -0.02983 -0.06017
Se4 -0.00591 -0.00009 -0.00821
Se5 0.00052 -0.00002 0.00001
Se6 -0.00077 0.00000 -0.00112
Se7 0.00037 0.00001 -0.00036
Se8 -0.00030 0.00000 0.00012
Se9 0.00037 0.00000 -0.00047
Se10 0.00017 0.00001 -0.00074
Se11 0.00042 0.00000 -0.00081
Se12 0.00077 0.00000 -0.00006
Se13 -0.00011 0.00000 0.00041
Se14 0.00001 0.00000 -0.00014
Se15 0.00004 0.00001 0.00017
Se16 0.00049 0.00000 -0.00094
Se17 0.00158 0.00004 -0.00076
Se18 0.00395 0.00038 0.00146

Si2 moved by -0.00093 0.00093 -0.01494; energy -113590.263567
O1 -0.16071 0.00103 -0.12195
O2 -0.00851 -0.00002 0.02854
Si1 -0.02848 0.00026 -0.02397
Si2 0.10701 -0.00962 0.34527
Si3 -0.03078 0.00007 -0.05731
Si4 -0.00322 0.00000 -0.02291
Si5 -0.00222 0.00001 -0.00001
Si6 0.00109 0.00000 -0.00202
Ti1 -0.00126 0.00000 0.00152
Ti2 -0.00029 -0.00002 0.00013
Ti3 0.00147 -0.00001 -0.00156
Ti4 0.00023 -0.00001 -0.00160
Se1 0.00817 -0.00004 0.00310
Se2 0.05885 0.00046 -0.11580
Se3 0.04359 0.00793 -0.05517
Se4 0.00447 0.00003 0.00590
Se5 0.00174 0.00001 0.00373
Se6 0.00618 0.00000 0.00425
Se7 -0.00019 0.00000 -0.00109
Se8 0.00049 0.00000 0.00058
Se9 0.00020 0.00000 0.00000
Se10 0.00069 0.00001 -0.00013
Se11 0.00068 -0.00001 -0.00017
Se12 0.00132 0.00000 0.00115
Se13 -0.00077 0.00000 0.00197
Se14 -0.00013 0.00000 0.00056
Se15 -0.00165 0.00001 0.00067
Se16 0.00004 0.00000 0.00033
Se17 -0.00315 -0.00001 0.00109
Se18 0.00514 -0.00008 0.00489

Si2 moved by 0.00093 -0.00093 0.01494; energy -113590.263781
O1 0.16892 -0.00085 0.12424
O2 0.00587 0.00003 -0.03109
Si1 0.02828 -0.00026 0.02597
Si2 -0.12000 0.00981 -0.33731
Si3 0.03380 -0.00005 0.05563
Si4 0.00274 0.00000 0.02629
Si5 -0.00058 0.00001 0.00248
Si6 -0.00042 0.00000 0.00124
Ti1 -0.00025 0.00000 -0.00236
Ti2 0.00049 -0.00002 0.00155
Ti3 -0.00109 -0.00001 0.00048
Ti4 -0.00175 -0.00002 0.00167
Se1 -0.00829 0.00005 -0.00444
Se2 -0.05684 -0.00054 0.10845
Se3 -0.04100 -0.00825 0.05479
Se4 -0.00441 -0.00002 -0.00455
Se5 -0.00167 0.00000 -0.00400
Se6 -0.00587 0.00000 -0.00455
Se7 0.00069 0.00001 0.00032
Se8 -0.00086 0.00000 -0.00016
Se9 0.00051 0.00000 -0.00079
Se10 -0.00022 0.00001 -0.00119
Se11 0.00022 -0.00001 -0.00130
Se12 0.00035 0.00000 -0.00098
Se13 0.00037 0.00000 -0.00075
Se14 0.00009 0.00000 -0.00053
Se15 0.00126 0.00001 -0.00024
Se16 -0.00058 0.00000 -0.00106
Se17 0.00438 0.00001 -0.00149
Se18 -0.00413 0.00011 -0.00632

Si3 moved by -0.01455 0.00363 -0.00002; energy -113590.262023
O1 -0.07598 0.00474 -0.10090
O2 -0.29406 0.00347 0.16673
Si1 0.00028 -0.00006 0.00206
Si2 -0.02130 0.00020 -0.03029
Si3 0.57658 -0.03981 -0.03688
Si4 -0.02063 0.00043 0.04740
Si5 -0.00137 0.00001 0.00134
Si6 0.00029 0.00000 -0.00029
Ti1 -0.00241 0.00000 -0.00110
Ti2 -0.00008 -0.00001 0.00146
Ti3 0.00011 -0.00001 -0.00047
Ti4 -0.00085 -0.00001 0.00029
Se1 0.00007 0.00000 -0.00045
Se2 0.00046 -0.00014 -0.00125
Se3 -0.00339 -0.00030 0.00595
Se4 -0.16352 0.03146 -0.03532
Se5 0.00417 0.00019 -0.00851
Se6 -0.00108 -0.00017 -0.00633
Se7 0.00012 -0.00001 -0.00014
Se8 -0.00033 -0.00001 -0.00066
Se9 0.00066 0.00000 -0.00013
Se10 0.00024 0.00001 -0.00074
Se11 0.00043 -0.00001 -0.00082
Se12 0.00081 0.00000 0.00001
Se13 -0.00016 0.00000 0.00052
Se14 -0.00001 0.00000 -0.00002
Se15 -0.00010 0.00001 0.00018
Se16 -0.00027 0.00000 -0.00042
Se17 0.00084 0.00000 -0.00027
Se18 0.00048 0.00003 -0.00091

Si3 moved by 0.01455 -0.00363 0.00002; energy -113590.262108
O1 0.07598 -0.00517 0.09962
O2 0.27337 -0.00467 -0.15293
Si1 -0.00040 0.00006 0.00026
Si2 0.02209 -0.00026 0.03006
Si3 -0.56022 0.04525 0.01885
Si4 0.01992 -0.00048 -0.04356
Si5 -0.00148 0.00001 0.00108
Si6 0.00041 0.00000 -0.00056
Ti1 0.00091 0.00000 0.00021
Ti2 0.00025 -0.00002 0.00017
Ti3 0.00025 -0.00001 -0.00065
Ti4 -0.00068 -0.00001 -0.00024
Se1 -0.00022 0.00000 -0.00096
Se2 -0.00165 0.00014 0.00196
Se3 0.00512 0.00029 -0.00477
Se4 0.16697 -0.03511 0.03831
Se5 -0.00419 -0.00021 0.00820
Se6 0.00142 0.00017 0.00595
Se7 0.00037 0.00002 -0.00064
Se8 -0.00003 0.00001 0.00110
Se9 0.00006 0.00000 -0.00064
Se10 0.00024 0.00001 -0.00056
Se11 0.00049 -0.00001 -0.00061
Se12 0.00088 0.00000 0.00020
Se13 -0.00025 0.00000 0.00074
Se14 -0.00003 0.00000 0.00008
Se15 -0.00028 0.00001 0.00024
Se16 -0.00029 0.00000 -0.00029
Se17 0.00042 0.00000 -0.00015
Se18 0.00055 0.00000 -0.00049

Si3 moved by -0.00093 0.00093 -0.01494; energy -113590.261896
O1 -0.10502 0.00111 -0.32168
O2 0.15145 0.00115 -0.14086
Si1 -0.00867 -0.00001 -0.01135
Si2 -0.05764 0.00005 -0.05520
Si3 0.02025 -0.01072 0.57870
Si4 0.01981 0.00013 -0.04810
Si5 -0.00224 0.00001 0.00000
Si6 0.00101 0.00000 -0.00202
Ti1 -0.00152 0.00000 0.00083
Ti2 -0.00022 -0.00002 0.00022
Ti3 0.00138 -0.00001 -0.00141
Ti4 0.00056 -0.00001 -0.00425
Se1 0.00197 0.00000 0.00355
Se2 0.00653 -0.00004 0.00899
Se3 0.01367 -0.00007 0.01051
Se4 -0.04547 0.00840 -0.03852
Se5 -0.00277 0.00005 0.00532
Se6 0.00569 -0.00004 0.00457
Se7 -0.00022 0.00000 -0.00065
Se8 0.00051 0.00000 0.00058
Se9 0.00031 0.00000 0.00008
Se10 0.00068 0.00001 -0.00013
Se11 0.00069 -0.00001 -0.00016
Se12 0.00133 0.00000 0.00113
Se13 -0.00069 0.00000 0.00196
Se14 -0.00014 0.00000 0.00064
Se15 -0.00169 0.00001 0.00066
Se16 -0.00037 0.00000 0.00094
Se17 -0.00290 0.00000 0.00069
Se18 0.00372 0.00002 0.00496

Si3 moved by 0.00093 -0.00093 0.01494; energy -113590.262218
O1 0.09117 -0.00142 0.29125
O2 -0.16306 -0.00096 0.14143
Si1 0.00853 0.00002 0.01364
Si2 0.05767 -0.00007 0.05460
Si3 0.00591 0.01115 -0.55015
Si4 -0.02078 -0.00011 0.05098
Si5 -0.00057 0.00001 0.00248
Si6 -0.00034 0.00000 0.00124
Ti1 0.00004 0.00000 -0.00161
Ti2 0.00042 -0.00002 0.00145
Ti3 -0.00101 -0.00001 0.00033
Ti4 -0.00209 -0.00001 0.00434
Se1 -0.00213 0.00000 -0.00495
Se2 -0.00765 0.00004 -0.00828
Se3 -0.01178 0.00007 -0.00924
Se4 0.04458 -0.00872 0.03821
Se5 0.00285 -0.00005 -0.00542
Se6 -0.00533 0.00004 -0.00491
Se7 0.00072 0.00001 -0.00014
Se8 -0.00088 0.00001 -0.00015
Se9 0.00040 0.00000 -0.00088
Se10 -0.00022 0.00001 -0.00120
Se11 0.00021 -0.00001 -0.00131
Se12 0.00034 0.00000 -0.00096
Se13 0.00030 0.00000 -0.00075
Se14 0.00011 0.00000 -0.00062
Se15 0.00130 0.00001 -0.00023
Se16 -0.00017 0.00000 -0.00167
Se17 0.00415 0.00000 -0.00111
Se18 -0.00268 0.00001 -0.00636

Si4 moved by -0.01455 0.00363 -0.00002; energy -113590.263558
O1 0.00399 -0.00032 0.00177
O2 -0.06833 0.00446 0.09659
Si1 -0.00190 0.00000 -0.00207
Si2 0.00182 -0.00001 -0.00297
Si3 -0.01927 0.00048 0.02015
Si4 0.35998 -0.03851 -0.07723
Si5 -0.00096 0.00002 0.00202
Si6 -0.00007 0.00000 0.00076
Ti1 0.00132 0.00115 -0.01148
Ti2 0.00133 -0.00008 0.00270
Ti3 0.00076 -0.00001 0.00007
Ti4 0.00032 -0.00001 -0.00038
Se1 0.00028 0.00000 0.00038
Se2 -0.00032 0.00000 0.00321
Se3 0.00008 0.00002 0.00082
Se4 -0.00101 -0.00006 -0.00327
Se5 -0.16150 0.03136 0.01223
Se6 -0.11651 0.00189 -0.04521
Se7 -0.00128 -0.00082 0.00599
Se8 0.00030 0.00050 -0.00062
Se9 0.00097 -0.00009 -0.00034
Se10 -0.00013 0.00000 -0.00093
Se11 0.00030 0.00001 -0.00108
Se12 0.00051 0.00000 -0.00064
Se13 0.00010 0.00000 -0.00017
Se14 0.00006 0.00000 -0.00035
Se15 -0.00070 0.00001 0.00017
Se16 -0.00051 0.00000 -0.00026
Se17 -0.00078 0.00000 -0.00031
Se18 0.00115 0.00001 0.00046

Si4 moved by 0.01455 -0.00363 0.00002; energy -113590.263627
O1 -0.00497 0.00032 -0.00164
O2 0.06470 -0.00408 -0.10037
Si1 0.00171 0.00000 0.00435
Si2 -0.00128 0.00001 0.00308
Si3 0.02122 -0.00043 -0.02177
Si4 -0.36015 0.03438 0.07687
Si5 -0.00187 -0.00001 0.00040
Si6 0.00077 0.00000 -0.00160
Ti1 -0.00254 -0.00118 0.01091
Ti2 -0.00120 0.00005 -0.00105
Ti3 -0.00040 -0.00001 -0.00118
Ti4 -0.00185 -0.00001 0.00043
Se1 -0.00042 0.00000 -0.00179
Se2 -0.00080 0.00000 -0.00242
Se3 0.00186 -0.00002 0.00023
Se4 0.00119 0.00006 0.00451
Se5 0.15744 -0.02801 -0.01119
Se6 0.12197 -0.00152 0.04903
Se7 0.00155 0.00084 -0.00708
Se8 -0.00066 -0.00050 0.00100
Se9 -0.00030 0.00008 -0.00050
Se10 0.00061 0.00002 -0.00037
Se11 0.00060 -0.00002 -0.00036
Se12 0.00118 0.00000 0.00084
Se13 -0.00050 0.00000 0.00143
Se14 -0.00010 0.00000 0.00040
Se15 0.00031 0.00001 0.00025
Se16 -0.00004 0.00000 -0.00045
Se17 0.00203 0.00000 -0.00011
Se18 -0.00009 0.00001 -0.00183

Si4 moved by -0.00093 0.00093 -0.01494; energy -113590.263015
O1 0.00294 -0.00008 0.02218
O2 0.08829 0.00095 -0.30299
Si1 -0.00755 0.00000 -0.01160
Si2 -0.00244 0.00000 -0.02462
Si3 0.04683 0.00011 -0.05213
Si4 -0.06553 -0.00920 0.43003
Si5 -0.00139 0.00001 0.00119
Si6 0.00039 0.00000 -0.00044
Ti1 -0.00470 0.00030 -0.00575
Ti2 0.00031 -0.00003 0.00198
Ti3 0.00160 -0.00001 -0.00060
Ti4 0.00157 -0.00001 -0.00365
Se1 0.00145 0.00000 0.00395
Se2 0.00159 0.00000 0.01125
Se3 0.00106 0.00000 0.00601
Se4 -0.01392 -0.00001 0.00785
Se5 0.01462 0.00758 -0.02617
Se6 -0.06478 0.00047 -0.05804
Se7 0.00071 -0.00021 -0.00219
Se8 -0.00004 0.00013 -0.00145
Se9 0.00026 -0.00002 -0.00012
Se10 0.00036 0.00001 -0.00074
Se11 0.00036 0.00000 -0.00081
Se12 0.00083 0.00000 0.00013
Se13 -0.00027 0.00000 0.00082
Se14 -0.00002 0.00000 0.00012
Se15 -0.00177 0.00001 0.00049
Se16 -0.00065 0.00000 0.00073
Se17 -0.00334 0.00000 0.00038
Se18 0.00322 0.00001 0.00416

Si4 moved by 0.00093 -0.00093 0.01494; energy -113590.263389
O1 -0.00397 0.00008 -0.02203
O2 -0.07950 -0.00123 0.27432
Si1 0.00735 0.00000 0.01383
Si2 0.00301 0.00000 0.02460
Si3 -0.04411 -0.00013 0.05007
Si4 0.04836 0.00953 -0.40051
Si5 -0.00142 0.00000 0.00127
Si6 0.00029 0.00000 -0.00035
Ti1 0.00335 -0.00030 0.00495
Ti2 -0.00011 0.00000 -0.00034
Ti3 -0.00122 -0.00001 -0.00049
Ti4 -0.00311 -0.00001 0.00371
Se1 -0.00159 0.00000 -0.00533
Se2 -0.00269 0.00000 -0.01044
Se3 0.00086 -0.00001 -0.00491
Se4 0.01398 0.00002 -0.00646
Se5 -0.01300 -0.00768 0.02508
Se6 0.06847 -0.00041 0.05897
Se7 -0.00029 0.00022 0.00148
Se8 -0.00032 -0.00013 0.00194
Se9 0.00043 0.00002 -0.00067
Se10 0.00010 0.00001 -0.00058
Se11 0.00054 -0.00001 -0.00065
Se12 0.00084 0.00000 0.00004
Se13 -0.00013 0.00000 0.00040
Se14 -0.00002 0.00000 -0.00009
Se15 0.00137 0.00001 -0.00006
Se16 0.00011 0.00000 -0.00144
Se17 0.00458 0.00000 -0.00079
Se18 -0.00215 0.00001 -0.00552

Si5 moved by -0.01455 0.00363 -0.00002; energy -113590.263980
O1 -0.00011 0.00000 0.00090
O2 -0.00156 0.00000 -0.00037
Si1 -0.00055 0.00000 0.00120
Si2 0.00011 0.00000 -0.00074
Si3 0.00120 0.00000 -0.00152
Si4 0.00022 0.00001 0.00159
Si5 0.31431 -0.03429 -0.02076
Si6 0.00567 0.00062 -0.03084
Ti1 0.00243 -0.00014 -0.00548
Ti2 0.00149 -0.00054 -0.02357
Ti3 -0.00238 0.00002 -0.00299
Ti4 -0.00342 -0.00001 -0.00243
Se1 0.00009 0.00000 -0.00048
Se2 -0.00044 0.00000 0.00081
Se3 0.00102 0.00000 0.00068
Se4 -0.00004 0.00000 0.00072
Se5 -0.00001 0.00001 -0.00009
Se6 -0.00097 -0.00001 0.00368
Se7 -0.00197 0.00003 0.00135
Se8 -0.00284 0.00026 0.00252
Se9 -0.00093 0.00030 0.00281
Se10 -0.01963 0.00251 0.02499
Se11 -0.14073 0.02972 0.05600
Se12 -0.15577 0.00081 -0.02469
Se13 -0.00341 -0.00006 0.00548
Se14 0.00295 0.00077 0.00962
Se15 0.00101 0.00000 0.00106
Se16 0.00056 -0.00002 -0.00015
Se17 0.00295 0.00000 0.00128
Se18 0.00075 0.00001 -0.00057

Si5 moved by 0.01455 -0.00363 0.00002; energy -113590.263818
O1 -0.00094 0.00000 -0.00068
O2 -0.00090 0.00000 -0.00209
Si1 0.00038 0.00000 0.00110
Si2 0.00039 0.00000 0.00085
Si3 0.00107 0.00000 0.00011
Si4 -0.00069 -0.00001 0.00161
Si5 -0.32356 0.03086 0.01673
Si6 -0.00488 -0.00066 0.03030
Ti1 -0.00388 0.00013 0.00461
Ti2 -0.00106 0.00053 0.02534
Ti3 0.00280 -0.00004 0.00196
Ti4 0.00191 -0.00002 0.00250
Se1 -0.00023 0.00000 -0.00093
Se2 -0.00067 0.00000 -0.00005
Se3 0.00093 0.00000 0.00036
Se4 0.00008 0.00000 0.00051
Se5 0.00011 -0.00001 -0.00015
Se6 0.00128 0.00000 -0.00390
Se7 0.00242 -0.00002 -0.00207
Se8 0.00245 -0.00025 -0.00215
Se9 0.00156 -0.00032 -0.00356
Se10 0.01971 -0.00246 -0.02574
Se11 0.13870 -0.02677 -0.05543
Se12 0.16696 -0.00034 0.02854
Se13 0.00303 0.00006 -0.00439
Se14 -0.00301 -0.00076 -0.00963
Se15 -0.00142 0.00001 -0.00066
Se16 -0.00112 0.00002 -0.00057
Se17 -0.00171 0.00000 -0.00173
Se18 0.00030 0.00001 -0.00081

Si5 moved by -0.00093 0.00093 -0.01494; energy -113590.264581
O1 0.00015 0.00000 0.00141
O2 -0.00184 0.00000 0.00018
Si1 -0.00087 0.00000 0.00120
Si2 0.00003 0.00000 -0.00124
Si3 0.00127 0.00000 -0.00202
Si4 0.00061 0.00000 0.00149
Si5 -0.00254 -0.00821 0.23810
Si6 -0.00758 0.00016 -0.01766
Ti1 0.00056 -0.00004 -0.00600
Ti2 -0.02935 -0.00015 0.00376
Ti3 -0.00166 0.00000 -0.00700
Ti4 -0.00503 -0.00001 -0.00402
Se1 0.00024 0.00000 -0.00027
Se2 -0.00036 0.00000 0.00110
Se3 0.00105 0.00000 0.00079
Se4 -0.00008 0.00000 0.00077
Se5 -0.00002 0.00000 0.00009
Se6 -0.00099 0.00000 0.00530
Se7 0.00070 0.00001 -0.00151
Se8 0.00307 0.00007 0.00102
Se9 0.00647 0.00008 -0.00330
Se10 0.03468 0.00061 -0.15447
Se11 0.03910 0.00711 -0.04556
Se12 -0.04256 0.00016 -0.02589
Se13 -0.00236 -0.00001 0.00875
Se14 0.00050 0.00020 0.00104
Se15 0.00054 0.00001 0.00112
Se16 0.00107 0.00000 0.00143
Se17 0.00431 0.00000 0.00193
Se18 0.00089 0.00001 -0.00052

Si5 moved by 0.00093 -0.00093 0.01494; energy -113590.264522
O1 -0.00117 0.00000 -0.00114
O2 -0.00064 0.00000 -0.00260
Si1 0.00068 0.00000 0.00108
Si2 0.00046 0.00000 0.00131
Si3 0.00100 0.00000 0.00057
Si4 -0.00110 0.00000 0.00168
Si5 -0.00390 0.00855 -0.22357
Si6 0.00851 -0.00017 0.01671
Ti1 -0.00199 0.00003 0.00516
Ti2 0.02941 0.00012 -0.00197
Ti3 0.00203 -0.00002 0.00599
Ti4 0.00349 -0.00001 0.00409
Se1 -0.00037 0.00000 -0.00113
Se2 -0.00075 0.00000 -0.00031
Se3 0.00091 0.00000 0.00026
Se4 0.00013 0.00000 0.00047
Se5 0.00012 0.00000 -0.00033
Se6 0.00131 0.00000 -0.00551
Se7 -0.00022 0.00000 0.00073
Se8 -0.00348 -0.00006 -0.00069
Se9 -0.00572 -0.00008 0.00255
Se10 -0.03229 -0.00066 0.14282
Se11 -0.03752 -0.00741 0.04274
Se12 0.04523 -0.00014 0.02574
Se13 0.00191 0.00002 -0.00762
Se14 -0.00054 -0.00019 -0.00090
Se15 -0.00095 0.00001 -0.00070
Se16 -0.00163 0.00001 -0.00218
Se17 -0.00307 0.00000 -0.00237
Se18 0.00017 0.00001 -0.00086

Si6 moved by -0.01455 0.00363 -0.00002; energy -113590.263960
O1 -0.00085 0.00000 -0.00055
O2 -0.00093 0.00000 -0.00193
Si1 0.00031 -0.00001 0.00122
Si2 0.00031 0.00000 0.00078
Si3 0.00107 0.00000 -0.00005
Si4 -0.00065 0.00000 0.00168
Si5 0.00388 0.00064 -0.00700
Si6 0.30663 -0.03049 0.00037
Ti1 -0.00130 0.00002 0.00278
Ti2 0.00442 0.00001 0.00268
Ti3 0.00037 0.00013 0.01808
Ti4 0.00340 -0.00021 -0.00014
Se1 -0.00036 0.00004 -0.00037
Se2 -0.00073 0.00000 -0.00004
Se3 0.00097 0.00000 0.00040
Se4 0.00007 0.00000 0.00054
Se5 0.00008 0.00000 -0.00022
Se6 0.00081 0.00000 -0.00271
Se7 0.00051 -0.00001 -0.00061
Se8 -0.00107 0.00001 -0.00104
Se9 -0.00097 -0.00002 -0.00068
Se10 -0.00418 -0.00034 -0.00545
Se11 -0.00109 -0.00031 0.00198
Se12 -0.02203 0.00171 0.00620
Se13 -0.14820 0.00067 0.03714
Se14 -0.13828 0.02696 -0.04463
Se15 0.00258 0.00099 -0.00083
Se16 -0.00237 0.00007 -0.00408
Se17 -0.00274 0.00015 -0.00283
Se18 0.00033 0.00001 -0.00071

Si6 moved by 0.01455 -0.00363 0.00002; energy -113590.264059
O1 -0.00020 0.00000 0.00078
O2 -0.00153 0.00000 -0.00054
Si1 -0.00048 0.00001 0.00109
Si2 0.00019 0.00000 -0.00067
Si3 0.00120 0.00000 -0.00136
Si4 0.00019 0.00000 0.00153
Si5 -0.00662 -0.00064 0.00937
Si6 -0.30091 0.03393 -0.00817
Ti1 -0.00020 -0.00002 -0.00368
Ti2 -0.00424 -0.00004 -0.00106
Ti3 -0.00007 -0.00013 -0.01886
Ti4 -0.00489 0.00018 0.00024
Se1 0.00022 -0.00003 -0.00105
Se2 -0.00039 0.00000 0.00081
Se3 0.00098 0.00000 0.00063
Se4 -0.00003 0.00000 0.00069
Se5 0.00001 0.00000 -0.00002
Se6 -0.00050 0.00000 0.00251
Se7 -0.00001 0.00002 -0.00015
Se8 0.00070 0.00000 0.00149
Se9 0.00168 0.00002 -0.00009
Se10 0.00465 0.00037 0.00412
Se11 0.00192 0.00030 -0.00340
Se12 0.02383 -0.00171 -0.00518
Se13 0.13962 -0.00109 -0.03191
Se14 0.14142 -0.02999 0.04690
Se15 -0.00304 -0.00098 0.00121
Se16 0.00182 -0.00005 0.00309
Se17 0.00396 -0.00015 0.00238
Se18 0.00072 0.00002 -0.00066

Si6 moved by -0.00093 0.00093 -0.01494; energy -113590.264664
O1 0.00032 0.00000 0.00172
O2 -0.00198 0.00000 0.00048
Si1 -0.00094 0.00000 0.00104
Si2 -0.00001 0.00000 -0.00154
Si3 0.00127 0.00000 -0.00233
Si4 0.00094 0.00000 0.00146
Si5 -0.03250 0.00017 -0.01472
Si6 0.02440 -0.00808 0.22879
Ti1 0.00060 0.00000 -0.01004
Ti2 -0.00354 -0.00001 -0.00447
Ti3 0.00405 0.00003 -0.01041
Ti4 -0.00514 -0.00006 -0.00716
Se1 0.00020 0.00001 0.00002
Se2 -0.00037 0.00000 0.00130
Se3 0.00107 0.00000 0.00085
Se4 -0.00010 0.00000 0.00081
Se5 -0.00005 0.00000 0.00017
Se6 -0.00178 0.00000 0.00670
Se7 -0.00039 0.00000 0.00012
Se8 0.00081 0.00000 0.00357
Se9 0.00146 -0.00001 0.00215
Se10 0.00518 -0.00008 0.00382
Se11 0.00989 -0.00008 0.00402
Se12 0.01198 0.00040 -0.13128
Se13 0.03557 0.00024 -0.02871
Se14 -0.05683 0.00715 -0.04501
Se15 -0.00010 0.00026 -0.00012
Se16 0.00146 0.00002 -0.00197
Se17 0.00364 0.00004 0.00111
Se18 0.00091 0.00001 -0.00038

Si6 moved by 0.00093 -0.00093 0.01494; energy -113590.264530
O1 -0.00133 0.00000 -0.00144
O2 -0.00051 0.00000 -0.00288
Si1 0.00074 0.00000 0.00123
Si2 0.00050 0.00000 0.00159
Si3 0.00100 0.00000 0.00085
Si4 -0.00143 0.00000 0.00169
Si5 0.02956 -0.00016 0.01681
Si6 -0.02249 0.00849 -0.21808
Ti1 -0.00208 -0.00001 0.00923
Ti2 0.00376 -0.00002 0.00613
Ti3 -0.00368 -0.00004 0.00936
Ti4 0.00357 0.00004 0.00725
Se1 -0.00034 -0.00001 -0.00143
Se2 -0.00073 0.00000 -0.00051
Se3 0.00089 0.00000 0.00020
Se4 0.00014 0.00000 0.00043
Se5 0.00016 0.00000 -0.00041
Se6 0.00212 0.00000 -0.00690
Se7 0.00088 0.00001 -0.00090
Se8 -0.00118 0.00000 -0.00319
Se9 -0.00078 0.00000 -0.00292
Se10 -0.00477 0.00010 -0.00520
Se11 -0.00894 0.00007 -0.00534
Se12 -0.01065 -0.00048 0.12198
Se13 -0.03642 -0.00022 0.02948
Se14 0.05656 -0.00750 0.04361
Se15 -0.00034 -0.00025 0.00055
Se16 -0.00197 -0.00001 0.00132
Se17 -0.00239 -0.00004 -0.00154
Se18 0.00016 0.00001 -0.00100

Ti1 moved by -0.01455 0.00363 -0.00002; energy -113590.264804
O1 0.00001 0.00001 0.00052
O2 -0.00136 -0.00029 -0.00348
Si1 -0.00025 0.00000 0.00068
Si2 0.00014 0.00000 -0.00044
Si3 -0.00053 0.00000 -0.00136
Si4 0.00184 0.00116 -0.00246
Si5 0.00172 -0.00013 0.00223
Si6 -0.00019 0.00001 0.00088
Ti1 0.19730 -0.01921 0.00717
Ti2 0.00643 -0.00070 -0.03330
Ti3 0.00049 -0.00001 0.00020
Ti4 -0.00009 -0.00001 0.00049
Se1 -0.00005 0.00000 -0.00061
Se2 -0.00051 0.00000 0.00069
Se3 0.00107 -0.00001 0.00058
Se4 0.00021 0.00005 0.00113
Se5 -0.00252 0.00040 -0.00371
Se6 -0.01808 0.00165 0.02849
Se7 -0.12182 0.01343 -0.00924
Se8 -0.04630 -0.00020 0.01655
Se9 -0.01389 0.00342 -0.00481
Se10 -0.00375 0.00032 0.00298
Se11 0.00015 0.00008 -0.00077
Se12 -0.00009 0.00002 -0.00027
Se13 0.00017 0.00000 -0.00032
Se14 0.00016 0.00001 -0.00036
Se15 -0.00038 0.00001 0.00011
Se16 -0.00046 0.00000 -0.00053
Se17 -0.00002 0.00000 -0.00047
Se18 0.00057 0.00001 -0.00054

Ti1 moved by 0.01455 -0.00363 0.00002; energy -113590.264833
O1 -0.00104 -0.00001 -0.00027
O2 -0.00119 0.00029 0.00099
Si1 0.00007 0.00000 0.00161
Si2 0.00036 0.00000 0.00052
Si3 0.00279 0.00000 -0.00005
Si4 -0.00200 -0.00117 0.00563
Si5 -0.00457 0.00014 0.00015
Si6 0.00090 -0.00002 -0.00178
Ti1 -0.19489 0.01660 -0.00795
Ti2 -0.00634 0.00060 0.03552
Ti3 -0.00014 -0.00001 -0.00134
Ti4 -0.00145 -0.00001 -0.00046
Se1 -0.00008 0.00000 -0.00079
Se2 -0.00061 0.00000 0.00009
Se3 0.00088 0.00001 0.00046
Se4 -0.00017 -0.00004 0.00009
Se5 0.00258 -0.00040 0.00355
Se6 0.01780 -0.00156 -0.02859
Se7 0.11754 -0.01031 0.00829
Se8 0.04751 -0.00033 -0.01627
Se9 0.01436 -0.00339 0.00362
Se10 0.00426 -0.00029 -0.00427
Se11 0.00074 -0.00009 -0.00070
Se12 0.00179 -0.00001 0.00051
Se13 -0.00059 0.00000 0.00162
Se14 -0.00020 0.00000 0.00043
Se15 0.00000 0.00001 0.00032
Se16 -0.00009 0.00000 -0.00018
Se17 0.00129 0.00000 0.00007
Se18 0.00048 0.00001 -0.00084

Ti1 moved by -0.00093 0.00093 -0.01494; energy -113590.265381
O1 -0.00127 0.00000 -0.00154
O2 0.00178 -0.00007 -0.00208
Si1 0.00033 0.00000 0.00319
Si2 0.00022 0.00000 0.00197
Si3 0.00034 0.00000 0.00052
Si4 -0.01172 0.00031 -0.00342
Si5 -0.00645 -0.00003 -0.00404
Si6 0.00366 0.00000 -0.01025
Ti1 0.01836 -0.00461 0.13183
Ti2 -0.02868 -0.00020 -0.00883
Ti3 -0.00191 -0.00001 -0.00581
Ti4 -0.00515 -0.00001 -0.00348
Se1 -0.00003 0.00000 -0.00097
Se2 -0.00067 0.00000 -0.00066
Se3 0.00112 0.00000 0.00011
Se4 0.00048 0.00001 0.00093
Se5 0.00322 0.00011 -0.00476
Se6 0.01299 0.00039 -0.07041
Se7 -0.01173 0.00310 -0.00992
Se8 0.00120 0.00001 -0.01263
Se9 0.00898 0.00087 -0.02472
Se10 0.00432 0.00009 0.00400
Se11 0.00302 0.00002 0.00234
Se12 0.00391 0.00000 0.00539
Se13 -0.00278 0.00000 0.00763
Se14 -0.00067 0.00000 0.00324
Se15 0.00101 0.00001 0.00104
Se16 0.00095 0.00000 0.00093
Se17 0.00470 0.00000 0.00169
Se18 0.00046 0.00001 -0.00127

Ti1 moved by 0.00093 -0.00093 0.01494; energy -113590.265202
O1 0.00023 0.00000 0.00176
O2 -0.00426 0.00008 -0.00045
Si1 -0.00051 0.00000 -0.00087
Si2 0.00027 0.00000 -0.00185
Si3 0.00190 0.00000 -0.00192
Si4 0.01100 -0.00029 0.00637
Si5 0.00348 0.00004 0.00634
Si6 -0.00292 -0.00001 0.00926
Ti1 -0.02172 0.00458 -0.13033
Ti2 0.02940 0.00014 0.01102
Ti3 0.00228 -0.00001 0.00465
Ti4 0.00351 -0.00001 0.00346
Se1 -0.00010 0.00000 -0.00044
Se2 -0.00045 0.00000 0.00141
Se3 0.00084 0.00000 0.00092
Se4 -0.00042 -0.00001 0.00030
Se5 -0.00302 -0.00010 0.00437
Se6 -0.01138 -0.00043 0.06521
Se7 0.01322 -0.00300 0.00920
Se8 -0.00226 -0.00002 0.01287
Se9 -0.00835 -0.00088 0.02672
Se10 -0.00385 -0.00007 -0.00531
Se11 -0.00209 -0.00003 -0.00372
Se12 -0.00216 0.00000 -0.00510
Se13 0.00233 0.00000 -0.00629
Se14 0.00063 0.00000 -0.00313
Se15 -0.00140 0.00001 -0.00060
Se16 -0.00147 0.00000 -0.00162
Se17 -0.00335 0.00000 -0.00209
Se18 0.00060 0.00001 -0.00012

Ti2 moved by -0.01455 0.00363 -0.00002; energy -113590.264847
O1 -0.00028 0.00000 0.00047
O2 -0.00148 0.00005 -0.00129
Si1 -0.00035 0.00000 0.00124
Si2 0.00021 0.00000 -0.00031
Si3 0.00096 0.00000 -0.00100
Si4 0.00107 -0.00006 0.00173
Si5 -0.00018 -0.00052 -0.02738
Si6 0.00466 0.00003 -0.00421
Ti1 0.00574 -0.00061 -0.02922
Ti2 0.19634 -0.01986 -0.00255
Ti3 -0.00058 0.00000 -0.00243
Ti4 -0.00235 -0.00001 -0.00170
Se1 0.00003 0.00000 -0.00054
Se2 -0.00050 0.00000 0.00060
Se3 0.00098 0.00000 0.00059
Se4 0.00000 -0.00003 0.00059
Se5 -0.00026 0.00010 0.00106
Se6 -0.00149 -0.00048 0.00330
Se7 -0.00320 -0.00025 0.00075
Se8 -0.02116 0.00515 0.02334
Se9 -0.10218 0.01267 0.02031
Se10 -0.07043 0.00314 0.00104
Se11 -0.00626 0.00058 0.00324
Se12 -0.00026 0.00005 0.00720
Se13 -0.00152 0.00000 0.00240
Se14 -0.00067 0.00003 0.00212
Se15 0.00034 0.00000 0.00056
Se16 0.00016 0.00001 0.00018
Se17 0.00200 0.00000 0.00056
Se18 0.00065 0.00001 -0.00064

Ti2 moved by 0.01455 -0.00363 0.00002; energy -113590.264800
O1 -0.00077 0.00000 -0.00026
O2 -0.00100 -0.00005 -0.00121
Si1 0.00018 0.00000 0.00106
Si2 0.00029 0.00000 0.00044
Si3 0.00130 0.00000 -0.00039
Si4 -0.00146 0.00007 0.00148
Si5 -0.00274 0.00055 0.03000
Si6 -0.00402 -0.00002 0.00346
Ti1 -0.00702 0.00068 0.02815
Ti2 -0.19416 0.01787 0.00277
Ti3 0.00096 -0.00002 0.00136
Ti4 0.00086 -0.00001 0.00179
Se1 -0.00017 0.00000 -0.00088
Se2 -0.00062 0.00000 0.00015
Se3 0.00097 0.00000 0.00044
Se4 0.00004 0.00003 0.00064
Se5 0.00034 -0.00010 -0.00127
Se6 0.00176 0.00046 -0.00361
Se7 0.00362 0.00023 -0.00147
Se8 0.02026 -0.00497 -0.02211
Se9 0.09917 -0.01001 -0.02052
Se10 0.07313 -0.00413 -0.00200
Se11 0.00712 -0.00052 -0.00482
Se12 0.00198 -0.00006 -0.00712
Se13 0.00114 0.00000 -0.00119
Se14 0.00064 -0.00002 -0.00211
Se15 -0.00074 0.00001 -0.00015
Se16 -0.00072 0.00000 -0.00091
Se17 -0.00077 0.00000 -0.00100
Se18 0.00040 0.00001 -0.00074

Ti2 moved by -0.00093 0.00093 -0.01494; energy -113590.264793
O1 -0.00021 0.00000 0.00091
O2 -0.00217 0.00001 0.00047
Si1 -0.00061 0.00000 0.00141
Si2 0.00012 0.00000 -0.00070
Si3 0.00179 0.00000 -0.00141
Si4 0.00177 -0.00002 0.00263
Si5 -0.02640 -0.00013 0.00376
Si6 0.00252 0.00000 -0.00603
Ti1 -0.03590 -0.00015 -0.01014
Ti2 0.00845 -0.00488 0.20830
Ti3 -0.00110 -0.00001 -0.00535
Ti4 -0.00425 -0.00001 -0.00349
Se1 0.00015 0.00000 -0.00038
Se2 -0.00043 0.00000 0.00079
Se3 0.00101 0.00000 0.00068
Se4 -0.00017 -0.00001 0.00055
Se5 -0.00012 0.00003 -0.00034
Se6 0.00045 -0.00013 0.00270
Se7 0.00721 -0.00006 -0.00196
Se8 0.02980 0.00127 -0.15434
Se9 0.01601 0.00296 -0.03161
Se10 -0.01666 0.00095 -0.01996
Se11 0.01047 0.00013 0.00297
Se12 0.00559 0.00001 -0.00029
Se13 -0.00187 0.00000 0.00670
Se14 -0.00111 0.00001 0.00137
Se15 0.00052 0.00001 0.00091
Se16 0.00075 0.00000 0.00103
Se17 0.00365 0.00000 0.00143
Se18 0.00078 0.00001 -0.00063

Ti2 moved by 0.00093 -0.00093 0.01494; energy -113590.264747
O1 -0.00081 0.00000 -0.00063
O2 -0.00031 -0.00001 -0.00287
Si1 0.00042 0.00000 0.00085
Si2 0.00037 0.00000 0.00075
Si3 0.00049 0.00000 -0.00006
Si4 -0.00225 0.00002 0.00053
Si5 0.02366 0.00015 -0.00144
Si6 -0.00189 -0.00001 0.00530
Ti1 0.03391 0.00018 0.00898
Ti2 -0.01038 0.00480 -0.19414
Ti3 0.00152 -0.00001 0.00432
Ti4 0.00276 -0.00001 0.00357
Se1 -0.00028 0.00000 -0.00102
Se2 -0.00067 0.00000 0.00000
Se3 0.00095 0.00000 0.00037
Se4 0.00022 0.00001 0.00069
Se5 0.00022 -0.00003 0.00010
Se6 -0.00012 0.00012 -0.00283
Se7 -0.00672 0.00006 0.00115
Se8 -0.02840 -0.00134 0.14395
Se9 -0.01440 -0.00286 0.02984
Se10 0.01704 -0.00091 0.01786
Se11 -0.00959 -0.00015 -0.00390
Se12 -0.00390 -0.00001 0.00040
Se13 0.00149 0.00000 -0.00554
Se14 0.00110 0.00000 -0.00136
Se15 -0.00094 0.00001 -0.00049
Se16 -0.00131 0.00000 -0.00176
Se17 -0.00244 0.00000 -0.00188
Se18 0.00028 0.00001 -0.00074

Ti3 moved by -0.01455 0.00363 -0.00002; energy -113590.264886
O1 -0.00099 0.00000 -0.00087
O2 -0.00087 0.00000 -0.00227
Si1 0.00257 -0.00015 0.00187
Si2 0.00039 0.00001 0.00124
Si3 0.00107 0.00000 0.00041
Si4 0.00033 0.00000 0.00290
Si5 -0.00400 0.00004 -0.00040
Si6 0.00054 0.00013 0.00338
Ti1 -0.00044 0.00000 -0.00247
Ti2 -0.00067 -0.00001 -0.00038
Ti3 0.19028 -0.01810 0.01189
Ti4 0.00549 -0.00066 -0.03617
Se1 0.00012 0.00014 0.00055
Se2 -0.00120 0.00002 0.00003
Se3 0.00101 0.00000 0.00042
Se4 0.00008 0.00000 0.00051
Se5 -0.00012 0.00000 -0.00031
Se6 -0.00061 0.00000 0.00100
Se7 0.00013 0.00000 -0.00024
Se8 -0.00007 0.00000 0.00091
Se9 0.00059 -0.00001 0.00010
Se10 0.00098 0.00000 0.00021
Se11 0.00117 0.00001 -0.00048
Se12 0.00101 -0.00001 0.00368
Se13 -0.01215 0.00359 0.00604
Se14 -0.00159 -0.00058 -0.00435
Se15 -0.11467 0.01257 -0.00743
Se16 -0.05196 -0.00026 0.01873
Se17 -0.01323 0.00307 -0.00113
Se18 -0.00319 0.00021 0.00261

Ti3 moved by 0.01455 -0.00363 0.00002; energy -113590.264870
O1 -0.00001 0.00000 0.00119
O2 -0.00163 0.00000 -0.00010
Si1 -0.00277 0.00014 0.00036
Si2 0.00009 -0.00001 -0.00123
Si3 0.00121 0.00000 -0.00192
Si4 -0.00083 0.00000 0.00022
Si5 0.00118 -0.00002 0.00290
Si6 0.00006 -0.00013 -0.00410
Ti1 -0.00108 0.00000 0.00167
Ti2 0.00087 -0.00003 0.00209
Ti3 -0.18632 0.01576 -0.01308
Ti4 -0.00710 0.00057 0.03672
Se1 -0.00029 -0.00013 -0.00203
Se2 0.00009 -0.00002 0.00079
Se3 0.00095 0.00000 0.00064
Se4 -0.00003 0.00000 0.00073
Se5 0.00023 0.00000 0.00008
Se6 0.00096 0.00000 -0.00125
Se7 0.00037 0.00001 -0.00054
Se8 -0.00030 0.00001 -0.00049
Se9 0.00012 0.00000 -0.00090
Se10 -0.00052 0.00002 -0.00155
Se11 -0.00026 -0.00002 -0.00099
Se12 0.00068 0.00000 -0.00354
Se13 0.01146 -0.00352 -0.00449
Se14 0.00166 0.00057 0.00432
Se15 0.10954 -0.00959 0.00775
Se16 0.05311 -0.00039 -0.01950
Se17 0.01430 -0.00303 0.00027
Se18 0.00426 -0.00019 -0.00398

Ti3 moved by -0.00093 0.00093 -0.01494; energy -113590.265352
O1 -0.00009 0.00000 0.00081
O2 -0.00163 0.00000 -0.00031
Si1 -0.00098 -0.00004 0.00350
Si2 -0.00022 0.00000 -0.00088
Si3 0.00122 0.00000 -0.00153
Si4 0.00045 0.00000 0.00158
Si5 -0.00413 0.00002 -0.00529
Si6 0.01958 0.00003 -0.01148
Ti1 0.00007 0.00000 -0.00590
Ti2 -0.00192 -0.00001 -0.00402
Ti3 0.02424 -0.00439 0.12998
Ti4 -0.03075 -0.00019 -0.00581
Se1 0.00186 0.00004 -0.00077
Se2 -0.00011 0.00001 0.00012
Se3 0.00103 0.00000 0.00081
Se4 -0.00005 0.00000 0.00071
Se5 -0.00002 0.00000 0.00003
Se6 -0.00095 0.00000 0.00377
Se7 -0.00017 0.00000 -0.00008
Se8 0.00009 0.00000 0.00240
Se9 0.00109 0.00000 0.00119
Se10 0.00162 0.00001 0.00185
Se11 0.00114 0.00000 0.00210
Se12 -0.00023 0.00000 0.00545
Se13 -0.00421 0.00091 -0.07067
Se14 -0.00811 -0.00015 0.00085
Se15 -0.01153 0.00291 -0.00997
Se16 -0.00111 0.00001 -0.01681
Se17 0.01170 0.00078 -0.02189
Se18 0.00213 0.00007 0.00022

Ti3 moved by 0.00093 -0.00093 0.01494; energy -113590.265255
O1 -0.00093 0.00000 -0.00054
O2 -0.00085 0.00000 -0.00210
Si1 0.00076 0.00004 -0.00121
Si2 0.00071 0.00000 0.00095
Si3 0.00105 0.00000 0.00007
Si4 -0.00091 0.00000 0.00160
Si5 0.00126 0.00000 0.00760
Si6 -0.01840 -0.00004 0.01017
Ti1 -0.00156 0.00000 0.00493
Ti2 0.00206 -0.00002 0.00557
Ti3 -0.02499 0.00432 -0.12783
Ti4 0.02978 0.00013 0.00663
Se1 -0.00200 -0.00003 -0.00066
Se2 -0.00099 0.00000 0.00067
Se3 0.00093 0.00000 0.00024
Se4 0.00010 0.00000 0.00053
Se5 0.00012 0.00000 -0.00027
Se6 0.00125 0.00000 -0.00390
Se7 0.00066 0.00001 -0.00069
Se8 -0.00046 0.00000 -0.00194
Se9 -0.00036 0.00000 -0.00194
Se10 -0.00111 0.00001 -0.00311
Se11 -0.00023 -0.00001 -0.00347
Se12 0.00194 0.00000 -0.00524
Se13 0.00425 -0.00091 0.06641
Se14 0.00786 0.00015 -0.00071
Se15 0.01203 -0.00278 0.01022
Se16 -0.00023 -0.00002 0.01572
Se17 -0.01062 -0.00079 0.02399
Se18 -0.00110 -0.00004 -0.00168

Ti4 moved by -0.01455 0.00363 -0.00002; energy -113590.264896
O1 -0.00123 -0.00001 -0.00018
O2 -0.00077 0.00000 -0.00291
Si1 0.00812 -0.00033 -0.02375
Si2 0.00308 0.00003 0.00100
Si3 0.00104 0.00000 0.00074
Si4 0.00090 0.00000 0.00398
Si5 -0.00415 0.00001 -0.00287
Si6 0.00451 -0.00020 -0.00504
Ti1 -0.00005 0.00000 -0.00482
Ti2 -0.00156 -0.00002 -0.00257
Ti3 0.00652 -0.00060 -0.03064
Ti4 0.18817 -0.01849 -0.00050
Se1 -0.00888 0.00077 0.00281
Se2 -0.00459 0.00005 0.00347
Se3 0.00021 -0.00004 -0.00054
Se4 0.00012 0.00000 0.00053
Se5 -0.00028 0.00000 -0.00047
Se6 -0.00137 0.00000 0.00242
Se7 -0.00003 0.00000 -0.00006
Se8 0.00000 0.00000 0.00182
Se9 0.00097 0.00000 0.00072
Se10 0.00144 0.00001 0.00132
Se11 0.00117 -0.00002 0.00094
Se12 0.00191 0.00006 0.00359
Se13 -0.00384 -0.00036 0.00577
Se14 -0.00097 0.00001 0.00109
Se15 -0.00265 -0.00014 0.00293
Se16 -0.01858 0.00427 0.02432
Se17 -0.10291 0.01235 0.01817
Se18 -0.06630 0.00263 -0.00130

Ti4 moved by 0.01455 -0.00363 0.00002; energy -113590.264862
O1 0.00002 0.00001 0.00008
O2 -0.00158 0.00000 0.00013
Si1 -0.00829 0.00033 0.02633
Si2 -0.00256 -0.00002 -0.00057
Si3 0.00121 0.00000 -0.00183
Si4 -0.00126 0.00000 -0.00043
Si5 0.00117 0.00000 0.00510
Si6 -0.00379 0.00018 0.00396
Ti1 -0.00141 0.00000 0.00369
Ti2 0.00165 -0.00002 0.00405
Ti3 -0.00605 0.00063 0.02910
Ti4 -0.18826 0.01674 -0.00073
Se1 0.00864 -0.00068 -0.00451
Se2 0.00348 -0.00005 -0.00292
Se3 0.00174 0.00003 0.00152
Se4 -0.00006 0.00000 0.00067
Se5 0.00034 0.00000 0.00017
Se6 0.00154 0.00000 -0.00254
Se7 0.00051 0.00001 -0.00069
Se8 -0.00036 0.00000 -0.00130
Se9 -0.00022 0.00000 -0.00144
Se10 -0.00089 0.00002 -0.00252
Se11 -0.00023 0.00001 -0.00231
Se12 -0.00013 -0.00005 -0.00324
Se13 0.00338 0.00038 -0.00445
Se14 0.00091 -0.00001 -0.00092
Se15 0.00226 0.00013 -0.00241
Se16 0.01756 -0.00408 -0.02419
Se17 0.10091 -0.00991 -0.01811
Se18 0.06976 -0.00364 0.00027

Ti4 moved by -0.00093 0.00093 -0.01494; energy -113590.264687
O1 0.00118 0.00000 0.00242
O2 -0.00273 0.00000 0.00309
Si1 -0.02358 -0.00009 0.00653
Si2 -0.00272 0.00001 -0.00138
Si3 0.00142 0.00000 -0.00499
Si4 -0.00060 0.00000 -0.00197
Si5 -0.00408 0.00001 -0.00288
Si6 0.00042 -0.00005 -0.00782
Ti1 -0.00023 0.00000 -0.00414
Ti2 -0.00177 -0.00002 -0.00275
Ti3 -0.03698 -0.00015 -0.00650
Ti4 0.00983 -0.00456 0.21701
Se1 0.00790 0.00019 -0.00758
Se2 0.00244 0.00001 -0.00237
Se3 0.00265 -0.00001 0.00130
Se4 -0.00024 0.00000 0.00102
Se5 0.00040 0.00000 0.00065
Se6 0.00034 0.00000 0.00343
Se7 -0.00013 0.00000 -0.00027
Se8 0.00020 0.00000 0.00188
Se9 0.00097 0.00000 0.00077
Se10 0.00159 0.00001 0.00158
Se11 0.00118 -0.00001 0.00102
Se12 0.00316 0.00001 0.00312
Se13 0.00355 -0.00009 0.00669
Se14 0.00064 0.00000 0.00168
Se15 0.00685 -0.00003 -0.00201
Se16 0.02907 0.00104 -0.15236
Se17 0.01445 0.00290 -0.03185
Se18 -0.01516 0.00081 -0.02334

Ti4 moved by 0.00093 -0.00093 0.01494; energy -113590.264694
O1 -0.00216 0.00000 -0.00210
O2 0.00022 0.00000 -0.00544
Si1 0.02340 0.00008 -0.00447
Si2 0.00317 -0.00001 0.00141
Si3 0.00086 0.00000 0.00346
Si4 0.00009 0.00000 0.00505
Si5 0.00131 0.00001 0.00542
Si6 0.00025 0.00004 0.00713
Ti1 -0.00129 0.00000 0.00339
Ti2 0.00200 -0.00002 0.00450
Ti3 0.03703 0.00016 0.00510
Ti4 -0.01376 0.00450 -0.20580
Se1 -0.00806 -0.00018 0.00739
Se2 -0.00350 -0.00001 0.00317
Se3 -0.00068 0.00001 -0.00023
Se4 0.00028 0.00000 0.00022
Se5 -0.00028 0.00000 -0.00087
Se6 0.00003 0.00000 -0.00371
Se7 0.00064 0.00001 -0.00051
Se8 -0.00057 0.00000 -0.00149
Se9 -0.00027 0.00000 -0.00158
Se10 -0.00114 0.00001 -0.00295
Se11 -0.00029 0.00000 -0.00251
Se12 -0.00151 -0.00001 -0.00301
Se13 -0.00392 0.00010 -0.00557
Se14 -0.00065 0.00000 -0.00171
Se15 -0.00734 0.00004 0.00244
Se16 -0.02780 -0.00110 0.14136
Se17 -0.01221 -0.00281 0.03059
Se18 0.01618 -0.00079 0.02128

Se1 moved by -0.01455 0.00363 -0.00002; energy -113590.264987
O1 -0.00111 -0.00006 -0.00303
O2 -0.00054 0.00000 -0.00290
Si1 -0.14452 0.02516 0.03365
Si2 -0.00361 -0.00017 0.00834
Si3 0.00129 0.00000 0.00126
Si4 0.00011 0.00000 0.00305
Si5 -0.00126 0.00001 0.00150
Si6 0.00006 0.00003 -0.00015
Ti1 -0.00074 0.00000 -0.00041
Ti2 0.00019 -0.00002 0.00102
Ti3 0.00039 0.00013 0.00132
Ti4 -0.00959 0.00072 0.00836
Se1 0.17009 -0.02990 -0.04038
Se2 -0.01281 0.00083 -0.00389
Se3 0.00210 -0.00032 -0.00336
Se4 0.00008 -0.00001 0.00042
Se5 -0.00012 0.00000 -0.00040
Se6 -0.00023 0.00000 -0.00050
Se7 0.00029 0.00000 -0.00034
Se8 -0.00024 0.00000 0.00013
Se9 0.00035 0.00000 -0.00047
Se10 0.00016 0.00001 -0.00078
Se11 0.00042 0.00000 -0.00084
Se12 0.00080 -0.00001 -0.00012
Se13 -0.00007 0.00004 -0.00001
Se14 0.00004 0.00000 -0.00010
Se15 -0.00108 0.00014 0.00026
Se16 0.00070 0.00002 -0.00181
Se17 -0.00047 0.00103 -0.00815
Se18 -0.00067 0.00237 0.00832

Se1 moved by 0.01455 -0.00363 0.00002; energy -113590.264955
O1 0.00006 0.00006 0.00328
O2 -0.00194 0.00000 0.00048
Si1 0.14767 -0.02805 -0.03278
Si2 0.00414 0.00018 -0.00819
Si3 0.00099 0.00000 -0.00273
Si4 -0.00059 0.00000 0.00013
Si5 -0.00158 0.00001 0.00092
Si6 0.00063 -0.00004 -0.00071
Ti1 -0.00076 0.00000 -0.00048
Ti2 -0.00001 -0.00002 0.00061
Ti3 -0.00002 -0.00014 -0.00241
Ti4 0.00794 -0.00073 -0.00825
Se1 -0.17359 0.03286 0.04037
Se2 0.01191 -0.00086 0.00475
Se3 -0.00015 0.00033 0.00439
Se4 -0.00003 0.00001 0.00082
Se5 0.00022 0.00000 0.00017
Se6 0.00055 0.00000 0.00029
Se7 0.00021 0.00000 -0.00043
Se8 -0.00012 0.00000 0.00032
Se9 0.00038 0.00000 -0.00031
Se10 0.00033 0.00001 -0.00052
Se11 0.00050 -0.00001 -0.00059
Se12 0.00089 0.00001 0.00033
Se13 -0.00034 -0.00004 0.00126
Se14 -0.00008 0.00000 0.00016
Se15 0.00066 -0.00012 0.00018
Se16 -0.00127 -0.00001 0.00111
Se17 0.00174 -0.00100 0.00758
Se18 0.00167 -0.00245 -0.00977

Se1 moved by -0.00093 0.00093 -0.01494; energy -113590.265849
O1 -0.00323 -0.00001 -0.00289
O2 0.00013 0.00000 -0.00604
Si1 0.03264 0.00693 -0.03329
Si2 0.00253 -0.00005 0.00419
Si3 0.00139 0.00000 0.00366
Si4 0.00090 0.00000 0.00627
Si5 -0.00118 0.00001 0.00164
Si6 0.00069 0.00000 0.00030
Ti1 -0.00066 0.00000 -0.00072
Ti2 0.00026 -0.00002 0.00113
Ti3 0.00157 0.00003 -0.00059
Ti4 0.00252 0.00017 -0.00765
Se1 -0.03035 -0.00818 0.06195
Se2 -0.01055 0.00021 0.00204
Se3 -0.00346 -0.00008 -0.00717
Se4 0.00013 0.00000 0.00036
Se5 -0.00047 0.00000 -0.00100
Se6 -0.00112 0.00000 -0.00105
Se7 0.00036 0.00000 -0.00023
Se8 -0.00034 0.00000 0.00009
Se9 0.00036 0.00000 -0.00052
Se10 0.00009 0.00001 -0.00088
Se11 0.00037 0.00000 -0.00092
Se12 0.00058 0.00000 -0.00015
Se13 -0.00071 0.00001 0.00004
Se14 0.00013 0.00000 -0.00076
Se15 0.00067 0.00004 0.00010
Se16 0.00150 0.00001 -0.00486
Se17 -0.00536 0.00027 -0.00156
Se18 0.01060 0.00064 -0.01148

Se1 moved by 0.00093 -0.00093 0.01494; energy -113590.265791
O1 0.00220 0.00002 0.00312
O2 -0.00260 0.00000 0.00359
Si1 -0.03388 -0.00675 0.03671
Si2 -0.00204 0.00004 -0.00409
Si3 0.00087 0.00000 -0.00507
Si4 -0.00136 0.00000 -0.00306
Si5 -0.00167 0.00001 0.00077
Si6 0.00003 -0.00001 -0.00115
Ti1 -0.00084 0.00000 -0.00018
Ti2 -0.00009 -0.00002 0.00050
Ti3 -0.00110 -0.00004 -0.00056
Ti4 -0.00390 -0.00020 0.00673
Se1 0.03085 0.00796 -0.06343
Se2 0.00950 -0.00022 -0.00132
Se3 0.00554 0.00009 0.00850
Se4 -0.00007 0.00000 0.00087
Se5 0.00057 0.00000 0.00077
Se6 0.00143 0.00000 0.00084
Se7 0.00014 0.00000 -0.00054
Se8 -0.00002 0.00000 0.00036
Se9 0.00036 0.00000 -0.00025
Se10 0.00040 0.00001 -0.00042
Se11 0.00054 -0.00001 -0.00051
Se12 0.00110 0.00000 0.00036
Se13 0.00028 -0.00001 0.00122
Se14 -0.00017 0.00000 0.00080
Se15 -0.00107 -0.00002 0.00035
Se16 -0.00202 0.00000 0.00398
Se17 0.00648 -0.00026 0.00127
Se18 -0.00944 -0.00060 0.00984

Se2 moved by -0.01455 0.00363 -0.00002; energy -113590.264838
O1 -0.00707 -0.00042 -0.02660
O2 0.00068 0.00005 -0.00516
Si1 -0.14540 0.00170 -0.05395
Si2 -0.04286 0.00184 0.05916
Si3 0.00216 -0.00014 0.00619
Si4 0.00003 0.00000 0.00375
Si5 -0.00130 0.00001 0.00140
Si6 0.00018 0.00000 -0.00024
Ti1 -0.00070 0.00000 -0.00057
Ti2 0.00015 -0.00002 0.00093
Ti3 -0.00047 0.00001 -0.00008
Ti4 -0.00482 0.00004 0.00321
Se1 -0.01259 0.00087 -0.00982
Se2 0.19930 -0.00519 0.01715
Se3 0.00359 0.00140 0.00826
Se4 -0.00072 0.00016 -0.00062
Se5 -0.00009 0.00000 -0.00040
Se6 -0.00046 0.00000 -0.00058
Se7 0.00031 0.00001 -0.00032
Se8 -0.00026 0.00000 0.00017
Se9 0.00037 0.00000 -0.00045
Se10 0.00018 0.00001 -0.00073
Se11 0.00042 0.00000 -0.00080
Se12 0.00080 0.00000 -0.00006
Se13 -0.00003 0.00000 0.00039
Se14 0.00001 0.00000 -0.00007
Se15 0.00006 0.00004 -0.00001
Se16 0.00036 0.00000 -0.00034
Se17 0.00214 0.00008 -0.00193
Se18 0.00602 -0.00043 0.00212

Se2 moved by 0.01455 -0.00363 0.00002; energy -113590.264837
O1 0.00590 0.00046 0.02679
O2 -0.00310 -0.00005 0.00261
Si1 0.13864 -0.00218 0.05180
Si2 0.04391 -0.00205 -0.05855
Si3 0.00008 0.00015 -0.00751
Si4 -0.00046 0.00000 -0.00042
Si5 -0.00154 0.00001 0.00103
Si6 0.00052 -0.00001 -0.00061
Ti1 -0.00080 0.00000 -0.00034
Ti2 0.00003 -0.00002 0.00070
Ti3 0.00083 -0.00003 -0.00101
Ti4 0.00326 -0.00007 -0.00307
Se1 0.01213 -0.00082 0.00817
Se2 -0.19400 0.00571 -0.01222
Se3 -0.00158 -0.00135 -0.00719
Se4 0.00079 -0.00016 0.00185
Se5 0.00018 0.00000 0.00014
Se6 0.00073 0.00000 0.00036
Se7 0.00019 0.00000 -0.00045
Se8 -0.00011 0.00000 0.00028
Se9 0.00035 0.00000 -0.00033
Se10 0.00030 0.00001 -0.00057
Se11 0.00049 -0.00001 -0.00064
Se12 0.00089 0.00000 0.00026
Se13 -0.00038 0.00000 0.00086
Se14 -0.00006 0.00000 0.00012
Se15 -0.00045 -0.00002 0.00043
Se16 -0.00090 0.00001 -0.00039
Se17 -0.00087 -0.00008 0.00149
Se18 -0.00497 0.00049 -0.00358

Se2 moved by -0.00093 0.00093 -0.01494; energy -113590.264816
O1 -0.01158 -0.00011 -0.02327
O2 0.00329 0.00001 -0.01204
Si1 -0.06089 0.00048 -0.04679
Si2 0.04669 0.00055 -0.10757
Si3 -0.00043 -0.00004 0.00846
Si4 0.00266 0.00000 0.01238
Si5 -0.00097 0.00001 0.00190
Si6 -0.00010 0.00000 0.00052
Ti1 -0.00044 0.00000 -0.00150
Ti2 0.00032 -0.00002 0.00121
Ti3 -0.00025 -0.00001 -0.00078
Ti4 0.00231 0.00000 -0.00273
Se1 -0.00528 0.00022 0.00074
Se2 0.02960 -0.00142 0.19851
Se3 0.00761 0.00035 -0.00908
Se4 0.00128 0.00004 -0.00003
Se5 -0.00125 0.00000 -0.00218
Se6 -0.00300 0.00000 -0.00207
Se7 0.00047 0.00000 0.00000
Se8 -0.00054 0.00000 0.00006
Se9 0.00043 0.00000 -0.00061
Se10 -0.00001 0.00001 -0.00095
Se11 0.00033 0.00000 -0.00103
Se12 0.00057 0.00000 -0.00048
Se13 0.00001 0.00000 -0.00011
Se14 0.00003 0.00000 -0.00021
Se15 0.00048 0.00001 0.00002
Se16 -0.00154 0.00000 -0.00044
Se17 0.00190 0.00002 -0.00010
Se18 -0.01172 -0.00011 -0.01184

Se2 moved by 0.00093 -0.00093 0.01494; energy -113590.264697
O1 0.01076 0.00012 0.02418
O2 -0.00579 -0.00001 0.00964
Si1 0.05804 -0.00053 0.04839
Si2 -0.04925 -0.00045 0.11546
Si3 0.00275 0.00004 -0.00989
Si4 -0.00313 0.00000 -0.00923
Si5 -0.00187 0.00001 0.00052
Si6 0.00080 -0.00001 -0.00136
Ti1 -0.00107 0.00000 0.00063
Ti2 -0.00015 -0.00002 0.00043
Ti3 0.00062 -0.00001 -0.00034
Ti4 -0.00374 -0.00003 0.00282
Se1 0.00517 -0.00022 -0.00203
Se2 -0.02488 0.00138 -0.20544
Se3 -0.00592 -0.00036 0.01032
Se4 -0.00122 -0.00004 0.00128
Se5 0.00134 0.00000 0.00195
Se6 0.00332 0.00000 0.00185
Se7 0.00002 0.00000 -0.00077
Se8 0.00017 0.00000 0.00038
Se9 0.00029 0.00000 -0.00017
Se10 0.00049 0.00001 -0.00036
Se11 0.00058 -0.00001 -0.00041
Se12 0.00112 0.00000 0.00068
Se13 -0.00042 0.00000 0.00136
Se14 -0.00007 0.00000 0.00025
Se15 -0.00087 0.00000 0.00041
Se16 0.00098 0.00000 -0.00028
Se17 -0.00067 -0.00002 -0.00033
Se18 0.01259 0.00013 0.01004

Se3 moved by -0.01455 0.00363 -0.00002; energy -113590.264951
O1 -0.01876 0.00247 -0.00567
O2 0.00177 0.00052 -0.00419
Si1 -0.00559 -0.00015 0.00122
Si2 -0.14820 0.02991 0.04932
Si3 -0.00309 -0.00030 0.01200
Si4 -0.00113 0.00002 0.00180
Si5 -0.00138 0.00001 0.00127
Si6 0.00034 0.00000 -0.00034
Ti1 -0.00066 -0.00001 -0.00032
Ti2 0.00009 -0.00002 0.00084
Ti3 0.00021 -0.00001 -0.00051
Ti4 -0.00154 -0.00005 0.00171
Se1 0.00108 -0.00033 -0.00517
Se2 0.00201 0.00135 0.00676
Se3 0.17270 -0.03470 -0.05740
Se4 -0.00201 0.00136 0.00144
Se5 0.00030 -0.00002 0.00033
Se6 0.00002 0.00000 -0.00049
Se7 0.00029 0.00001 -0.00043
Se8 -0.00022 0.00000 0.00019
Se9 0.00035 0.00000 -0.00043
Se10 0.00022 0.00001 -0.00068
Se11 0.00044 0.00000 -0.00075
Se12 0.00082 0.00000 0.00005
Se13 -0.00021 0.00000 0.00055
Se14 -0.00001 0.00000 -0.00005
Se15 -0.00016 0.00001 0.00021
Se16 -0.00001 0.00001 -0.00073
Se17 0.00076 0.00000 -0.00022
Se18 0.00154 -0.00009 -0.00030

Se3 moved by 0.01455 -0.00363 0.00002; energy -113590.264956
O1 0.01809 -0.00272 0.00605
O2 -0.00428 -0.00053 0.00167
Si1 0.00537 0.00015 0.00107
Si2 0.15092 -0.03299 -0.05150
Si3 0.00543 0.00028 -0.01335
Si4 0.00065 -0.00002 0.00148
Si5 -0.00147 0.00001 0.00114
Si6 0.00036 0.00000 -0.00052
Ti1 -0.00084 0.00001 -0.00058
Ti2 0.00008 -0.00002 0.00079
Ti3 0.00015 -0.00001 -0.00061
Ti4 0.00001 0.00002 -0.00164
Se1 -0.00117 0.00032 0.00375
Se2 -0.00316 -0.00141 -0.00607
Se3 -0.17331 0.03809 0.06061
Se4 0.00203 -0.00132 -0.00017
Se5 -0.00020 0.00002 -0.00057
Se6 0.00028 -0.00001 0.00027
Se7 0.00021 0.00000 -0.00034
Se8 -0.00015 0.00000 0.00026
Se9 0.00037 0.00000 -0.00035
Se10 0.00027 0.00001 -0.00062
Se11 0.00047 -0.00001 -0.00069
Se12 0.00087 0.00000 0.00015
Se13 -0.00020 0.00000 0.00071
Se14 -0.00004 0.00000 0.00010
Se15 -0.00022 0.00001 0.00022
Se16 -0.00054 -0.00001 0.00002
Se17 0.00050 0.00000 -0.00019
Se18 -0.00048 0.00012 -0.00109

Se3 moved by -0.00093 0.00093 -0.01494; energy -113590.265802
O1 -0.01820 0.00067 0.00225
O2 -0.00261 0.00013 -0.00894
Si1 0.00519 -0.00004 0.00315
Si2 0.05409 0.00824 -0.05493
Si3 0.00639 -0.00007 0.00968
Si4 0.00003 0.00001 0.00705
Si5 -0.00125 0.00001 0.00146
Si6 0.00023 0.00000 -0.00009
Ti1 -0.00068 0.00000 -0.00085
Ti2 0.00016 -0.00002 0.00096
Ti3 0.00007 -0.00001 -0.00026
Ti4 -0.00188 -0.00002 0.00096
Se1 -0.00402 -0.00008 -0.00868
Se2 0.00764 0.00036 -0.00951
Se3 -0.04847 -0.00951 0.06767
Se4 0.00179 0.00034 -0.00362
Se5 -0.00019 -0.00001 -0.00144
Se6 -0.00102 0.00000 -0.00100
Se7 0.00036 0.00001 -0.00021
Se8 -0.00032 0.00000 0.00016
Se9 0.00040 0.00000 -0.00046
Se10 0.00015 0.00001 -0.00076
Se11 0.00041 -0.00001 -0.00083
Se12 0.00074 0.00000 -0.00011
Se13 -0.00011 0.00000 0.00036
Se14 0.00000 0.00000 -0.00012
Se15 -0.00001 0.00001 0.00019
Se16 -0.00010 0.00001 -0.00074
Se17 0.00137 0.00000 -0.00045
Se18 -0.00016 -0.00001 -0.00088

Se3 moved by 0.00093 -0.00093 0.01494; energy -113590.265780
O1 0.01708 -0.00067 -0.00215
O2 0.00016 -0.00014 0.00657
Si1 -0.00529 0.00004 -0.00093
Si2 -0.05404 -0.00794 0.05648
Si3 -0.00404 0.00008 -0.01099
Si4 -0.00045 -0.00001 -0.00385
Si5 -0.00159 0.00001 0.00095
Si6 0.00047 0.00000 -0.00076
Ti1 -0.00082 0.00000 -0.00005
Ti2 0.00001 -0.00002 0.00067
Ti3 0.00029 -0.00001 -0.00086
Ti4 0.00034 0.00000 -0.00091
Se1 0.00378 0.00008 0.00706
Se2 -0.00858 -0.00035 0.01006
Se3 0.05083 0.00921 -0.06767
Se4 -0.00186 -0.00035 0.00489
Se5 0.00027 0.00001 0.00122
Se6 0.00132 0.00000 0.00080
Se7 0.00014 0.00000 -0.00056
Se8 -0.00005 0.00000 0.00029
Se9 0.00032 0.00000 -0.00031
Se10 0.00034 0.00001 -0.00054
Se11 0.00050 -0.00001 -0.00060
Se12 0.00095 0.00000 0.00032
Se13 -0.00030 0.00000 0.00090
Se14 -0.00004 0.00000 0.00017
Se15 -0.00037 0.00001 0.00024
Se16 -0.00045 0.00000 0.00002
Se17 -0.00012 0.00000 0.00004
Se18 0.00120 0.00004 -0.00049

Se4 moved by -0.01455 0.00363 -0.00002; energy -113590.264776
O1 -0.01136 0.00246 -0.01508
O2 -0.02005 0.00247 0.01222
Si1 -0.00042 0.00000 0.00035
Si2 0.00620 0.00012 0.00397
Si3 -0.16572 0.03499 -0.03526
Si4 -0.00134 -0.00005 -0.01185
Si5 -0.00148 0.00001 0.00111
Si6 0.00040 0.00000 -0.00055
Ti1 -0.00055 0.00005 -0.00002
Ti2 0.00007 -0.00005 0.00063
Ti3 0.00023 -0.00001 -0.00064
Ti4 -0.00067 -0.00001 -0.00023
Se1 -0.00002 0.00000 -0.00062
Se2 -0.00131 0.00015 0.00162
Se3 -0.00104 0.00131 0.00241
Se4 0.19577 -0.04278 0.04093
Se5 -0.00159 0.00094 0.00100
Se6 0.00049 0.00030 0.00149
Se7 0.00036 0.00006 -0.00053
Se8 -0.00012 0.00001 0.00042
Se9 0.00029 0.00001 -0.00042
Se10 0.00026 0.00001 -0.00061
Se11 0.00048 0.00000 -0.00067
Se12 0.00088 0.00000 0.00019
Se13 -0.00024 0.00000 0.00073
Se14 -0.00003 0.00000 0.00007
Se15 -0.00026 0.00001 0.00024
Se16 -0.00029 0.00000 -0.00029
Se17 0.00046 0.00000 -0.00015
Se18 0.00059 0.00001 -0.00045

Se4 moved by 0.01455 -0.00363 0.00002; energy -113590.264807
O1 0.01045 -0.00229 0.01522
O2 0.01726 -0.00224 -0.01450
Si1 0.00028 0.00000 0.00198
Si2 -0.00576 -0.00009 -0.00394
Si3 0.16478 -0.03159 0.03211
Si4 0.00085 0.00007 0.01518
Si5 -0.00136 0.00001 0.00130
Si6 0.00030 0.00000 -0.00030
Ti1 -0.00094 -0.00005 -0.00088
Ti2 0.00011 0.00001 0.00100
Ti3 0.00012 -0.00001 -0.00048
Ti4 -0.00086 -0.00001 0.00029
Se1 -0.00012 0.00001 -0.00080
Se2 0.00020 -0.00016 -0.00091
Se3 0.00300 -0.00136 -0.00139
Se4 -0.19231 0.03901 -0.03799
Se5 0.00170 -0.00097 -0.00122
Se6 -0.00017 -0.00030 -0.00173
Se7 0.00013 -0.00005 -0.00025
Se8 -0.00025 0.00000 0.00003
Se9 0.00043 -0.00001 -0.00035
Se10 0.00022 0.00001 -0.00069
Se11 0.00043 -0.00001 -0.00077
Se12 0.00081 0.00000 0.00002
Se13 -0.00017 0.00000 0.00053
Se14 -0.00001 0.00000 -0.00002
Se15 -0.00012 0.00001 0.00019
Se16 -0.00026 0.00000 -0.00043
Se17 0.00081 0.00000 -0.00027
Se18 0.00045 0.00002 -0.00094

Se4 moved by -0.00093 0.00093 -0.01494; energy -113590.265847
O1 -0.02711 0.00063 -0.01655
O2 0.01370 0.00060 -0.00050
Si1 0.00072 0.00000 0.00218
Si2 0.00965 0.00003 0.00498
Si3 -0.04665 0.00871 -0.03818
Si4 -0.00431 -0.00001 0.00816
Si5 -0.00132 0.00001 0.00134
Si6 0.00028 0.00000 -0.00024
Ti1 -0.00021 0.00001 -0.00014
Ti2 0.00006 -0.00002 0.00074
Ti3 0.00007 -0.00001 -0.00047
Ti4 -0.00083 -0.00001 0.00042
Se1 -0.00027 0.00000 -0.00094
Se2 -0.00187 0.00004 -0.00011
Se3 0.00172 0.00035 -0.00367
Se4 0.05248 -0.01069 0.05415
Se5 -0.00008 0.00024 -0.00277
Se6 0.00161 0.00007 -0.00467
Se7 0.00031 0.00002 -0.00060
Se8 -0.00026 0.00001 0.00029
Se9 0.00027 0.00000 -0.00053
Se10 0.00019 0.00001 -0.00070
Se11 0.00043 0.00000 -0.00077
Se12 0.00079 0.00000 -0.00001
Se13 -0.00015 0.00000 0.00048
Se14 -0.00001 0.00000 -0.00004
Se15 -0.00005 0.00001 0.00017
Se16 -0.00028 0.00000 -0.00048
Se17 0.00094 0.00000 -0.00029
Se18 0.00018 0.00001 -0.00125

Se4 moved by 0.00093 -0.00093 0.01494; energy -113590.265842
O1 0.02572 -0.00059 0.01652
O2 -0.01616 -0.00061 -0.00202
Si1 -0.00089 0.00000 0.00013
Si2 -0.00917 -0.00003 -0.00486
Si3 0.04983 -0.00841 0.03815
Si4 0.00384 0.00002 -0.00493
Si5 -0.00153 0.00001 0.00107
Si6 0.00043 0.00000 -0.00061
Ti1 -0.00129 -0.00001 -0.00076
Ti2 0.00011 -0.00001 0.00089
Ti3 0.00029 -0.00001 -0.00065
Ti4 -0.00070 -0.00001 -0.00036
Se1 0.00014 0.00000 -0.00047
Se2 0.00076 -0.00004 0.00088
Se3 0.00030 -0.00034 0.00470
Se4 -0.05306 0.01035 -0.05416
Se5 0.00023 -0.00025 0.00258
Se6 -0.00136 -0.00008 0.00456
Se7 0.00019 -0.00001 -0.00017
Se8 -0.00011 0.00000 0.00016
Se9 0.00045 -0.00001 -0.00025
Se10 0.00029 0.00001 -0.00060
Se11 0.00048 -0.00001 -0.00067
Se12 0.00090 0.00000 0.00022
Se13 -0.00026 0.00000 0.00078
Se14 -0.00003 0.00000 0.00009
Se15 -0.00033 0.00001 0.00026
Se16 -0.00027 0.00000 -0.00023
Se17 0.00032 0.00000 -0.00013
Se18 0.00087 0.00001 -0.00013

Se5 moved by -0.01455 0.00363 -0.00002; energy -113590.264900
O1 -0.00223 0.00009 -0.00160
O2 -0.01154 0.00225 0.01097
Si1 0.00075 0.00000 0.00257
Si2 -0.00021 0.00002 0.00175
Si3 0.00535 0.00018 -0.00375
Si4 -0.15780 0.02807 0.02436
Si5 -0.00148 0.00001 0.00114
Si6 0.00039 0.00000 -0.00053
Ti1 -0.00328 0.00039 0.00275
Ti2 -0.00021 0.00008 0.00066
Ti3 0.00000 -0.00001 -0.00062
Ti4 -0.00107 -0.00001 0.00038
Se1 -0.00024 0.00000 -0.00120
Se2 -0.00069 0.00000 -0.00087
Se3 0.00123 -0.00003 0.00028
Se4 -0.00163 0.00097 0.00057
Se5 0.18236 -0.03244 -0.02186
Se6 -0.01264 0.00091 -0.00745
Se7 -0.00001 -0.00059 -0.00415
Se8 0.00003 0.00022 -0.00094
Se9 0.00042 -0.00014 -0.00031
Se10 0.00027 0.00001 -0.00068
Se11 0.00050 -0.00001 -0.00069
Se12 0.00089 0.00000 0.00017
Se13 -0.00023 0.00000 0.00069
Se14 -0.00003 0.00000 0.00005
Se15 -0.00001 0.00001 0.00019
Se16 -0.00022 0.00000 -0.00046
Se17 0.00110 0.00000 -0.00025
Se18 0.00023 0.00001 -0.00121

Se5 moved by 0.01455 -0.00363 0.00002; energy -113590.264851
O1 0.00114 -0.00008 0.00178
O2 0.00897 -0.00243 -0.01349
Si1 -0.00092 0.00000 -0.00026
Si2 0.00074 -0.00002 -0.00164
Si3 -0.00300 -0.00022 0.00222
Si4 0.16117 -0.03130 -0.02226
Si5 -0.00137 0.00000 0.00127
Si6 0.00032 0.00000 -0.00032
Ti1 0.00184 -0.00041 -0.00364
Ti2 0.00039 -0.00012 0.00095
Ti3 0.00036 -0.00001 -0.00050
Ti4 -0.00045 -0.00001 -0.00033
Se1 0.00010 0.00000 -0.00021
Se2 -0.00042 0.00000 0.00163
Se3 0.00072 0.00002 0.00077
Se4 0.00165 -0.00094 0.00067
Se5 -0.18615 0.03590 0.02277
Se6 0.01310 -0.00097 0.00740
Se7 0.00045 0.00062 0.00335
Se8 -0.00041 -0.00022 0.00139
Se9 0.00029 0.00014 -0.00047
Se10 0.00021 0.00001 -0.00062
Se11 0.00042 0.00000 -0.00075
Se12 0.00080 0.00000 0.00004
Se13 -0.00018 0.00000 0.00057
Se14 -0.00001 0.00000 0.00000
Se15 -0.00037 0.00001 0.00023
Se16 -0.00033 0.00000 -0.00025
Se17 0.00015 0.00000 -0.00017
Se18 0.00081 0.00001 -0.00017

Se5 moved by -0.00093 0.00093 -0.01494; energy -113590.265942
O1 -0.00085 0.00002 -0.00347
O2 0.02702 0.00062 -0.01774
Si1 0.00134 0.00000 0.00357
Si2 0.00008 0.00000 0.00402
Si3 -0.00717 0.00005 0.00501
Si4 0.00100 0.00768 -0.02296
Si5 -0.00139 0.00001 0.00141
Si6 0.00025 0.00000 -0.00014
Ti1 -0.00457 0.00010 -0.00449
Ti2 0.00124 0.00001 0.00053
Ti3 -0.00003 -0.00001 -0.00040
Ti4 -0.00111 -0.00001 0.00083
Se1 -0.00037 0.00000 -0.00160
Se2 -0.00084 0.00000 -0.00175
Se3 0.00146 -0.00001 -0.00087
Se4 0.00104 0.00025 -0.00215
Se5 -0.01069 -0.00886 0.04727
Se6 -0.00597 0.00024 0.00152
Se7 -0.00285 -0.00015 -0.00578
Se8 -0.00027 0.00006 0.00128
Se9 0.00034 -0.00004 -0.00047
Se10 0.00018 0.00001 -0.00074
Se11 0.00039 -0.00001 -0.00069
Se12 0.00075 0.00000 -0.00007
Se13 -0.00012 0.00000 0.00039
Se14 0.00000 0.00000 -0.00008
Se15 0.00008 0.00001 0.00014
Se16 -0.00023 0.00000 -0.00060
Se17 0.00128 0.00000 -0.00037
Se18 0.00002 0.00001 -0.00159

Se5 moved by 0.00093 -0.00093 0.01494; energy -113590.265903
O1 -0.00019 -0.00002 0.00371
O2 -0.02927 -0.00058 0.01515
Si1 -0.00152 0.00000 -0.00126
Si2 0.00041 0.00000 -0.00393
Si3 0.00946 -0.00005 -0.00643
Si4 -0.00281 -0.00758 0.02682
Si5 -0.00145 0.00001 0.00101
Si6 0.00045 0.00000 -0.00071
Ti1 0.00321 -0.00011 0.00378
Ti2 -0.00111 -0.00004 0.00113
Ti3 0.00039 -0.00001 -0.00072
Ti4 -0.00042 -0.00001 -0.00078
Se1 0.00023 0.00000 0.00019
Se2 -0.00027 0.00000 0.00251
Se3 0.00050 0.00001 0.00188
Se4 -0.00104 -0.00024 0.00334
Se5 0.01180 0.00872 -0.04820
Se6 0.00623 -0.00025 -0.00181
Se7 0.00344 0.00017 0.00522
Se8 -0.00011 -0.00005 -0.00090
Se9 0.00038 0.00003 -0.00031
Se10 0.00031 0.00001 -0.00056
Se11 0.00053 0.00000 -0.00076
Se12 0.00094 0.00000 0.00028
Se13 -0.00029 0.00000 0.00087
Se14 -0.00004 0.00000 0.00013
Se15 -0.00046 0.00001 0.00029
Se16 -0.00032 0.00000 -0.00011
Se17 -0.00002 0.00000 -0.00004
Se18 0.00103 0.00001 0.00021

Se6 moved by -0.01455 0.00363 -0.00002; energy -113590.265170
O1 -0.00355 0.00005 -0.00572
O2 0.00289 -0.00074 -0.00580
Si1 0.00195 0.00000 0.00482
Si2 0.00117 0.00000 0.00588
Si3 -0.00014 -0.00017 0.00476
Si4 -0.12201 0.00150 -0.05832
Si5 -0.00253 0.00000 0.00016
Si6 0.00100 0.00000 -0.00235
Ti1 -0.01838 0.00153 0.01236
Ti2 -0.00152 -0.00048 0.00119
Ti3 -0.00060 -0.00001 -0.00157
Ti4 -0.00222 -0.00001 0.00027
Se1 -0.00046 0.00000 -0.00192
Se2 -0.00115 0.00000 -0.00267
Se3 0.00084 0.00000 -0.00061
Se4 0.00036 0.00030 0.00203
Se5 -0.01296 0.00095 -0.00532
Se6 0.15726 -0.00656 0.04907
Se7 -0.00356 0.00222 0.00612
Se8 -0.00326 0.00106 -0.00755
Se9 0.00196 0.00031 0.00425
Se10 0.00104 -0.00001 -0.00038
Se11 0.00057 0.00002 -0.00036
Se12 0.00140 0.00000 0.00120
Se13 -0.00070 0.00000 0.00194
Se14 -0.00016 0.00000 0.00064
Se15 0.00045 0.00001 0.00030
Se16 0.00006 0.00000 -0.00038
Se17 0.00245 0.00000 0.00002
Se18 -0.00019 0.00001 -0.00205

Se6 moved by 0.01455 -0.00363 0.00002; energy -113590.265112
O1 0.00250 -0.00005 0.00593
O2 -0.00540 0.00074 0.00325
Si1 -0.00212 0.00000 -0.00251
Si2 -0.00066 0.00000 -0.00576
Si3 0.00239 0.00017 -0.00614
Si4 0.11644 -0.00191 0.05689
Si5 -0.00030 0.00001 0.00226
Si6 -0.00031 -0.00001 0.00151
Ti1 0.01746 -0.00167 -0.01339
Ti2 0.00173 0.00046 0.00043
Ti3 0.00096 -0.00001 0.00046
Ti4 0.00069 -0.00001 -0.00022
Se1 0.00032 0.00000 0.00051
Se2 0.00003 0.00000 0.00342
Se3 0.00111 -0.00001 0.00165
Se4 -0.00030 -0.00030 -0.00080
Se5 0.01279 -0.00092 0.00496
Se6 -0.15198 0.00698 -0.04443
Se7 0.00400 -0.00208 -0.00676
Se8 0.00293 -0.00111 0.00810
Se9 -0.00137 -0.00032 -0.00510
Se10 -0.00056 0.00003 -0.00092
Se11 0.00034 -0.00003 -0.00108
Se12 0.00029 0.00000 -0.00099
Se13 0.00029 0.00000 -0.00069
Se14 0.00012 0.00000 -0.00059
Se15 -0.00084 0.00001 0.00012
Se16 -0.00061 0.00000 -0.00033
Se17 -0.00119 0.00000 -0.00044
Se18 0.00124 0.00001 0.00067

Se6 moved by -0.00093 0.00093 -0.01494; energy -113590.264884
O1 -0.00163 0.00001 -0.00454
O2 -0.01299 -0.00020 -0.02727
Si1 0.00159 0.00000 0.00305
Si2 0.00134 0.00000 0.00476
Si3 -0.00532 -0.00005 0.00474
Si4 -0.05781 0.00042 -0.05826
Si5 0.00237 0.00001 0.00628
Si6 -0.00229 0.00000 0.00639
Ti1 0.02676 0.00043 -0.06685
Ti2 0.00350 -0.00014 0.00340
Ti3 0.00129 -0.00001 0.00313
Ti4 0.00168 -0.00001 0.00344
Se1 -0.00050 0.00000 -0.00170
Se2 -0.00107 0.00000 -0.00174
Se3 0.00058 0.00000 -0.00043
Se4 0.00173 0.00008 -0.00407
Se5 -0.00845 0.00025 0.00176
Se6 0.06037 -0.00173 0.17801
Se7 0.00686 0.00054 -0.00669
Se8 -0.01057 0.00028 -0.01423
Se9 -0.00290 0.00008 -0.00738
Se10 -0.00178 0.00001 -0.00302
Se11 -0.00067 0.00000 -0.00288
Se12 -0.00126 0.00000 -0.00415
Se13 0.00162 0.00000 -0.00423
Se14 0.00051 0.00000 -0.00229
Se15 -0.00064 0.00001 -0.00044
Se16 -0.00103 0.00000 -0.00154
Se17 -0.00117 0.00000 -0.00170
Se18 -0.00013 0.00001 -0.00157

Se6 moved by 0.00093 -0.00093 0.01494; energy -113590.264937
O1 0.00061 -0.00001 0.00475
O2 0.01019 0.00018 0.02393
Si1 -0.00176 0.00000 -0.00074
Si2 -0.00084 0.00000 -0.00464
Si3 0.00745 0.00004 -0.00622
Si4 0.05392 -0.00046 0.06007
Si5 -0.00526 0.00001 -0.00391
Si6 0.00301 -0.00001 -0.00729
Ti1 -0.02977 -0.00039 0.07075
Ti2 -0.00338 0.00011 -0.00174
Ti3 -0.00092 -0.00001 -0.00426
Ti4 -0.00323 -0.00001 -0.00341
Se1 0.00036 0.00000 0.00029
Se2 -0.00004 0.00000 0.00250
Se3 0.00137 0.00000 0.00147
Se4 -0.00162 -0.00007 0.00519
Se5 0.00843 -0.00024 -0.00186
Se6 -0.05475 0.00176 -0.18103
Se7 -0.00657 -0.00056 0.00586
Se8 0.01050 -0.00028 0.01496
Se9 0.00365 -0.00008 0.00670
Se10 0.00229 0.00002 0.00173
Se11 0.00158 -0.00001 0.00146
Se12 0.00298 0.00000 0.00439
Se13 -0.00205 0.00000 0.00552
Se14 -0.00055 0.00000 0.00236
Se15 0.00025 0.00001 0.00086
Se16 0.00048 0.00000 0.00083
Se17 0.00245 0.00000 0.00128
Se18 0.00118 0.00001 0.00018

Se7 moved by -0.01455 0.00363 -0.00002; energy -113590.265151
O1 -0.00024 0.00000 0.00055
O2 -0.00110 0.00014 -0.00088
Si1 -0.00026 0.00000 0.00097
Si2 0.00013 0.00000 -0.00036
Si3 0.00101 -0.00001 -0.00115
Si4 -0.00164 -0.00082 0.00219
Si5 -0.00364 0.00003 0.00181
Si6 0.00062 -0.00001 -0.00107
Ti1 -0.11836 0.01049 -0.00499
Ti2 -0.00334 -0.00024 0.00785
Ti3 0.00006 -0.00001 -0.00096
Ti4 -0.00104 -0.00001 -0.00034
Se1 -0.00002 0.00000 -0.00061
Se2 -0.00050 0.00000 0.00059
Se3 0.00102 0.00001 0.00062
Se4 0.00014 0.00006 0.00066
Se5 -0.00018 -0.00061 -0.00318
Se6 -0.00367 0.00211 0.00664
Se7 0.15030 -0.01640 0.00295
Se8 -0.01954 0.00447 -0.00647
Se9 -0.00239 0.00088 -0.00536
Se10 0.00091 -0.00015 -0.00078
Se11 0.00000 0.00005 0.00017
Se12 0.00117 0.00002 0.00041
Se13 -0.00040 0.00000 0.00114
Se14 -0.00013 0.00000 0.00021
Se15 -0.00015 0.00001 0.00028
Se16 -0.00019 0.00000 -0.00024
Se17 0.00083 0.00000 -0.00005
Se18 0.00059 0.00001 -0.00060

Se7 moved by 0.01455 -0.00363 0.00002; energy -113590.265128
O1 -0.00081 0.00000 -0.00034
O2 -0.00137 -0.00014 -0.00160
Si1 0.00009 0.00000 0.00134
Si2 0.00037 0.00000 0.00048
Si3 0.00126 0.00001 -0.00024
Si4 0.00118 0.00084 0.00104
Si5 0.00075 -0.00002 0.00064
Si6 0.00010 0.00001 0.00019
Ti1 0.12102 -0.01325 0.00452
Ti2 0.00350 0.00024 -0.00614
Ti3 0.00029 -0.00001 -0.00017
Ti4 -0.00050 -0.00001 0.00038
Se1 -0.00011 0.00000 -0.00081
Se2 -0.00062 0.00000 0.00016
Se3 0.00094 -0.00001 0.00041
Se4 -0.00009 -0.00006 0.00057
Se5 0.00028 0.00060 0.00292
Se6 0.00390 -0.00219 -0.00689
Se7 -0.15377 0.01928 -0.00413
Se8 0.01913 -0.00445 0.00693
Se9 0.00305 -0.00096 0.00455
Se10 -0.00039 0.00017 -0.00059
Se11 0.00090 -0.00007 -0.00159
Se12 0.00053 -0.00001 -0.00018
Se13 -0.00002 0.00000 0.00014
Se14 0.00009 0.00000 -0.00014
Se15 -0.00023 0.00001 0.00015
Se16 -0.00035 0.00000 -0.00047
Se17 0.00044 0.00000 -0.00036
Se18 0.00046 0.00001 -0.00078

Se7 moved by -0.00093 0.00093 -0.01494; energy -113590.265969
O1 -0.00016 0.00000 0.00083
O2 -0.00266 0.00004 -0.00055
Si1 -0.00035 0.00000 0.00064
Si2 0.00021 0.00000 -0.00070
Si3 0.00139 0.00000 -0.00102
Si4 0.00651 -0.00021 -0.00066
Si5 0.00017 0.00001 0.00004
Si6 0.00013 -0.00001 0.00007
Ti1 -0.01782 0.00300 -0.00987
Ti2 0.00101 -0.00008 -0.00029
Ti3 0.00033 -0.00001 -0.00028
Ti4 -0.00045 -0.00001 0.00010
Se1 -0.00002 0.00000 -0.00054
Se2 -0.00049 0.00000 0.00079
Se3 0.00093 0.00000 0.00071
Se4 -0.00012 0.00002 0.00041
Se5 -0.00388 -0.00016 -0.00570
Se6 0.00658 0.00056 -0.00646
Se7 0.01399 -0.00454 0.03944
Se8 -0.00210 0.00115 0.00058
Se9 -0.00733 0.00023 -0.00902
Se10 0.00291 -0.00003 -0.00644
Se11 0.00043 0.00001 -0.00112
Se12 0.00056 0.00000 -0.00011
Se13 -0.00006 0.00000 0.00029
Se14 0.00004 0.00000 -0.00012
Se15 -0.00031 0.00001 0.00018
Se16 -0.00035 0.00000 -0.00039
Se17 0.00028 0.00000 -0.00029
Se18 0.00061 0.00001 -0.00051

Se7 moved by 0.00093 -0.00093 0.01494; energy -113590.265977
O1 -0.00087 0.00000 -0.00056
O2 0.00014 -0.00003 -0.00188
Si1 0.00016 0.00000 0.00164
Si2 0.00028 0.00000 0.00076
Si3 0.00089 0.00000 -0.00042
Si4 -0.00673 0.00022 0.00377
Si5 -0.00306 0.00000 0.00243
Si6 0.00057 0.00000 -0.00090
Ti1 0.01537 -0.00309 0.00874
Ti2 -0.00084 0.00005 0.00208
Ti3 0.00003 -0.00001 -0.00083
Ti4 -0.00106 -0.00001 -0.00005
Se1 -0.00011 0.00000 -0.00086
Se2 -0.00062 0.00000 0.00000
Se3 0.00102 0.00000 0.00034
Se4 0.00016 -0.00001 0.00082
Se5 0.00384 0.00015 0.00521
Se6 -0.00618 -0.00055 0.00605
Se7 -0.01250 0.00463 -0.03988
Se8 0.00157 -0.00115 -0.00031
Se9 0.00822 -0.00025 0.00849
Se10 -0.00258 0.00005 0.00533
Se11 0.00048 -0.00002 -0.00032
Se12 0.00113 0.00000 0.00031
Se13 -0.00034 0.00000 0.00096
Se14 -0.00008 0.00000 0.00017
Se15 -0.00008 0.00001 0.00024
Se16 -0.00020 0.00000 -0.00032
Se17 0.00096 0.00000 -0.00013
Se18 0.00044 0.00001 -0.00086

Se8 moved by -0.01455 0.00363 -0.00002; energy -113590.265596
O1 -0.00085 0.00001 -0.00055
O2 -0.00104 -0.00013 -0.00226
Si1 0.00017 0.00000 0.00150
Si2 0.00037 0.00000 0.00072
Si3 0.00098 -0.00001 0.00000
Si4 0.00024 0.00050 0.00172
Si5 -0.00406 0.00026 0.00457
Si6 -0.00053 0.00000 0.00059
Ti1 -0.04864 0.00038 0.00406
Ti2 -0.02028 0.00499 0.02989
Ti3 0.00030 -0.00001 -0.00030
Ti4 -0.00058 -0.00001 0.00039
Se1 -0.00013 0.00000 -0.00086
Se2 -0.00063 0.00000 0.00003
Se3 0.00094 0.00000 0.00039
Se4 0.00009 0.00001 0.00054
Se5 0.00027 0.00022 -0.00022
Se6 -0.00293 0.00111 -0.01024
Se7 -0.01931 0.00455 -0.00099
Se8 0.09100 -0.01202 -0.02782
Se9 -0.00068 0.00005 0.01075
Se10 0.00164 0.00015 -0.00973
Se11 0.00209 -0.00006 0.00107
Se12 0.00107 -0.00001 -0.00162
Se13 0.00008 0.00000 0.00038
Se14 0.00004 0.00001 -0.00053
Se15 -0.00025 0.00001 0.00015
Se16 -0.00032 0.00000 -0.00045
Se17 0.00053 0.00000 -0.00035
Se18 0.00043 0.00001 -0.00084

Se8 moved by 0.01455 -0.00363 0.00002; energy -113590.265604
O1 -0.00020 -0.00001 0.00075
O2 -0.00142 0.00013 -0.00023
Si1 -0.00033 0.00000 0.00082
Si2 0.00013 0.00000 -0.00058
Si3 0.00129 0.00001 -0.00138
Si4 -0.00072 -0.00049 0.00151
Si5 0.00123 -0.00025 -0.00214
Si6 0.00124 -0.00001 -0.00146
Ti1 0.04515 0.00025 -0.00508
Ti2 0.02115 -0.00513 -0.02895
Ti3 0.00006 -0.00001 -0.00082
Ti4 -0.00095 -0.00001 -0.00034
Se1 -0.00001 0.00000 -0.00056
Se2 -0.00049 0.00000 0.00071
Se3 0.00101 0.00000 0.00065
Se4 -0.00004 -0.00001 0.00069
Se5 -0.00017 -0.00022 -0.00003
Se6 0.00325 -0.00106 0.00992
Se7 0.01937 -0.00436 0.00019
Se8 -0.08958 0.01120 0.02905
Se9 0.00138 0.00002 -0.01142
Se10 -0.00118 -0.00013 0.00850
Se11 -0.00121 0.00005 -0.00252
Se12 0.00062 0.00002 0.00184
Se13 -0.00050 0.00000 0.00089
Se14 -0.00008 0.00000 0.00058
Se15 -0.00013 0.00000 0.00027
Se16 -0.00023 0.00000 -0.00026
Se17 0.00073 0.00000 -0.00006
Se18 0.00062 0.00001 -0.00055

Se8 moved by -0.00093 0.00093 -0.01494; energy -113590.264804
O1 -0.00056 0.00000 -0.00034
O2 -0.00075 -0.00003 -0.00360
Si1 0.00014 0.00000 0.00100
Si2 0.00036 0.00000 0.00041
Si3 0.00021 0.00000 -0.00029
Si4 -0.00107 0.00013 -0.00011
Si5 0.00079 0.00007 0.00215
Si6 -0.00101 0.00000 0.00311
Ti1 0.01315 0.00000 -0.01382
Ti2 0.02152 0.00133 -0.14277
Ti3 0.00091 -0.00001 0.00159
Ti4 0.00085 -0.00001 0.00163
Se1 -0.00016 0.00000 -0.00084
Se2 -0.00061 0.00000 0.00023
Se3 0.00094 0.00000 0.00046
Se4 0.00023 0.00000 0.00067
Se5 -0.00114 0.00006 0.00105
Se6 -0.00812 0.00029 -0.01493
Se7 -0.00780 0.00116 0.00039
Se8 -0.02304 -0.00303 0.19243
Se9 0.01185 0.00000 -0.00371
Se10 -0.00436 0.00004 -0.01185
Se11 -0.00147 -0.00002 -0.00475
Se12 -0.00014 0.00000 -0.00195
Se13 0.00074 0.00000 -0.00221
Se14 0.00027 0.00000 -0.00115
Se15 -0.00059 0.00001 -0.00013
Se16 -0.00075 0.00000 -0.00095
Se17 -0.00079 0.00000 -0.00099
Se18 0.00041 0.00001 -0.00071

Se8 moved by 0.00093 -0.00093 0.01494; energy -113590.264824
O1 -0.00044 0.00000 0.00065
O2 -0.00175 0.00003 0.00119
Si1 -0.00034 0.00000 0.00125
Si2 0.00013 0.00000 -0.00039
Si3 0.00204 0.00000 -0.00121
Si4 0.00053 -0.00013 0.00317
Si5 -0.00366 -0.00006 0.00030
Si6 0.00171 -0.00001 -0.00394
Ti1 -0.01462 -0.00002 0.01317
Ti2 -0.02294 -0.00127 0.15465
Ti3 -0.00054 -0.00001 -0.00270
Ti4 -0.00237 -0.00001 -0.00159
Se1 0.00004 0.00000 -0.00055
Se2 -0.00049 0.00000 0.00059
Se3 0.00102 0.00000 0.00060
Se4 -0.00018 0.00000 0.00058
Se5 0.00123 -0.00006 -0.00127
Se6 0.00831 -0.00027 0.01454
Se7 0.00841 -0.00114 -0.00128
Se8 0.02441 0.00294 -0.20207
Se9 -0.01136 -0.00001 0.00273
Se10 0.00499 -0.00003 0.01072
Se11 0.00242 0.00001 0.00336
Se12 0.00183 0.00000 0.00214
Se13 -0.00115 0.00000 0.00346
Se14 -0.00030 0.00000 0.00120
Se15 0.00020 0.00001 0.00056
Se16 0.00020 0.00000 0.00024
Se17 0.00202 0.00000 0.00057
Se18 0.00065 0.00001 -0.00065

Se9 moved by -0.01455 0.00363 -0.00002; energy -113590.265188
O1 -0.00049 0.00000 0.00027
O2 -0.00168 0.00000 -0.00080
Si1 -0.00010 0.00000 0.00095
Si2 0.00024 0.00000 -0.00010
Si3 0.00143 0.00000 -0.00076
Si4 0.00042 -0.00008 0.00148
Si5 -0.00265 0.00032 0.00723
Si6 -0.00099 -0.00002 0.00076
Ti1 -0.01490 0.00338 0.00886
Ti2 -0.09895 0.01008 0.02166
Ti3 0.00041 -0.00001 0.00014
Ti4 -0.00017 -0.00001 0.00060
Se1 -0.00008 0.00000 -0.00070
Se2 -0.00055 0.00000 0.00045
Se3 0.00097 0.00000 0.00056
Se4 -0.00004 0.00001 0.00053
Se5 0.00012 -0.00014 -0.00014
Se6 0.00178 0.00031 -0.00339
Se7 -0.00248 0.00095 -0.00784
Se8 -0.00124 0.00000 0.01152
Se9 0.14205 -0.02023 -0.02457
Se10 -0.02311 0.00470 -0.00833
Se11 -0.00084 0.00058 -0.00563
Se12 0.00090 0.00017 -0.00045
Se13 0.00015 0.00001 -0.00004
Se14 0.00004 -0.00002 -0.00067
Se15 -0.00039 0.00001 0.00009
Se16 -0.00045 0.00001 -0.00057
Se17 0.00009 0.00000 -0.00047
Se18 0.00052 0.00001 -0.00064

Se9 moved by 0.01455 -0.00363 0.00002; energy -113590.265204
O1 -0.00055 0.00000 -0.00005
O2 -0.00078 0.00000 -0.00168
Si1 -0.00008 0.00000 0.00136
Si2 0.00026 0.00000 0.00021
Si3 0.00083 0.00000 -0.00064
Si4 -0.00086 0.00009 0.00173
Si5 -0.00015 -0.00030 -0.00479
Si6 0.00167 0.00002 -0.00160
Ti1 0.01338 -0.00343 -0.00971
Ti2 0.10239 -0.01259 -0.02037
Ti3 -0.00005 -0.00001 -0.00125
Ti4 -0.00136 -0.00001 -0.00054
Se1 -0.00005 0.00000 -0.00071
Se2 -0.00057 0.00000 0.00031
Se3 0.00099 0.00000 0.00048
Se4 0.00009 -0.00001 0.00070
Se5 -0.00002 0.00014 -0.00009
Se6 -0.00156 -0.00032 0.00322
Se7 0.00295 -0.00090 0.00699
Se8 0.00082 -0.00003 -0.01119
Se9 -0.14465 0.02270 0.02427
Se10 0.02377 -0.00463 0.00696
Se11 0.00175 -0.00060 0.00423
Se12 0.00081 -0.00016 0.00065
Se13 -0.00056 0.00000 0.00130
Se14 -0.00007 0.00003 0.00071
Se15 0.00001 0.00001 0.00033
Se16 -0.00010 0.00000 -0.00015
Se17 0.00116 0.00000 0.00005
Se18 0.00053 0.00001 -0.00074

Se9 moved by -0.00093 0.00093 -0.01494; energy -113590.265673
O1 -0.00077 0.00000 -0.00026
O2 -0.00144 0.00000 -0.00146
Si1 0.00014 0.00000 0.00115
Si2 0.00033 0.00000 0.00043
Si3 0.00142 0.00000 -0.00024
Si4 -0.00009 -0.00002 0.00187
Si5 0.00177 0.00009 -0.00148
Si6 -0.00005 -0.00001 0.00223
Ti1 -0.00596 0.00087 -0.02676
Ti2 0.01436 0.00291 -0.02960
Ti3 0.00071 -0.00001 0.00103
Ti4 0.00039 -0.00001 0.00118
Se1 -0.00015 0.00000 -0.00084
Se2 -0.00062 0.00000 0.00017
Se3 0.00094 0.00000 0.00045
Se4 -0.00002 0.00000 0.00047
Se5 0.00013 -0.00004 -0.00021
Se6 0.00508 0.00008 -0.00775
Se7 -0.00507 0.00024 -0.00941
Se8 0.01120 0.00001 -0.00303
Se9 -0.01534 -0.00555 0.07975
Se10 -0.00122 0.00122 0.00258
Se11 -0.00538 0.00014 -0.00287
Se12 -0.00006 0.00004 -0.00281
Se13 0.00049 0.00000 -0.00161
Se14 0.00019 0.00000 -0.00064
Se15 -0.00042 0.00001 -0.00003
Se16 -0.00062 0.00000 -0.00079
Se17 -0.00036 0.00000 -0.00079
Se18 0.00042 0.00001 -0.00074

Se9 moved by 0.00093 -0.00093 0.01494; energy -113590.265716
O1 -0.00027 0.00000 0.00049
O2 -0.00103 0.00000 -0.00101
Si1 -0.00031 0.00000 0.00115
Si2 0.00016 0.00000 -0.00032
Si3 0.00086 0.00000 -0.00116
Si4 -0.00033 0.00002 0.00135
Si5 -0.00461 -0.00007 0.00401
Si6 0.00073 0.00000 -0.00303
Ti1 0.00443 -0.00088 0.02296
Ti2 -0.01481 -0.00291 0.03177
Ti3 -0.00034 -0.00001 -0.00212
Ti4 -0.00190 -0.00001 -0.00111
Se1 0.00002 0.00000 -0.00057
Se2 -0.00050 0.00000 0.00059
Se3 0.00102 0.00000 0.00059
Se4 0.00006 0.00000 0.00076
Se5 -0.00004 0.00004 -0.00003
Se6 -0.00476 -0.00008 0.00734
Se7 0.00543 -0.00023 0.00842
Se8 -0.01144 0.00001 0.00338
Se9 0.01676 0.00549 -0.07780
Se10 0.00158 -0.00118 -0.00399
Se11 0.00640 -0.00016 0.00150
Se12 0.00171 -0.00004 0.00306
Se13 -0.00089 0.00000 0.00284
Se14 -0.00022 0.00001 0.00067
Se15 0.00003 0.00001 0.00044
Se16 0.00006 0.00000 0.00008
Se17 0.00160 0.00000 0.00036
Se18 0.00063 0.00001 -0.00064

Se10 moved by -0.01455 0.00363 -0.00002; energy -113590.265365
O1 -0.00076 0.00000 -0.00033
O2 -0.00103 0.00000 -0.00164
Si1 0.00016 0.00000 0.00118
Si2 0.00032 0.00000 0.00050
Si3 0.00114 0.00000 -0.00026
Si4 -0.00061 -0.00001 0.00177
Si5 -0.02082 0.00244 0.03456
Si6 -0.00408 -0.00036 0.00473
Ti1 -0.00473 0.00031 0.00378
Ti2 -0.07282 0.00420 -0.01154
Ti3 0.00093 -0.00002 0.00074
Ti4 0.00040 -0.00002 0.00129
Se1 -0.00015 0.00000 -0.00085
Se2 -0.00062 0.00000 0.00014
Se3 0.00095 0.00000 0.00043
Se4 0.00005 0.00000 0.00056
Se5 0.00008 0.00000 -0.00019
Se6 0.00095 -0.00002 -0.00214
Se7 0.00086 -0.00016 0.00225
Se8 0.00120 0.00013 -0.00445
Se9 -0.02334 0.00468 -0.00033
Se10 0.11949 -0.01323 -0.01576
Se11 0.00118 0.00241 0.00794
Se12 0.00203 -0.00026 -0.01616
Se13 0.00096 0.00005 -0.00091
Se14 -0.00049 -0.00018 -0.00291
Se15 -0.00069 0.00000 -0.00012
Se16 -0.00063 0.00001 -0.00070
Se17 -0.00037 0.00000 -0.00084
Se18 0.00042 0.00001 -0.00076

Se10 moved by 0.01455 -0.00363 0.00002; energy -113590.265427
O1 -0.00029 0.00000 0.00054
O2 -0.00143 0.00000 -0.00084
Si1 -0.00033 0.00000 0.00113
Si2 0.00017 0.00000 -0.00038
Si3 0.00114 0.00000 -0.00114
Si4 0.00014 0.00001 0.00146
Si5 0.01854 -0.00253 -0.03269
Si6 0.00478 0.00036 -0.00552
Ti1 0.00328 -0.00030 -0.00468
Ti2 0.07070 -0.00307 0.01247
Ti3 -0.00057 0.00000 -0.00184
Ti4 -0.00193 -0.00001 -0.00123
Se1 0.00002 0.00000 -0.00056
Se2 -0.00050 0.00000 0.00062
Se3 0.00100 0.00000 0.00061
Se4 0.00000 0.00000 0.00067
Se5 0.00002 0.00000 -0.00006
Se6 -0.00065 0.00001 0.00193
Se7 -0.00043 0.00016 -0.00299
Se8 -0.00161 -0.00015 0.00485
Se9 0.02357 -0.00464 -0.00051
Se10 -0.11677 0.01203 0.01567
Se11 -0.00026 -0.00231 -0.00935
Se12 -0.00033 0.00027 0.01641
Se13 -0.00137 -0.00004 0.00216
Se14 0.00047 0.00020 0.00296
Se15 0.00030 0.00001 0.00054
Se16 0.00008 -0.00001 -0.00002
Se17 0.00162 -0.00001 0.00041
Se18 0.00063 0.00001 -0.00062

Se10 moved by -0.00093 0.00093 -0.01494; energy -113590.264757
O1 -0.00080 0.00000 -0.00044
O2 -0.00097 0.00000 -0.00189
Si1 0.00026 0.00000 0.00106
Si2 0.00034 0.00000 0.00060
Si3 0.00104 0.00000 -0.00015
Si4 -0.00054 0.00000 0.00155
Si5 0.02258 0.00069 -0.14178
Si6 -0.00480 -0.00009 0.00470
Ti1 0.00278 0.00008 0.00424
Ti2 -0.00268 0.00092 -0.01877
Ti3 0.00113 -0.00001 0.00194
Ti4 0.00126 -0.00002 0.00224
Se1 -0.00020 0.00000 -0.00093
Se2 -0.00064 0.00000 0.00008
Se3 0.00095 0.00000 0.00041
Se4 0.00007 0.00000 0.00057
Se5 0.00002 0.00000 -0.00022
Se6 0.00047 -0.00001 -0.00259
Se7 0.00017 -0.00004 -0.00616
Se8 -0.00957 0.00004 -0.01096
Se9 -0.00897 0.00122 0.00338
Se10 -0.00777 -0.00330 0.19772
Se11 0.00715 0.00060 -0.01116
Se12 -0.00095 -0.00006 -0.01563
Se13 0.00135 0.00001 -0.00189
Se14 0.00078 -0.00004 -0.00257
Se15 -0.00088 0.00001 -0.00025
Se16 -0.00083 0.00001 -0.00112
Se17 -0.00112 0.00000 -0.00121
Se18 0.00036 0.00001 -0.00076

Se10 moved by 0.00093 -0.00093 0.01494; energy -113590.264761
O1 -0.00023 0.00000 0.00069
O2 -0.00151 0.00000 -0.00055
Si1 -0.00045 0.00000 0.00124
Si2 0.00015 0.00000 -0.00051
Si3 0.00123 0.00000 -0.00128
Si4 0.00008 0.00000 0.00165
Si5 -0.02743 -0.00058 0.15446
Si6 0.00559 0.00009 -0.00557
Ti1 -0.00414 -0.00008 -0.00516
Ti2 0.00327 -0.00094 0.02077
Ti3 -0.00077 -0.00001 -0.00308
Ti4 -0.00282 -0.00001 -0.00222
Se1 0.00007 0.00000 -0.00048
Se2 -0.00047 0.00000 0.00069
Se3 0.00101 0.00000 0.00064
Se4 -0.00002 0.00000 0.00067
Se5 0.00008 0.00000 -0.00003
Se6 -0.00020 0.00000 0.00245
Se7 0.00028 0.00005 0.00526
Se8 0.00894 -0.00003 0.01104
Se9 0.00971 -0.00118 -0.00417
Se10 0.01006 0.00318 -0.20995
Se11 -0.00649 -0.00062 0.01009
Se12 0.00280 0.00007 0.01623
Se13 -0.00178 -0.00001 0.00318
Se14 -0.00082 0.00005 0.00266
Se15 0.00049 0.00001 0.00068
Se16 0.00029 0.00000 0.00041
Se17 0.00239 0.00000 0.00080
Se18 0.00069 0.00001 -0.00062

Se11 moved by -0.01455 0.00363 -0.00002; energy -113590.265017
O1 -0.00064 0.00000 -0.00011
O2 -0.00114 -0.00001 -0.00149
Si1 0.00005 0.00000 0.00114
Si2 0.00029 0.00000 0.00028
Si3 0.00111 0.00000 -0.00047
Si4 -0.00038 0.00001 0.00153
Si5 -0.13975 0.02681 0.04617
Si6 -0.00113 -0.00030 0.00885
Ti1 -0.00104 0.00008 0.00205
Ti2 -0.00669 0.00054 0.01099
Ti3 0.00089 0.00000 0.00006
Ti4 -0.00007 -0.00003 0.00069
Se1 -0.00011 0.00000 -0.00078
Se2 -0.00059 0.00000 0.00026
Se3 0.00097 0.00000 0.00047
Se4 0.00005 0.00000 0.00059
Se5 0.00009 -0.00001 -0.00019
Se6 0.00026 0.00002 -0.00120
Se7 -0.00022 0.00006 -0.00037
Se8 0.00147 -0.00005 -0.00177
Se9 -0.00092 0.00060 -0.00609
Se10 0.00093 0.00232 0.00593
Se11 0.16269 -0.03131 -0.05853
Se12 -0.01535 0.00048 -0.00225
Se13 0.00033 0.00022 -0.00233
Se14 -0.00065 0.00049 -0.00153
Se15 -0.00050 0.00000 -0.00005
Se16 -0.00040 0.00003 -0.00054
Se17 0.00000 0.00000 -0.00060
Se18 0.00046 0.00001 -0.00072

Se11 moved by 0.01455 -0.00363 0.00002; energy -113590.265040
O1 -0.00041 0.00000 0.00033
O2 -0.00132 0.00001 -0.00097
Si1 -0.00022 0.00000 0.00116
Si2 0.00021 0.00000 -0.00017
Si3 0.00117 0.00000 -0.00094
Si4 -0.00008 -0.00001 0.00169
Si5 0.13966 -0.02968 -0.04569
Si6 0.00189 0.00030 -0.00968
Ti1 -0.00044 -0.00009 -0.00296
Ti2 0.00671 -0.00055 -0.00939
Ti3 -0.00053 -0.00002 -0.00119
Ti4 -0.00147 0.00000 -0.00066
Se1 -0.00003 0.00000 -0.00063
Se2 -0.00052 0.00000 0.00050
Se3 0.00099 0.00000 0.00056
Se4 0.00000 0.00000 0.00064
Se5 0.00001 0.00001 -0.00005
Se6 0.00003 -0.00003 0.00101
Se7 0.00069 -0.00005 -0.00038
Se8 -0.00184 0.00006 0.00223
Se9 0.00166 -0.00058 0.00522
Se10 -0.00052 -0.00240 -0.00724
Se11 -0.16456 0.03423 0.05905
Se12 0.01732 -0.00049 0.00248
Se13 -0.00076 -0.00022 0.00360
Se14 0.00057 -0.00048 0.00161
Se15 0.00012 0.00002 0.00048
Se16 -0.00015 -0.00002 -0.00017
Se17 0.00127 -0.00001 0.00018
Se18 0.00059 0.00001 -0.00066

Se11 moved by -0.00093 0.00093 -0.01494; energy -113590.265859
O1 -0.00081 0.00000 -0.00046
O2 -0.00093 0.00000 -0.00195
Si1 0.00026 0.00000 0.00115
Si2 0.00035 0.00000 0.00063
Si3 0.00103 0.00000 -0.00011
Si4 -0.00061 0.00000 0.00155
Si5 0.04665 0.00741 -0.04288
Si6 0.00300 -0.00008 0.00467
Ti1 -0.00078 0.00002 0.00274
Ti2 0.00382 0.00012 0.00447
Ti3 0.00049 -0.00001 0.00225
Ti4 0.00095 -0.00002 0.00173
Se1 -0.00020 0.00000 -0.00091
Se2 -0.00064 0.00000 0.00007
Se3 0.00095 0.00000 0.00040
Se4 0.00008 0.00000 0.00056
Se5 0.00008 0.00000 -0.00009
Se6 0.00053 0.00000 -0.00236
Se7 0.00111 0.00002 -0.00083
Se8 0.00179 -0.00001 -0.00414
Se9 -0.00483 0.00015 -0.00258
Se10 0.00925 0.00063 -0.01155
Se11 -0.04937 -0.00858 0.05497
Se12 -0.00882 0.00012 0.00391
Se13 -0.00132 0.00006 -0.00627
Se14 -0.00036 0.00013 -0.00180
Se15 -0.00026 0.00000 -0.00016
Se16 -0.00089 0.00001 -0.00127
Se17 -0.00086 0.00000 -0.00100
Se18 0.00037 0.00001 -0.00075

Se11 moved by 0.00093 -0.00093 0.01494; energy -113590.265898
O1 -0.00023 0.00000 0.00069
O2 -0.00153 0.00000 -0.00051
Si1 -0.00044 0.00000 0.00116
Si2 0.00015 0.00000 -0.00052
Si3 0.00125 0.00000 -0.00130
Si4 0.00015 0.00000 0.00167
Si5 -0.05006 -0.00712 0.04666
Si6 -0.00232 0.00007 -0.00554
Ti1 -0.00066 -0.00002 -0.00365
Ti2 -0.00359 -0.00016 -0.00319
Ti3 -0.00012 -0.00001 -0.00337
Ti4 -0.00248 -0.00001 -0.00168
Se1 0.00006 0.00000 -0.00050
Se2 -0.00047 0.00000 0.00069
Se3 0.00101 0.00000 0.00063
Se4 -0.00003 0.00000 0.00067
Se5 0.00001 0.00000 -0.00015
Se6 -0.00023 -0.00001 0.00216
Se7 -0.00063 -0.00001 0.00008
Se8 -0.00211 0.00002 0.00445
Se9 0.00545 -0.00015 0.00188
Se10 -0.00863 -0.00058 0.00996
Se11 0.05066 0.00827 -0.05715
Se12 0.01050 -0.00013 -0.00377
Se13 0.00096 -0.00006 0.00763
Se14 0.00032 -0.00012 0.00188
Se15 -0.00014 0.00001 0.00058
Se16 0.00034 0.00000 0.00056
Se17 0.00212 0.00000 0.00057
Se18 0.00068 0.00001 -0.00063

Se12 moved by -0.01455 0.00363 -0.00002; energy -113590.264718
O1 -0.00078 0.00000 -0.00037
O2 -0.00102 0.00000 -0.00175
Si1 0.00016 0.00000 0.00118
Si2 0.00033 0.00000 0.00053
Si3 0.00109 0.00000 -0.00022
Si4 -0.00058 0.00000 0.00163
Si5 -0.16744 0.00033 -0.03344
Si6 -0.02248 0.00168 0.01162
Ti1 -0.00170 0.00001 0.00262
Ti2 -0.00101 0.00003 0.00556
Ti3 0.00038 -0.00002 -0.00157
Ti4 0.00027 0.00004 0.00226
Se1 -0.00012 -0.00001 -0.00096
Se2 -0.00060 0.00000 0.00011
Se3 0.00095 0.00000 0.00042
Se4 0.00006 0.00000 0.00055
Se5 0.00009 0.00000 -0.00022
Se6 0.00072 0.00000 -0.00223
Se7 0.00057 0.00002 -0.00068
Se8 0.00005 -0.00001 -0.00077
Se9 0.00038 0.00016 -0.00127
Se10 0.00136 -0.00025 -0.00267
Se11 -0.01606 0.00050 -0.00920
Se12 0.21071 -0.00239 0.04015
Se13 0.00072 -0.00040 0.01062
Se14 -0.00381 0.00044 -0.02003
Se15 -0.00175 -0.00008 -0.00015
Se16 -0.00078 -0.00003 -0.00045
Se17 -0.00017 -0.00006 -0.00048
Se18 0.00041 0.00001 -0.00080

Se12 moved by 0.01455 -0.00363 0.00002; energy -113590.264843
O1 -0.00027 0.00000 0.00058
O2 -0.00144 0.00000 -0.00073
Si1 -0.00033 0.00000 0.00112
Si2 0.00017 0.00000 -0.00040
Si3 0.00117 0.00000 -0.00118
Si4 0.00010 0.00000 0.00159
Si5 0.15526 -0.00082 0.03224
Si6 0.02339 -0.00173 -0.01296
Ti1 0.00019 -0.00002 -0.00343
Ti2 0.00122 -0.00007 -0.00381
Ti3 0.00004 -0.00001 0.00055
Ti4 -0.00176 -0.00007 -0.00217
Se1 -0.00002 0.00001 -0.00046
Se2 -0.00052 0.00000 0.00064
Se3 0.00101 0.00000 0.00062
Se4 -0.00001 0.00000 0.00067
Se5 0.00000 0.00000 -0.00003
Se6 -0.00040 0.00000 0.00198
Se7 -0.00008 -0.00001 -0.00009
Se8 -0.00040 0.00002 0.00118
Se9 0.00029 -0.00017 0.00047
Se10 -0.00096 0.00029 0.00117
Se11 0.01660 -0.00047 0.00759
Se12 -0.19940 0.00288 -0.03563
Se13 -0.00112 0.00039 -0.00940
Se14 0.00369 -0.00043 0.02018
Se15 0.00133 0.00010 0.00053
Se16 0.00022 0.00004 -0.00029
Se17 0.00139 0.00005 0.00004
Se18 0.00063 0.00001 -0.00058

Se12 moved by -0.00093 0.00093 -0.01494; energy -113590.264776
O1 -0.00107 0.00000 -0.00094
O2 -0.00073 0.00000 -0.00236
Si1 0.00054 0.00000 0.00111
Si2 0.00042 0.00000 0.00112
Si3 0.00103 0.00000 0.00036
Si4 -0.00101 0.00000 0.00169
Si5 -0.03944 0.00015 -0.02493
Si6 0.00508 0.00048 -0.12201
Ti1 -0.00121 0.00000 0.00500
Ti2 0.00740 0.00000 0.00032
Ti3 0.00389 -0.00001 0.00449
Ti4 0.00279 0.00000 0.00300
Se1 -0.00030 0.00000 -0.00096
Se2 -0.00072 0.00000 -0.00020
Se3 0.00093 0.00000 0.00030
Se4 0.00011 0.00000 0.00049
Se5 0.00012 0.00000 -0.00031
Se6 0.00132 0.00000 -0.00456
Se7 0.00057 0.00001 -0.00063
Se8 -0.00194 0.00000 -0.00178
Se9 -0.00018 0.00004 -0.00337
Se10 -0.01651 -0.00006 -0.01590
Se11 -0.00298 0.00012 0.00278
Se12 0.05278 -0.00074 0.18825
Se13 0.00293 -0.00009 -0.01246
Se14 -0.00861 0.00013 -0.01358
Se15 -0.00134 -0.00002 -0.00124
Se16 -0.00153 -0.00001 -0.00060
Se17 -0.00255 -0.00002 -0.00228
Se18 0.00023 0.00001 -0.00082

Se12 moved by 0.00093 -0.00093 0.01494; energy -113590.264852
O1 0.00004 0.00000 0.00120
O2 -0.00174 0.00000 -0.00007
Si1 -0.00072 0.00000 0.00118
Si2 0.00007 0.00000 -0.00104
Si3 0.00124 0.00000 -0.00180
Si4 0.00055 0.00000 0.00150
Si5 0.03556 -0.00015 0.02750
Si6 -0.00400 -0.00039 0.13040
Ti1 -0.00027 -0.00001 -0.00593
Ti2 -0.00715 -0.00003 0.00132
Ti3 -0.00354 -0.00001 -0.00561
Ti4 -0.00435 -0.00003 -0.00297
Se1 0.00017 0.00000 -0.00045
Se2 -0.00039 0.00000 0.00098
Se3 0.00103 0.00000 0.00074
Se4 -0.00006 0.00000 0.00074
Se5 -0.00002 0.00000 0.00007
Se6 -0.00101 0.00000 0.00439
Se7 -0.00008 0.00000 -0.00014
Se8 0.00158 0.00001 0.00221
Se9 0.00093 -0.00004 0.00254
Se10 0.01675 0.00008 0.01413
Se11 0.00396 -0.00013 -0.00412
Se12 -0.05052 0.00062 -0.19768
Se13 -0.00346 0.00011 0.01396
Se14 0.00883 -0.00009 0.01409
Se15 0.00094 0.00003 0.00167
Se16 0.00100 0.00001 -0.00012
Se17 0.00383 0.00001 0.00186
Se18 0.00083 0.00001 -0.00056

Se13 moved by -0.01455 0.00363 -0.00002; energy -113590.265003
O1 -0.00029 0.00000 0.00057
O2 -0.00145 0.00000 -0.00074
Si1 -0.00059 0.00003 0.00142
Si2 0.00016 0.00000 -0.00048
Si3 0.00118 0.00000 -0.00118
Si4 0.00007 0.00000 0.00153
Si5 -0.00461 -0.00005 -0.00065
Si6 -0.13947 0.00110 0.04147
Ti1 -0.00037 0.00000 -0.00293
Ti2 -0.00122 -0.00002 -0.00072
Ti3 -0.01160 0.00356 -0.00420
Ti4 -0.00435 -0.00038 0.00394
Se1 0.00006 0.00004 -0.00120
Se2 -0.00039 0.00000 0.00057
Se3 0.00097 0.00000 0.00061
Se4 -0.00001 0.00000 0.00067
Se5 0.00002 0.00000 -0.00004
Se6 -0.00034 0.00000 0.00169
Se7 0.00006 0.00001 -0.00024
Se8 0.00010 0.00000 0.00111
Se9 0.00071 0.00000 0.00026
Se10 0.00140 0.00006 0.00079
Se11 0.00100 0.00022 -0.00187
Se12 0.00181 -0.00038 0.00304
Se13 0.17597 -0.00522 -0.05330
Se14 -0.01691 0.00061 0.00528
Se15 -0.00560 -0.00095 0.00899
Se16 -0.00180 0.00154 -0.00796
Se17 0.00452 -0.00015 0.00453
Se18 0.00097 0.00000 -0.00095

Se13 moved by 0.01455 -0.00363 0.00002; energy -113590.264910
O1 -0.00076 0.00000 -0.00036
O2 -0.00101 0.00000 -0.00174
Si1 0.00043 -0.00003 0.00089
Si2 0.00034 0.00000 0.00061
Si3 0.00109 0.00000 -0.00021
Si4 -0.00053 0.00000 0.00170
Si5 0.00182 0.00007 0.00309
Si6 0.14836 -0.00067 -0.04650
Ti1 -0.00114 0.00000 0.00208
Ti2 0.00142 -0.00002 0.00238
Ti3 0.01198 -0.00354 0.00276
Ti4 0.00288 0.00035 -0.00380
Se1 -0.00021 -0.00004 -0.00022
Se2 -0.00073 0.00000 0.00018
Se3 0.00098 0.00000 0.00043
Se4 0.00006 0.00000 0.00056
Se5 0.00007 0.00000 -0.00021
Se6 0.00065 0.00000 -0.00193
Se7 0.00044 0.00000 -0.00053
Se8 -0.00047 0.00000 -0.00068
Se9 0.00001 -0.00001 -0.00104
Se10 -0.00093 -0.00003 -0.00211
Se11 -0.00010 -0.00022 0.00043
Se12 -0.00005 0.00040 -0.00304
Se13 -0.18502 0.00481 0.05923
Se14 0.01727 -0.00064 -0.00534
Se15 0.00519 0.00096 -0.00841
Se16 0.00125 -0.00158 0.00724
Se17 -0.00337 0.00015 -0.00501
Se18 0.00007 0.00003 -0.00044

Se13 moved by -0.00093 0.00093 -0.01494; energy -113590.265252
O1 -0.00118 0.00000 -0.00117
O2 -0.00064 0.00000 -0.00261
Si1 0.00076 0.00001 0.00090
Si2 0.00047 0.00000 0.00135
Si3 0.00102 0.00000 0.00060
Si4 -0.00104 0.00000 0.00184
Si5 0.00342 -0.00001 0.00892
Si6 0.02697 0.00022 -0.02893
Ti1 -0.00173 0.00000 0.00642
Ti2 0.00182 -0.00002 0.00672
Ti3 0.00454 0.00091 -0.06712
Ti4 0.00422 -0.00011 0.00606
Se1 -0.00071 0.00001 -0.00128
Se2 -0.00078 0.00000 -0.00032
Se3 0.00090 0.00000 0.00026
Se4 0.00012 0.00000 0.00046
Se5 0.00011 0.00000 -0.00036
Se6 0.00148 0.00000 -0.00493
Se7 0.00075 0.00001 -0.00074
Se8 -0.00042 0.00000 -0.00255
Se9 -0.00030 0.00000 -0.00253
Se10 -0.00124 0.00002 -0.00299
Se11 -0.00257 0.00005 -0.00760
Se12 0.01131 -0.00010 -0.01370
Se13 -0.04656 -0.00130 0.13030
Se14 0.00382 0.00017 0.00249
Se15 0.00744 -0.00022 -0.00663
Se16 -0.00892 0.00040 -0.01556
Se17 -0.00317 -0.00004 -0.00671
Se18 0.00012 0.00001 -0.00065

Se13 moved by 0.00093 -0.00093 0.01494; energy -113590.265373
O1 0.00016 0.00000 0.00142
O2 -0.00183 0.00000 0.00018
Si1 -0.00095 -0.00001 0.00138
Si2 0.00003 0.00000 -0.00127
Si3 0.00125 0.00000 -0.00205
Si4 0.00057 0.00000 0.00134
Si5 -0.00628 0.00002 -0.00658
Si6 -0.02561 -0.00024 0.02805
Ti1 0.00024 0.00000 -0.00731
Ti2 -0.00167 -0.00002 -0.00509
Ti3 -0.00497 -0.00092 0.07105
Ti4 -0.00579 0.00008 -0.00604
Se1 0.00057 -0.00001 -0.00012
Se2 -0.00033 0.00000 0.00110
Se3 0.00106 0.00000 0.00078
Se4 -0.00008 0.00000 0.00077
Se5 -0.00001 0.00000 0.00012
Se6 -0.00117 0.00000 0.00476
Se7 -0.00025 0.00000 -0.00003
Se8 0.00006 0.00000 0.00298
Se9 0.00102 0.00000 0.00176
Se10 0.00175 0.00000 0.00170
Se11 0.00343 -0.00006 0.00606
Se12 -0.00939 0.00010 0.01361
Se13 0.04628 0.00129 -0.13421
Se14 -0.00395 -0.00016 -0.00229
Se15 -0.00806 0.00027 0.00721
Se16 0.00858 -0.00041 0.01511
Se17 0.00444 0.00004 0.00636
Se18 0.00094 0.00002 -0.00074

Se14 moved by -0.01455 0.00363 -0.00002; energy -113590.265016
O1 -0.00047 0.00000 0.00022
O2 -0.00128 0.00000 -0.00110
Si1 -0.00030 0.00000 0.00123
Si2 0.00022 0.00000 -0.00005
Si3 0.00115 0.00000 -0.00082
Si4 -0.00015 0.00000 0.00161
Si5 0.00151 0.00079 0.00151
Si6 -0.14096 0.02994 -0.04809
Ti1 -0.00057 0.00000 -0.00110
Ti2 -0.00057 0.00001 -0.00022
Ti3 -0.00146 -0.00059 -0.00821
Ti4 -0.00172 -0.00001 0.00072
Se1 -0.00001 0.00000 -0.00057
Se2 -0.00052 0.00000 0.00042
Se3 0.00099 0.00000 0.00054
Se4 0.00001 0.00000 0.00063
Se5 0.00004 0.00000 -0.00010
Se6 0.00001 0.00000 0.00043
Se7 0.00014 0.00000 -0.00032
Se8 -0.00012 0.00001 0.00050
Se9 0.00042 -0.00003 -0.00019
Se10 -0.00023 -0.00018 0.00015
Se11 -0.00014 0.00048 -0.00100
Se12 -0.00282 0.00045 -0.00817
Se13 -0.01737 0.00065 0.00550
Se14 0.16667 -0.03245 0.05253
Se15 -0.00212 0.00119 -0.00057
Se16 -0.00248 -0.00024 0.00522
Se17 0.00139 -0.00004 0.00009
Se18 0.00073 0.00001 -0.00078

Se14 moved by 0.01455 -0.00363 0.00002; energy -113590.265022
O1 -0.00058 0.00000 0.00000
O2 -0.00118 0.00000 -0.00136
Si1 0.00013 0.00000 0.00108
Si2 0.00028 0.00000 0.00017
Si3 0.00112 0.00000 -0.00058
Si4 -0.00031 0.00000 0.00162
Si5 -0.00447 -0.00074 0.00086
Si6 0.13874 -0.02701 0.04518
Ti1 -0.00093 -0.00001 0.00017
Ti2 0.00074 -0.00004 0.00185
Ti3 0.00177 0.00056 0.00714
Ti4 0.00017 -0.00002 -0.00066
Se1 -0.00013 0.00000 -0.00085
Se2 -0.00059 0.00000 0.00034
Se3 0.00096 0.00000 0.00050
Se4 0.00003 0.00000 0.00060
Se5 0.00005 0.00000 -0.00014
Se6 0.00029 0.00000 -0.00062
Se7 0.00036 0.00001 -0.00045
Se8 -0.00024 0.00000 -0.00004
Se9 0.00031 0.00002 -0.00058
Se10 0.00075 0.00019 -0.00145
Se11 0.00108 -0.00050 -0.00041
Se12 0.00471 -0.00042 0.00838
Se13 0.01681 -0.00060 -0.00419
Se14 -0.16378 0.02944 -0.05059
Se15 0.00176 -0.00117 0.00104
Se16 0.00196 0.00023 -0.00589
Se17 -0.00013 0.00004 -0.00051
Se18 0.00032 0.00001 -0.00061

Se14 moved by -0.00093 0.00093 -0.01494; energy -113590.265714
O1 -0.00085 0.00000 -0.00046
O2 -0.00095 0.00000 -0.00189
Si1 0.00045 0.00000 0.00096
Si2 0.00042 0.00000 0.00058
Si3 0.00108 0.00000 -0.00008
Si4 -0.00061 0.00000 0.00173
Si5 0.00868 0.00021 0.00157
Si6 -0.05546 0.00750 -0.04414
Ti1 -0.00115 0.00000 0.00272
Ti2 0.00221 -0.00001 0.00198
Ti3 -0.00431 -0.00016 0.00006
Ti4 0.00022 -0.00001 0.00172
Se1 -0.00020 0.00000 -0.00146
Se2 -0.00065 0.00000 0.00016
Se3 0.00091 0.00000 0.00038
Se4 0.00007 0.00000 0.00054
Se5 0.00008 0.00000 -0.00023
Se6 0.00078 0.00000 -0.00243
Se7 0.00042 0.00000 -0.00054
Se8 -0.00075 0.00000 -0.00089
Se9 -0.00034 -0.00001 -0.00098
Se10 -0.00281 -0.00004 -0.00304
Se11 -0.00119 0.00012 -0.00249
Se12 -0.02017 0.00012 -0.01316
Se13 0.00420 0.00016 0.00296
Se14 0.06347 -0.00815 0.06667
Se15 -0.00087 0.00031 -0.00221
Se16 0.00727 -0.00006 -0.00651
Se17 -0.00023 -0.00001 -0.00063
Se18 0.00028 0.00001 -0.00091

Se14 moved by 0.00093 -0.00093 0.01494; energy -113590.265773
O1 -0.00020 0.00000 0.00069
O2 -0.00151 0.00000 -0.00057
Si1 -0.00063 0.00000 0.00135
Si2 0.00007 0.00000 -0.00047
Si3 0.00119 0.00000 -0.00133
Si4 0.00015 0.00000 0.00148
Si5 -0.01147 -0.00018 0.00082
Si6 0.05614 -0.00715 0.04459
Ti1 -0.00035 0.00000 -0.00362
Ti2 -0.00204 -0.00002 -0.00036
Ti3 0.00480 0.00014 -0.00107
Ti4 -0.00172 -0.00002 -0.00164
Se1 0.00007 0.00000 0.00006
Se2 -0.00047 0.00000 0.00060
Se3 0.00105 0.00000 0.00066
Se4 -0.00002 0.00000 0.00069
Se5 0.00002 0.00000 -0.00001
Se6 -0.00047 0.00000 0.00223
Se7 0.00008 0.00001 -0.00023
Se8 0.00038 0.00000 0.00134
Se9 0.00106 0.00000 0.00021
Se10 0.00328 0.00006 0.00172
Se11 0.00210 -0.00013 0.00103
Se12 0.02156 -0.00011 0.01300
Se13 -0.00452 -0.00016 -0.00177
Se14 -0.06321 0.00777 -0.06769
Se15 0.00049 -0.00030 0.00266
Se16 -0.00808 0.00007 0.00588
Se17 0.00148 0.00001 0.00020
Se18 0.00078 0.00001 -0.00046

Se15 moved by -0.01455 0.00363 -0.00002; energy -113590.265190
O1 0.00016 0.00000 0.00146
O2 -0.00174 0.00000 0.00019
Si1 -0.00232 -0.00001 0.00117
Si2 0.00001 0.00000 -0.00138
Si3 0.00123 0.00000 -0.00220
Si4 -0.00075 0.00000 0.00008
Si5 -0.00019 0.00000 0.00188
Si6 0.00317 0.00096 -0.00048
Ti1 -0.00095 0.00000 0.00076
Ti2 0.00064 -0.00002 0.00151
Ti3 -0.10986 0.00974 -0.00493
Ti4 -0.00322 -0.00013 0.00709
Se1 -0.00095 0.00012 0.00020
Se2 -0.00030 0.00003 0.00104
Se3 0.00101 0.00000 0.00070
Se4 -0.00005 0.00000 0.00076
Se5 0.00023 0.00000 0.00013
Se6 0.00081 0.00000 -0.00059
Se7 0.00029 0.00000 -0.00050
Se8 -0.00024 0.00001 -0.00016
Se9 0.00016 0.00000 -0.00060
Se10 -0.00026 0.00001 -0.00130
Se11 0.00014 -0.00002 -0.00077
Se12 -0.00071 -0.00009 -0.00093
Se13 -0.00564 -0.00096 0.00846
Se14 -0.00197 0.00118 -0.00052
Se15 0.14298 -0.01682 0.00498
Se16 -0.02162 0.00514 -0.00816
Se17 -0.00206 0.00096 -0.00622
Se18 0.00201 -0.00012 -0.00170

Se15 moved by 0.01455 -0.00363 0.00002; energy -113590.265189
O1 -0.00117 0.00000 -0.00118
O2 -0.00074 0.00000 -0.00259
Si1 0.00210 0.00000 0.00116
Si2 0.00048 0.00000 0.00143
Si3 0.00104 0.00000 0.00073
Si4 0.00026 0.00000 0.00308
Si5 -0.00262 0.00001 0.00058
Si6 -0.00245 -0.00101 -0.00036
Ti1 -0.00056 0.00000 -0.00161
Ti2 -0.00044 -0.00001 0.00015
Ti3 0.11435 -0.01241 0.00417
Ti4 0.00170 0.00014 -0.00703
Se1 0.00079 -0.00013 -0.00160
Se2 -0.00081 -0.00003 -0.00024
Se3 0.00095 0.00000 0.00035
Se4 0.00009 0.00000 0.00048
Se5 -0.00013 0.00000 -0.00037
Se6 -0.00048 0.00000 0.00036
Se7 0.00021 0.00001 -0.00028
Se8 -0.00012 0.00000 0.00060
Se9 0.00056 0.00000 -0.00019
Se10 0.00073 0.00001 -0.00002
Se11 0.00076 0.00001 -0.00069
Se12 0.00237 0.00009 0.00110
Se13 0.00515 0.00096 -0.00729
Se14 0.00190 -0.00118 0.00057
Se15 -0.14732 0.01958 -0.00486
Se16 0.02106 -0.00516 0.00752
Se17 0.00327 -0.00103 0.00579
Se18 -0.00093 0.00015 0.00025

Se15 moved by -0.00093 0.00093 -0.01494; energy -113590.265997
O1 -0.00067 0.00000 -0.00022
O2 -0.00109 0.00000 -0.00158
Si1 0.00130 0.00000 -0.00011
Si2 0.00028 0.00000 0.00042
Si3 0.00110 0.00000 -0.00036
Si4 -0.00031 0.00000 0.00179
Si5 -0.00045 0.00001 0.00211
Si6 -0.00051 0.00025 -0.00070
Ti1 -0.00088 0.00000 0.00046
Ti2 0.00049 -0.00002 0.00154
Ti3 -0.01513 0.00279 -0.01051
Ti4 0.00183 -0.00004 -0.00184
Se1 -0.00008 0.00003 -0.00077
Se2 -0.00076 0.00001 0.00024
Se3 0.00098 0.00000 0.00051
Se4 0.00004 0.00000 0.00058
Se5 0.00004 0.00000 -0.00018
Se6 0.00029 0.00000 -0.00080
Se7 0.00032 0.00000 -0.00043
Se8 -0.00025 0.00000 -0.00014
Se9 0.00022 0.00000 -0.00063
Se10 -0.00013 0.00001 -0.00114
Se11 0.00016 -0.00001 -0.00108
Se12 0.00039 -0.00002 -0.00141
Se13 0.00845 -0.00024 -0.00643
Se14 -0.00098 0.00031 -0.00244
Se15 0.01447 -0.00463 0.03628
Se16 -0.00298 0.00133 0.00182
Se17 -0.00816 0.00025 -0.01031
Se18 0.00201 -0.00002 -0.00468

Se15 moved by 0.00093 -0.00093 0.01494; energy -113590.266003
O1 -0.00037 0.00000 0.00044
O2 -0.00137 0.00000 -0.00088
Si1 -0.00152 0.00000 0.00245
Si2 0.00021 0.00000 -0.00031
Si3 0.00117 0.00000 -0.00105
Si4 -0.00016 0.00000 0.00143
Si5 -0.00237 0.00001 0.00032
Si6 0.00122 -0.00025 -0.00016
Ti1 -0.00063 0.00000 -0.00135
Ti2 -0.00031 -0.00002 0.00010
Ti3 0.01468 -0.00290 0.00929
Ti4 -0.00334 0.00003 0.00206
Se1 -0.00006 -0.00003 -0.00063
Se2 -0.00035 -0.00001 0.00052
Se3 0.00098 0.00000 0.00053
Se4 0.00000 0.00000 0.00065
Se5 0.00006 0.00000 -0.00006
Se6 0.00002 0.00000 0.00058
Se7 0.00018 0.00000 -0.00034
Se8 -0.00012 0.00000 0.00059
Se9 0.00050 0.00000 -0.00015
Se10 0.00061 0.00001 -0.00017
Se11 0.00074 0.00000 -0.00036
Se12 0.00128 0.00002 0.00159
Se13 -0.00874 0.00025 0.00752
Se14 0.00091 -0.00030 0.00240
Se15 -0.01399 0.00472 -0.03586
Se16 0.00226 -0.00132 -0.00272
Se17 0.00958 -0.00027 0.01014
Se18 -0.00107 0.00005 0.00345

Se16 moved by -0.01455 0.00363 -0.00002; energy -113590.265524
O1 -0.00049 0.00000 -0.00019
O2 -0.00124 0.00000 -0.00110
Si1 -0.00320 0.00022 0.00336
Si2 -0.00051 0.00000 0.00041
Si3 0.00115 0.00000 -0.00079
Si4 -0.00047 0.00000 0.00127
Si5 -0.00058 -0.00001 0.00248
Si6 -0.00173 0.00005 0.00139
Ti1 -0.00094 0.00000 0.00075
Ti2 0.00053 -0.00001 0.00180
Ti3 -0.05339 0.00045 0.00210
Ti4 -0.01849 0.00410 0.02839
Se1 0.00089 0.00002 0.00091
Se2 0.00007 0.00000 -0.00088
Se3 0.00124 0.00001 0.00067
Se4 0.00001 0.00000 0.00061
Se5 0.00010 0.00000 -0.00009
Se6 0.00049 0.00000 -0.00087
Se7 0.00033 0.00000 -0.00046
Se8 -0.00023 0.00000 -0.00024
Se9 0.00019 0.00000 -0.00071
Se10 -0.00011 0.00002 -0.00118
Se11 0.00033 0.00002 -0.00131
Se12 0.00034 -0.00004 -0.00110
Se13 -0.00176 0.00159 -0.00786
Se14 -0.00225 -0.00022 0.00757
Se15 -0.02179 0.00524 -0.00104
Se16 0.10135 -0.01244 -0.03595
Se17 -0.00219 0.00087 0.01092
Se18 0.00234 0.00013 -0.00884

Se16 moved by 0.01455 -0.00363 0.00002; energy -113590.265526
O1 -0.00057 0.00000 0.00041
O2 -0.00122 0.00000 -0.00138
Si1 0.00307 -0.00023 -0.00105
Si2 0.00102 0.00000 -0.00029
Si3 0.00113 0.00000 -0.00060
Si4 0.00001 0.00000 0.00197
Si5 -0.00226 0.00003 -0.00005
Si6 0.00248 -0.00007 -0.00222
Ti1 -0.00057 0.00000 -0.00164
Ti2 -0.00035 -0.00002 -0.00016
Ti3 0.05163 0.00033 -0.00350
Ti4 0.01766 -0.00425 -0.02882
Se1 -0.00107 -0.00002 -0.00238
Se2 -0.00119 0.00000 0.00165
Se3 0.00071 -0.00001 0.00037
Se4 0.00004 0.00000 0.00062
Se5 -0.00001 0.00000 -0.00016
Se6 -0.00018 0.00000 0.00065
Se7 0.00017 0.00000 -0.00031
Se8 -0.00013 0.00000 0.00068
Se9 0.00053 0.00000 -0.00007
Se10 0.00059 0.00000 -0.00013
Se11 0.00058 -0.00003 -0.00012
Se12 0.00134 0.00004 0.00131
Se13 0.00129 -0.00152 0.00904
Se14 0.00220 0.00025 -0.00764
Se15 0.02092 -0.00506 0.00141
Se16 -0.09991 0.01145 0.03619
Se17 0.00343 -0.00077 -0.01128
Se18 -0.00133 -0.00011 0.00750

Se16 moved by -0.00093 0.00093 -0.01494; energy -113590.264812
O1 -0.00119 0.00000 -0.00092
O2 -0.00077 0.00000 -0.00254
Si1 0.00059 0.00006 -0.00027
Si2 0.00079 0.00000 0.00072
Si3 0.00107 0.00000 0.00058
Si4 -0.00015 0.00000 0.00265
Si5 -0.00118 0.00000 0.00306
Si6 -0.00347 0.00001 -0.00185
Ti1 -0.00094 0.00000 0.00089
Ti2 0.00066 -0.00002 0.00222
Ti3 0.01660 -0.00001 -0.01773
Ti4 0.02227 0.00111 -0.14167
Se1 -0.00148 0.00000 -0.00488
Se2 -0.00048 0.00000 0.00022
Se3 0.00061 0.00000 0.00018
Se4 0.00009 0.00000 0.00049
Se5 -0.00005 0.00000 -0.00035
Se6 0.00015 0.00000 -0.00131
Se7 0.00037 0.00001 -0.00043
Se8 -0.00028 0.00000 -0.00038
Se9 0.00014 0.00000 -0.00082
Se10 -0.00012 0.00001 -0.00141
Se11 0.00027 0.00000 -0.00165
Se12 0.00076 -0.00001 -0.00017
Se13 -0.00819 0.00041 -0.01494
Se14 0.00564 -0.00006 -0.00612
Se15 -0.00958 0.00135 0.00287
Se16 -0.03035 -0.00312 0.19608
Se17 0.01113 0.00020 -0.00215
Se18 -0.00289 0.00004 -0.01035

Se16 moved by 0.00093 -0.00093 0.01494; energy -113590.264766
O1 0.00017 0.00000 0.00117
O2 -0.00171 0.00000 0.00012
Si1 -0.00083 -0.00006 0.00261
Si2 -0.00030 0.00000 -0.00063
Si3 0.00121 0.00000 -0.00203
Si4 -0.00031 0.00000 0.00054
Si5 -0.00172 0.00001 -0.00069
Si6 0.00414 -0.00002 0.00076
Ti1 -0.00055 0.00000 -0.00184
Ti2 -0.00051 -0.00002 -0.00063
Ti3 -0.01601 -0.00003 0.01687
Ti4 -0.02566 -0.00104 0.15147
Se1 0.00138 0.00000 0.00357
Se2 -0.00062 0.00000 0.00054
Se3 0.00135 0.00000 0.00087
Se4 -0.00005 0.00000 0.00074
Se5 0.00015 0.00000 0.00012
Se6 0.00016 0.00000 0.00115
Se7 0.00012 0.00000 -0.00034
Se8 -0.00008 0.00000 0.00085
Se9 0.00059 0.00000 0.00006
Se10 0.00062 0.00001 0.00014
Se11 0.00066 -0.00001 0.00023
Se12 0.00098 0.00001 0.00045
Se13 0.00757 -0.00039 0.01583
Se14 -0.00550 0.00006 0.00602
Se15 0.00924 -0.00130 -0.00252
Se16 0.03149 0.00302 -0.20613
Se17 -0.01005 -0.00022 0.00155
Se18 0.00409 -0.00002 0.00913

Se17 moved by -0.01455 0.00363 -0.00002; energy -113590.265166
O1 0.00102 0.00000 0.00304
O2 -0.00237 0.00000 0.00202
Si1 -0.00400 0.00019 0.00345
Si2 -0.00069 -0.00004 -0.00348
Si3 0.00134 0.00000 -0.00407
Si4 -0.00160 0.00000 -0.00208
Si5 0.00086 0.00001 0.00460
Si6 -0.00298 0.00014 0.00266
Ti1 -0.00140 0.00000 0.00345
Ti2 0.00144 -0.00002 0.00365
Ti3 -0.01365 0.00302 0.01109
Ti4 -0.10117 0.00997 0.01919
Se1 -0.00118 0.00100 -0.00639
Se2 0.00094 0.00008 0.00150
Se3 0.00110 0.00000 0.00122
Se4 -0.00015 0.00000 0.00092
Se5 0.00051 0.00000 0.00047
Se6 0.00194 0.00000 -0.00195
Se7 0.00045 0.00001 -0.00072
Se8 -0.00028 0.00000 -0.00112
Se9 -0.00017 0.00000 -0.00129
Se10 -0.00073 0.00002 -0.00227
Se11 -0.00017 0.00000 -0.00211
Se12 0.00009 -0.00005 -0.00291
Se13 0.00369 -0.00014 -0.00327
Se14 0.00074 -0.00004 -0.00082
Se15 -0.00285 0.00103 -0.00831
Se16 -0.00309 0.00079 0.01006
Se17 0.14270 -0.02031 -0.01950
Se18 -0.02036 0.00434 -0.00703

Se17 moved by 0.01455 -0.00363 0.00002; energy -113590.265227
O1 -0.00214 0.00000 -0.00296
O2 -0.00004 0.00000 -0.00463
Si1 0.00393 -0.00019 -0.00103
Si2 0.00121 0.00004 0.00373
Si3 0.00092 0.00000 0.00282
Si4 0.00120 0.00000 0.00546
Si5 -0.00379 0.00001 -0.00230
Si6 0.00374 -0.00016 -0.00363
Ti1 -0.00008 0.00000 -0.00448
Ti2 -0.00132 -0.00002 -0.00211
Ti3 0.01392 -0.00309 -0.01229
Ti4 0.10264 -0.01228 -0.01933
Se1 0.00103 -0.00103 0.00500
Se2 -0.00206 -0.00008 -0.00082
Se3 0.00084 0.00000 -0.00021
Se4 0.00020 0.00000 0.00030
Se5 -0.00044 0.00000 -0.00074
Se6 -0.00170 0.00000 0.00180
Se7 0.00005 0.00000 -0.00004
Se8 -0.00008 0.00000 0.00160
Se9 0.00090 0.00000 0.00055
Se10 0.00125 0.00001 0.00103
Se11 0.00110 -0.00001 0.00072
Se12 0.00164 0.00005 0.00321
Se13 -0.00422 0.00016 0.00464
Se14 -0.00079 0.00004 0.00093
Se15 0.00248 -0.00097 0.00866
Se16 0.00252 -0.00085 -0.01090
Se17 -0.14452 0.02268 0.01945
Se18 0.02159 -0.00432 0.00556

Se17 moved by -0.00093 0.00093 -0.01494; energy -113590.265690
O1 -0.00076 0.00000 -0.00031
O2 -0.00095 0.00000 -0.00194
Si1 0.00185 0.00005 -0.00547
Si2 0.00075 -0.00001 0.00108
Si3 0.00108 0.00000 -0.00003
Si4 -0.00043 0.00000 0.00195
Si5 0.00028 0.00001 0.00350
Si6 -0.00258 0.00003 0.00128
Ti1 -0.00107 0.00000 0.00173
Ti2 0.00098 -0.00002 0.00262
Ti3 -0.00133 0.00077 -0.02408
Ti4 0.01109 0.00286 -0.03090
Se1 -0.00814 0.00025 -0.00193
Se2 -0.00221 0.00002 0.00069
Se3 0.00097 0.00000 0.00032
Se4 0.00007 0.00000 0.00055
Se5 0.00004 0.00000 -0.00024
Se6 0.00051 0.00000 -0.00174
Se7 0.00042 0.00001 -0.00050
Se8 -0.00034 0.00000 -0.00064
Se9 0.00006 0.00000 -0.00101
Se10 -0.00047 0.00001 -0.00173
Se11 0.00001 0.00000 -0.00158
Se12 0.00053 -0.00001 -0.00216
Se13 0.00499 -0.00004 -0.00657
Se14 0.00035 -0.00001 -0.00046
Se15 -0.00660 0.00027 -0.01030
Se16 0.01101 0.00022 -0.00229
Se17 -0.01008 -0.00555 0.07681
Se18 -0.00005 0.00114 0.00335

Se17 moved by 0.00093 -0.00093 0.01494; energy -113590.265740
O1 -0.00028 0.00000 0.00055
O2 -0.00152 0.00000 -0.00051
Si1 -0.00202 -0.00005 0.00785
Si2 -0.00026 0.00001 -0.00098
Si3 0.00119 0.00000 -0.00139
Si4 -0.00004 0.00000 0.00125
Si5 -0.00310 0.00001 -0.00105
Si6 0.00320 -0.00004 -0.00209
Ti1 -0.00043 0.00000 -0.00259
Ti2 -0.00079 -0.00002 -0.00096
Ti3 0.00180 -0.00080 0.02023
Ti4 -0.01328 -0.00286 0.03140
Se1 0.00815 -0.00027 0.00063
Se2 0.00111 -0.00002 0.00010
Se3 0.00098 0.00000 0.00072
Se4 -0.00003 0.00000 0.00068
Se5 0.00006 0.00000 0.00000
Se6 -0.00019 0.00000 0.00151
Se7 0.00008 0.00000 -0.00027
Se8 -0.00003 0.00000 0.00108
Se9 0.00066 0.00000 0.00022
Se10 0.00094 0.00001 0.00041
Se11 0.00089 -0.00001 0.00012
Se12 0.00116 0.00001 0.00233
Se13 -0.00533 0.00004 0.00761
Se14 -0.00037 0.00001 0.00052
Se15 0.00604 -0.00025 0.01047
Se16 -0.01143 -0.00020 0.00149
Se17 0.01183 0.00551 -0.07452
Se18 0.00099 -0.00109 -0.00480

Se18 moved by -0.01455 0.00363 -0.00002; energy -113590.265406
O1 -0.00284 0.00006 -0.00528
O2 -0.00007 0.00000 -0.00415
Si1 -0.02871 0.00251 0.04681
Si2 -0.00319 -0.00036 0.00483
Si3 0.00110 0.00001 0.00246
Si4 0.00040 0.00000 0.00423
Si5 -0.00121 0.00001 0.00152
Si6 0.00017 -0.00001 -0.00007
Ti1 -0.00070 0.00000 -0.00055
Ti2 0.00020 -0.00002 0.00104
Ti3 -0.00352 0.00020 0.00123
Ti4 -0.06994 0.00363 -0.01142
Se1 -0.00124 0.00248 0.00913
Se2 0.00496 -0.00045 -0.01182
Se3 0.00198 -0.00011 -0.00021
Se4 0.00010 0.00000 0.00027
Se5 -0.00025 0.00000 -0.00061
Se6 -0.00058 0.00000 -0.00069
Se7 0.00032 0.00000 -0.00030
Se8 -0.00028 0.00000 0.00012
Se9 0.00036 0.00000 -0.00048
Se10 0.00014 0.00001 -0.00080
Se11 0.00039 -0.00001 -0.00086
Se12 0.00074 0.00000 -0.00017
Se13 0.00023 -0.00001 0.00022
Se14 0.00018 0.00000 -0.00022
Se15 0.00125 -0.00014 0.00164
Se16 0.00155 0.00011 -0.00389
Se17 -0.02054 0.00435 0.00056
Se18 0.11900 -0.01226 -0.03256

Se18 moved by 0.01455 -0.00363 0.00002; energy -113590.265398
O1 0.00177 -0.00006 0.00545
O2 -0.00237 0.00001 0.00162
Si1 0.02925 -0.00265 -0.04470
Si2 0.00370 0.00037 -0.00463
Si3 0.00118 -0.00002 -0.00379
Si4 -0.00084 0.00000 -0.00093
Si5 -0.00166 0.00001 0.00086
Si6 0.00056 0.00000 -0.00082
Ti1 -0.00079 0.00000 -0.00040
Ti2 -0.00005 -0.00002 0.00056
Ti3 0.00393 -0.00020 -0.00238
Ti4 0.06610 -0.00263 0.01077
Se1 0.00111 -0.00235 -0.01051
Se2 -0.00607 0.00047 0.01257
Se3 -0.00004 0.00010 0.00124
Se4 -0.00005 0.00000 0.00095
Se5 0.00033 0.00000 0.00035
Se6 0.00085 0.00000 0.00050
Se7 0.00018 0.00000 -0.00046
Se8 -0.00009 0.00000 0.00034
Se9 0.00037 0.00000 -0.00028
Se10 0.00036 0.00001 -0.00049
Se11 0.00053 0.00000 -0.00056
Se12 0.00096 0.00000 0.00040
Se13 -0.00067 0.00002 0.00107
Se14 -0.00023 0.00000 0.00029
Se15 -0.00168 0.00014 -0.00117
Se16 -0.00211 -0.00013 0.00316
Se17 0.02144 -0.00431 -0.00104
Se18 -0.11596 0.01124 0.03204

Se18 moved by -0.00093 0.00093 -0.01494; energy -113590.264796
O1 -0.00319 0.00002 -0.00639
O2 0.00077 0.00000 -0.00646
Si1 0.03452 0.00071 -0.14921
Si2 -0.00216 -0.00009 0.00605
Si3 0.00091 0.00000 0.00510
Si4 0.00097 0.00000 0.00649
Si5 -0.00129 0.00001 0.00139
Si6 0.00032 -0.00001 -0.00010
Ti1 -0.00059 0.00000 -0.00103
Ti2 0.00015 -0.00002 0.00088
Ti3 0.00339 0.00004 0.00031
Ti4 -0.00572 0.00079 -0.02275
Se1 0.00900 0.00062 -0.01116
Se2 0.00274 -0.00011 -0.01131
Se3 0.00144 -0.00003 0.00026
Se4 0.00028 0.00000 0.00003
Se5 -0.00050 0.00000 -0.00100
Se6 -0.00127 0.00000 -0.00092
Se7 0.00034 0.00000 -0.00021
Se8 -0.00033 0.00000 0.00020
Se9 0.00041 0.00000 -0.00045
Se10 0.00016 0.00001 -0.00072
Se11 0.00042 -0.00001 -0.00079
Se12 0.00072 0.00000 -0.00003
Se13 -0.00045 0.00000 0.00067
Se14 -0.00010 0.00000 -0.00021
Se15 -0.00113 -0.00003 -0.00375
Se16 -0.00865 0.00003 -0.00999
Se17 -0.00717 0.00113 0.00431
Se18 -0.02397 -0.00308 0.20083

Se18 moved by 0.00093 -0.00093 0.01494; energy -113590.264689
O1 0.00221 -0.00002 0.00678
O2 -0.00328 0.00000 0.00412
Si1 -0.03757 -0.00061 0.16178
Si2 0.00271 0.00010 -0.00605
Si3 0.00137 0.00000 -0.00664
Si4 -0.00146 0.00000 -0.00338
Si5 -0.00156 0.00001 0.00102
Si6 0.00039 0.00000 -0.00077
Ti1 -0.00091 0.00000 0.00014
Ti2 0.00003 -0.00002 0.00074
Ti3 -0.00290 -0.00006 -0.00140
Ti4 0.00448 -0.00081 0.02318
Se1 -0.00945 -0.00063 0.01006
Se2 -0.00384 0.00012 0.01247
Se3 0.00050 0.00003 0.00079
Se4 -0.00023 0.00000 0.00122
Se5 0.00061 0.00000 0.00078
Se6 0.00161 0.00000 0.00073
Se7 0.00015 0.00000 -0.00056
Se8 -0.00003 0.00000 0.00026
Se9 0.00031 0.00000 -0.00032
Se10 0.00032 0.00001 -0.00057
Se11 0.00049 0.00000 -0.00065
Se12 0.00097 0.00000 0.00025
Se13 0.00002 0.00001 0.00060
Se14 0.00005 0.00000 0.00026
Se15 0.00067 0.00004 0.00408
Se16 0.00786 -0.00003 0.00890
Se17 0.00844 -0.00110 -0.00474
Se18 0.02803 0.00296 -0.21312
```

The force constants are Φ(iα, jβ) = −ΔF(jβ)/Δu(iα), with the forces at rest taken off. In the first cell the force on O1 changes by -0.40985 eV/Å along its shift, so its spring that way is 0.40985/0.015 = 27.324 eV/Å² from this one sense. The two senses are averaged, and symmetry supplies the other atoms.

An exact Φ is symmetric, and each row sums to zero over the atoms, since moving the whole crystal costs nothing. The raw one is asymmetric by 0.00079 eV/Å² in root mean square and 0.024 at most, and its sums miss zero by up to 0.0031. Both faults were taken out. That repair, weighted by the masses and applied to a mode's eigenvector, measures the mode's noise, which is taken as no less than the root-mean-square asymmetry divided by the mode's mean mass, weighted by the squared displacements. For the lowest mode its size is 1.28e-05 eV/Å²/amu, which is worth 521.47 × √1.28e-05 = 1.9 cm⁻¹. A mode whose frequency is under its own noise can't be told from zero.

Each site's own block of Φ gives the springs that hold it when all other atoms stand still, and the frequencies at which it would rattle alone:

| Site | Atoms | Principal springs (eV/Å²) | Lone frequencies (cm⁻¹) |
| --- | --- | --- | --- |
| O1 | 1 | 3.13 11.71 49.46 | 231 446 917 |
| O2 | 1 | 3.10 9.40 52.20 | 230 400 942 |
| Si1 | 1 | 8.69 17.39 21.04 | 290 410 451 |
| Si2 | 1 | 10.39 20.61 37.76 | 317 447 605 |
| Si3 | 1 | 11.71 36.44 40.51 | 337 594 626 |
| Si4 | 1 | 10.04 20.84 32.03 | 312 449 557 |
| Si5 | 1 | 8.97 15.27 22.17 | 295 385 463 |
| Si6 | 1 | 8.87 14.92 20.88 | 293 380 450 |
| Ti1 | 1 | 4.93 8.69 13.53 | 167 222 277 |
| Ti2 | 1 | 5.19 13.24 13.65 | 172 274 278 |
| Ti3 | 1 | 4.66 8.42 13.10 | 163 219 273 |
| Ti4 | 1 | 4.85 12.93 14.15 | 166 271 284 |
| Se1 | 1 | 3.44 8.64 12.73 | 109 172 209 |
| Se2 | 1 | 1.50 12.49 14.47 | 72 207 223 |
| Se3 | 1 | 2.94 10.02 13.73 | 101 186 217 |
| Se4 | 1 | 2.76 11.26 14.02 | 98 197 220 |
| Se5 | 1 | 3.04 9.41 12.91 | 102 180 211 |
| Se6 | 1 | 1.86 7.97 14.47 | 80 166 223 |
| Se7 | 1 | 2.63 4.91 10.45 | 95 130 190 |
| Se8 | 1 | 3.20 5.70 13.83 | 105 140 218 |
| Se9 | 1 | 4.81 5.91 10.41 | 129 143 189 |
| Se10 | 1 | 3.48 7.91 13.92 | 109 165 219 |
| Se11 | 1 | 2.20 9.02 13.05 | 87 176 212 |
| Se12 | 1 | 0.73 10.75 16.09 | 50 192 235 |
| Se13 | 1 | 1.38 6.53 14.96 | 69 150 227 |
| Se14 | 1 | 2.81 8.52 12.81 | 98 171 210 |
| Se15 | 1 | 2.38 5.01 9.99 | 90 131 185 |
| Se16 | 1 | 3.29 6.09 14.44 | 106 145 223 |
| Se17 | 1 | 4.79 5.92 10.22 | 128 143 188 |
| Se18 | 1 | 3.24 7.32 14.74 | 106 159 225 |

### The modes

Dividing Φ by the square roots of the two masses gives the dynamical matrix, whose eigenvalues are the squared frequencies. Three are the crystal's rigid translations, which leaves 87 optical modes. The matrix was first split by the point group's representations, so that each mode has a label however close two frequencies lie. By symmetry the optical modes are 58A′ + 29A″, allowed in both Raman and infrared spectra.

For the highest mode the eigenvalue is 4.1622 eV/Å²/amu, and 521.47 × √4.1622 = 1063.9 cm⁻¹. These are transverse frequencies, without the field of a long polar wave. The number of atoms that take part is the inverse of the sum of the squares of their shares of the kinetic energy.

| Mode | cm⁻¹ | THz | Symmetry | Allowed in | Atoms taking part | Kinetic energy and motion |
| --- | --- | --- | --- | --- | --- | --- |
| 1 | 16.3 | 0.49 | A″ | Raman and infrared | 19.1 | Se 77% |
| 2 | 17.7 | 0.53 | A′ | Raman and infrared | 18.2 | Se 77% |
| 3 | 20.2 | 0.60 | A′ | Raman and infrared | 18.2 | Se 78% |
| 4 | 22.3 | 0.67 | A″ | Raman and infrared | 14.0 | Se 76% |
| 5 | 35.4 | 1.06 | A″ | Raman and infrared | 4.5 | Se 87% |
| 6 | 38.9 | 1.17 | A′ | Raman and infrared | 18.8 | Se 81% |
| 7 | 41.0 | 1.23 | A′ | Raman and infrared | 12.3 | Se 84% |
| 8 | 45.7 | 1.37 | A′ | Raman and infrared | 15.1 | Se 82% |
| 9 | 48.1 | 1.44 | A″ | Raman and infrared | 9.3 | Se 86% |
| 10 | 51.6 | 1.55 | A′ | Raman and infrared | 17.3 | Se 83% |
| 11 | 54.5 | 1.63 | A″ | Raman and infrared | 12.3 | Se 86% |
| 12 | 60.6 | 1.82 | A′ | Raman and infrared | 9.8 | Se 84% |
| 13 | 61.4 | 1.84 | A′ | Raman and infrared | 12.2 | Se 85% |
| 14 | 62.1 | 1.86 | A″ | Raman and infrared | 12.3 | Se 84% |
| 15 | 69.7 | 2.09 | A′ | Raman and infrared | 10.7 | Se 87% |
| 16 | 71.9 | 2.16 | A″ | Raman and infrared | 14.5 | Se 80% |
| 17 | 76.6 | 2.30 | A″ | Raman and infrared | 5.0 | Se 87% |
| 18 | 79.1 | 2.37 | A′ | Raman and infrared | 12.6 | Se 85% |
| 19 | 80.5 | 2.41 | A′ | Raman and infrared | 15.9 | Se 80% |
| 20 | 81.9 | 2.46 | A″ | Raman and infrared | 10.4 | Se 89% |
| 21 | 84.0 | 2.52 | A′ | Raman and infrared | 7.9 | Se 89% |
| 22 | 85.6 | 2.57 | A′ | Raman and infrared | 14.2 | Se 85% |
| 23 | 85.8 | 2.57 | A″ | Raman and infrared | 7.0 | Se 83% |
| 24 | 90.7 | 2.72 | A′ | Raman and infrared | 9.2 | Se 88% |
| 25 | 99.0 | 2.97 | A′ | Raman and infrared | 6.0 | Se 93% |
| 26 | 99.1 | 2.97 | A″ | Raman and infrared | 9.8 | Se 80% |
| 27 | 100.5 | 3.01 | A″ | Raman and infrared | 8.3 | Se 76%, Ti 16% |
| 28 | 103.0 | 3.09 | A′ | Raman and infrared | 6.7 | Se 88% |
| 29 | 105.7 | 3.17 | A″ | Raman and infrared | 6.9 | Se 82%, Si 17% |
| 30 | 107.5 | 3.22 | A′ | Raman and infrared | 10.3 | Se 90% |
| 31 | 110.5 | 3.31 | A″ | Raman and infrared | 2.8 | Se 86%; stretches Ti–Se |
| 32 | 114.4 | 3.43 | A″ | Raman and infrared | 2.7 | Se 84%; stretches Ti–Se |
| 33 | 114.8 | 3.44 | A′ | Raman and infrared | 8.2 | Se 84% |
| 34 | 125.2 | 3.75 | A′ | Raman and infrared | 6.8 | Se 87% |
| 35 | 128.5 | 3.85 | A′ | Raman and infrared | 13.2 | Se 86% |
| 36 | 130.9 | 3.92 | A′ | Raman and infrared | 6.3 | Se 93% |
| 37 | 131.5 | 3.94 | A″ | Raman and infrared | 3.1 | Se 89% |
| 38 | 135.3 | 4.06 | A″ | Raman and infrared | 2.7 | Se 90% |
| 39 | 138.0 | 4.14 | A′ | Raman and infrared | 8.6 | Se 90% |
| 40 | 145.1 | 4.35 | A′ | Raman and infrared | 12.4 | Se 83% |
| 41 | 152.8 | 4.58 | A′ | Raman and infrared | 10.7 | Se 86% |
| 42 | 158.3 | 4.75 | A′ | Raman and infrared | 6.4 | Se 86% |
| 43 | 165.4 | 4.96 | A′ | Raman and infrared | 7.8 | Se 72%, Si 18% |
| 44 | 175.3 | 5.26 | A′ | Raman and infrared | 4.9 | Se 90% |
| 45 | 175.9 | 5.27 | A′ | Raman and infrared | 3.3 | Se 95% |
| 46 | 190.5 | 5.71 | A″ | Raman and infrared | 3.5 | Ti 61%, Se 39%; stretches Ti–Se |
| 47 | 193.4 | 5.80 | A′ | Raman and infrared | 5.4 | Se 93% |
| 48 | 193.5 | 5.80 | A″ | Raman and infrared | 3.0 | Ti 64%, Se 35%; stretches Ti–Se |
| 49 | 197.3 | 5.92 | A′ | Raman and infrared | 3.1 | Se 94% |
| 50 | 198.6 | 5.95 | A′ | Raman and infrared | 5.5 | Se 90% |
| 51 | 199.2 | 5.97 | A″ | Raman and infrared | 3.2 | Ti 65%, Se 35%; stretches Ti–Se |
| 52 | 203.9 | 6.11 | A″ | Raman and infrared | 2.9 | Ti 67%, Se 33%; stretches Ti–Se |
| 53 | 210.7 | 6.32 | A′ | Raman and infrared | 6.5 | Se 79%, Ti 20% |
| 54 | 220.1 | 6.60 | A″ | Raman and infrared | 2.4 | O 90%; bends Si₃O₂ groups |
| 55 | 224.0 | 6.72 | A′ | Raman and infrared | 3.6 | Se 95% |
| 56 | 231.0 | 6.93 | A′ | Raman and infrared | 7.7 | Se 59%, Ti 34%; stretches Ti–Se |
| 57 | 233.1 | 6.99 | A′ | Raman and infrared | 7.8 | Se 78%, Ti 17% |
| 58 | 248.3 | 7.44 | A″ | Raman and infrared | 2.8 | O 82%, Se 17% |
| 59 | 249.0 | 7.46 | A′ | Raman and infrared | 5.7 | Se 56%, Ti 32%; stretches Ti–Se |
| 60 | 258.5 | 7.75 | A′ | Raman and infrared | 9.2 | Se 45%, Ti 29%, Si 15%; stretches Ti–Se |
| 61 | 293.7 | 8.81 | A′ | Raman and infrared | 3.4 | Ti 68%, Se 30%; stretches Ti–Se |
| 62 | 299.6 | 8.98 | A′ | Raman and infrared | 5.0 | Ti 58%, Se 30%; stretches Ti–Se |
| 63 | 305.9 | 9.17 | A′ | Raman and infrared | 8.8 | O 33%, Se 27%, Si 20% |
| 64 | 309.6 | 9.28 | A′ | Raman and infrared | 3.0 | Ti 74%, Se 22%; stretches Ti–Se |
| 65 | 312.3 | 9.36 | A′ | Raman and infrared | 3.4 | Ti 70%, Se 23%; stretches Ti–Se |
| 66 | 323.7 | 9.70 | A′ | Raman and infrared | 5.6 | O 46%, Se 29%, Si 22% |
| 67 | 327.3 | 9.81 | A″ | Raman and infrared | 1.6 | Si 77%, Se 23%; stretches Si–Se |
| 68 | 332.1 | 9.96 | A″ | Raman and infrared | 2.8 | Si 76%, Se 24%; stretches Si–Se |
| 69 | 335.7 | 10.06 | A″ | Raman and infrared | 2.7 | Si 77%, Se 23%; stretches Si–Se |
| 70 | 349.1 | 10.46 | A′ | Raman and infrared | 4.7 | Ti 69%, Se 30%; stretches Ti–Se |
| 71 | 350.4 | 10.51 | A′ | Raman and infrared | 4.2 | Ti 69%, Se 30%; stretches Ti–Se |
| 72 | 352.0 | 10.55 | A″ | Raman and infrared | 1.6 | Si 78%, Se 20%; stretches Si–Se |
| 73 | 359.0 | 10.76 | A″ | Raman and infrared | 1.6 | Si 78%, Se 21%; stretches Si–Se |
| 74 | 379.9 | 11.39 | A″ | Raman and infrared | 1.6 | Si 78%, Se 18%; stretches Si–Se |
| 75 | 400.1 | 11.99 | A′ | Raman and infrared | 4.5 | Si 50%, O 37%; bends Si₃O₂ groups |
| 76 | 407.5 | 12.22 | A′ | Raman and infrared | 2.5 | Si 77%, Se 21%; stretches Si–Se |
| 77 | 432.3 | 12.96 | A′ | Raman and infrared | 2.3 | Si 82%, Se 17%; stretches Si–Se |
| 78 | 445.6 | 13.36 | A′ | Raman and infrared | 2.1 | Si 80%, Se 18%; stretches Si–Se |
| 79 | 471.1 | 14.12 | A′ | Raman and infrared | 3.2 | Si 82%, Se 16%; stretches Si–Se |
| 80 | 487.0 | 14.60 | A′ | Raman and infrared | 1.5 | Si 85%, Se 15%; stretches Si–Se |
| 81 | 501.4 | 15.03 | A′ | Raman and infrared | 2.3 | Si 83%; stretches Si–Se |
| 82 | 509.5 | 15.28 | A′ | Raman and infrared | 1.7 | Si 84%, Se 15%; stretches Si–Se |
| 83 | 517.7 | 15.52 | A′ | Raman and infrared | 3.9 | Si 85%; stretches Si–Se |
| 84 | 680.1 | 20.39 | A′ | Raman and infrared | 3.1 | Si 81%, O 17%; stretches Si–O |
| 85 | 712.8 | 21.37 | A′ | Raman and infrared | 3.8 | Si 74%, O 26%; stretches Si–O out of phase |
| 86 | 1027.2 | 30.80 | A′ | Raman and infrared | 2.4 | O 75%, Si 25%; stretches Si–O out of phase |
| 87 | 1063.9 | 31.89 | A′ | Raman and infrared | 2.3 | O 79%, Si 21%; stretches Si–O |

The eigenvectors of the lowest and highest modes follow, weighted by mass and of unit length, with one partner of any degenerate set:

| Atom | 16 cm⁻¹ (A″) | 18 cm⁻¹ (A′) | 20 cm⁻¹ (A′) | 1027 cm⁻¹ (A′) | 1064 cm⁻¹ (A′) |
| --- | --- | --- | --- | --- | --- |
| O1 | 0.000 0.086 0.000 | 0.128 0.000 -0.061 | -0.103 0.000 0.010 | -0.524 0.000 -0.569 | -0.262 0.000 -0.316 |
| O2 | 0.000 0.096 0.000 | 0.137 0.000 -0.055 | -0.072 0.000 0.019 | 0.260 0.000 -0.296 | -0.496 0.000 0.613 |
| Si1 | 0.000 -0.136 0.000 | -0.032 0.000 0.032 | -0.145 0.000 0.013 | -0.020 0.000 -0.022 | 0.001 0.000 0.005 |
| Si2 | 0.000 0.082 0.000 | 0.141 0.000 -0.034 | -0.140 0.000 0.021 | 0.288 0.000 0.137 | 0.166 0.000 0.098 |
| Si3 | 0.000 0.123 0.000 | 0.175 0.000 -0.081 | -0.110 0.000 0.003 | -0.047 0.000 0.361 | 0.325 0.000 -0.076 |
| Si4 | 0.000 0.132 0.000 | 0.158 0.000 -0.081 | -0.029 0.000 0.049 | -0.053 0.000 0.088 | 0.098 0.000 -0.225 |
| Si5 | 0.000 0.055 0.000 | -0.037 0.000 -0.006 | 0.133 0.000 -0.027 | -0.001 0.000 -0.002 | 0.000 0.000 0.001 |
| Si6 | 0.000 -0.074 0.000 | -0.118 0.000 0.065 | 0.031 0.000 0.024 | 0.001 0.000 -0.003 | 0.000 0.000 0.001 |
| Ti1 | 0.000 0.165 0.000 | 0.086 0.000 -0.065 | 0.193 0.000 -0.020 | 0.000 0.000 0.002 | -0.001 0.000 -0.001 |
| Ti2 | 0.000 0.146 0.000 | 0.026 0.000 -0.025 | 0.237 0.000 -0.055 | 0.000 0.000 -0.001 | 0.000 0.000 0.001 |
| Ti3 | 0.000 -0.206 0.000 | -0.169 0.000 0.075 | -0.072 0.000 -0.036 | 0.001 0.000 -0.001 | 0.000 0.000 0.000 |
| Ti4 | 0.000 -0.227 0.000 | -0.159 0.000 0.080 | -0.150 0.000 0.001 | 0.002 0.000 -0.004 | -0.001 0.000 0.002 |
| Se1 | 0.000 -0.241 0.000 | -0.030 0.000 0.144 | -0.249 0.000 0.004 | 0.003 0.000 0.003 | 0.000 0.000 -0.001 |
| Se2 | 0.000 -0.031 0.000 | 0.047 0.000 -0.115 | -0.251 0.000 0.032 | 0.011 0.000 0.013 | 0.002 0.000 -0.002 |
| Se3 | 0.000 0.146 0.000 | 0.279 0.000 0.025 | -0.234 0.000 0.037 | -0.005 0.000 0.010 | -0.007 0.000 0.002 |
| Se4 | 0.000 0.204 0.000 | 0.289 0.000 -0.126 | -0.175 0.000 -0.025 | 0.002 0.000 0.010 | -0.005 0.000 -0.002 |
| Se5 | 0.000 0.223 0.000 | 0.261 0.000 -0.175 | -0.037 0.000 0.169 | 0.001 0.000 0.007 | 0.000 0.000 -0.009 |
| Se6 | 0.000 0.225 0.000 | 0.218 0.000 -0.065 | 0.054 0.000 -0.065 | 0.005 0.000 0.004 | -0.001 0.000 -0.002 |
| Se7 | 0.000 0.214 0.000 | 0.108 0.000 -0.108 | 0.250 0.000 0.049 | 0.000 0.000 -0.001 | 0.000 0.000 0.001 |
| Se8 | 0.000 0.206 0.000 | 0.106 0.000 -0.022 | 0.256 0.000 -0.084 | 0.001 0.000 0.001 | 0.000 0.000 -0.001 |
| Se9 | 0.000 0.187 0.000 | 0.027 0.000 -0.078 | 0.313 0.000 -0.027 | 0.000 0.000 0.000 | 0.000 0.000 0.000 |
| Se10 | 0.000 0.173 0.000 | 0.033 0.000 0.003 | 0.298 0.000 -0.036 | 0.000 0.000 0.001 | 0.000 0.000 0.000 |
| Se11 | 0.000 0.098 0.000 | -0.091 0.000 -0.070 | 0.211 0.000 -0.079 | 0.000 0.000 0.000 | 0.000 0.000 0.000 |
| Se12 | 0.000 -0.016 0.000 | -0.105 0.000 0.101 | 0.192 0.000 0.036 | 0.001 0.000 0.001 | 0.000 0.000 0.000 |
| Se13 | 0.000 -0.241 0.000 | -0.212 0.000 0.084 | 0.014 0.000 -0.039 | -0.001 0.000 0.001 | 0.000 0.000 0.000 |
| Se14 | 0.000 -0.120 0.000 | -0.207 0.000 0.131 | 0.026 0.000 0.098 | 0.000 0.000 0.001 | 0.000 0.000 0.000 |
| Se15 | 0.000 -0.259 0.000 | -0.216 0.000 0.093 | -0.094 0.000 -0.051 | -0.001 0.000 0.000 | 0.000 0.000 0.000 |
| Se16 | 0.000 -0.278 0.000 | -0.231 0.000 0.096 | -0.108 0.000 0.015 | 0.000 0.000 0.001 | 0.000 0.000 0.000 |
| Se17 | 0.000 -0.288 0.000 | -0.202 0.000 0.123 | -0.193 0.000 -0.042 | -0.003 0.000 0.001 | 0.001 0.000 0.000 |
| Se18 | 0.000 -0.298 0.000 | -0.195 0.000 0.025 | -0.203 0.000 0.032 | 0.003 0.000 0.006 | 0.000 0.000 -0.001 |

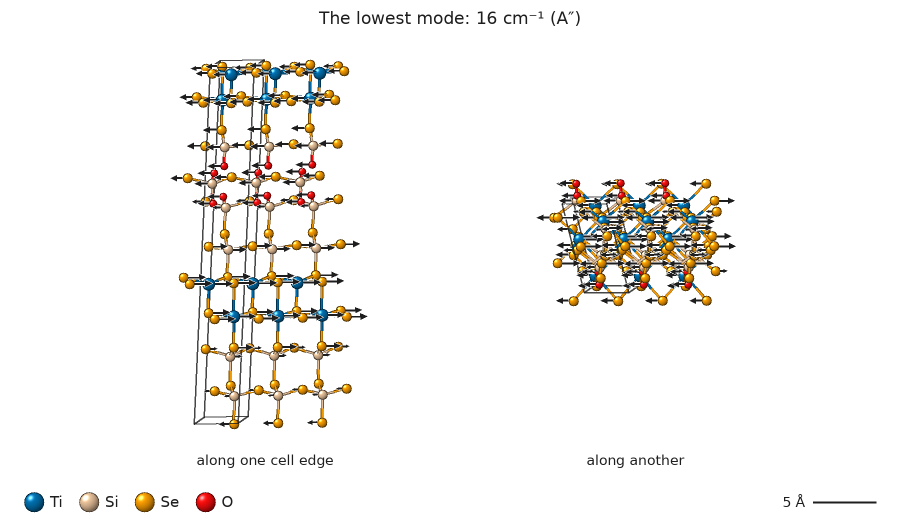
The lowest mode of polymorph F1 of Ti2Si3Se9O, at 16 cm⁻¹ (A″). Its kinetic energy and motion: Se 77%. The arrows give the atoms' displacements, much enlarged and seen along two edges of the cell. Those under 15% of the largest are left out.

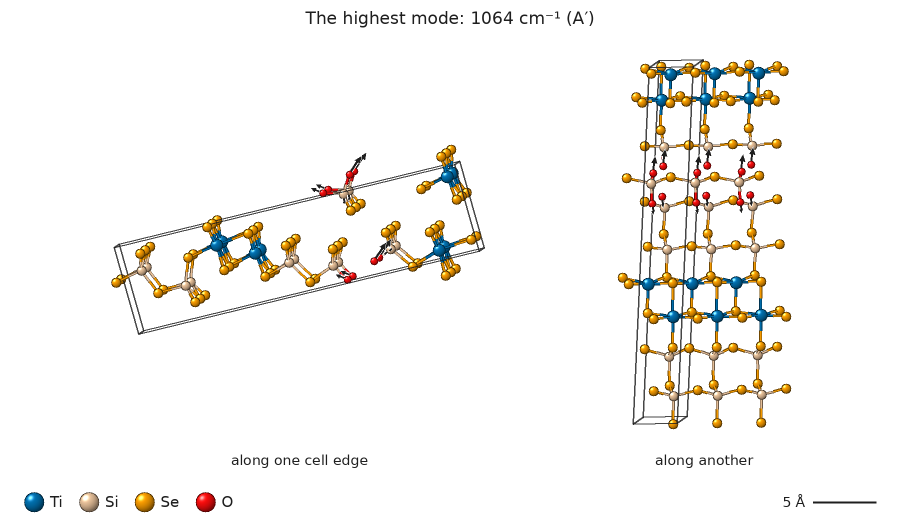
The highest mode of polymorph F1 of Ti2Si3Se9O, at 1064 cm⁻¹ (A′). Its kinetic energy and motion: O 79%, Si 21%; stretches Si–O. The arrows give the atoms' displacements, much enlarged and seen along two edges of the cell. Those under 15% of the largest are left out.

### Convergence and error bars

To test the settings, a mode was frozen in, by 0.03 Å for the atom that moves most, in both senses. The table has its normal coordinate Q in Å √amu, and the returned forces projected on it, in eV/(Å √amu). The frequency is 521.47 times the root of (F₋ − F₊)/2Q.

| Mode | k-mesh | Cutoff (eV) | Q | F₊ | F₋ | cm⁻¹ |
| --- | --- | --- | --- | --- | --- | --- |
| 16 cm⁻¹ (A″) | 10×5×2 | 500 | 0.89530 | -0.000870 | 0.000870 | 16.25 |
| 16 cm⁻¹ (A″) | 15×8×2 | 500 | 0.89530 | -0.000871 | 0.000872 | 16.27 |
| 16 cm⁻¹ (A″) | 10×5×2 | 650 | 0.89530 | -0.000871 | 0.000871 | 16.26 |
| 1064 cm⁻¹ (A′) | 10×5×2 | 500 | 0.15217 | -0.627840 | 0.645201 | 1066.52 |
| 1064 cm⁻¹ (A′) | 15×8×2 | 500 | 0.15217 | -0.628536 | 0.644566 | 1066.54 |
| 1064 cm⁻¹ (A′) | 10×5×2 | 650 | 0.15217 | -0.627882 | 0.645416 | 1066.62 |

So the mode at 16 cm⁻¹ (A″) moves by 0.01 for the finer mesh, 0.01 for the higher cutoff, 0.01 for freezing the mode in place of single atoms and 0.11 for the noise in the force constants, which add in quadrature to ±0.2 cm⁻¹.

So the mode at 1064 cm⁻¹ (A′) moves by 0.03 for the finer mesh, 0.11 for the higher cutoff, 2.64 for freezing the mode in place of single atoms and 0.07 for the noise in the force constants, which add in quadrature to ±2.7 cm⁻¹.

The error bars are numerical, and rounded up. They leave out the functional's own error, which is usually the larger, and all effects of temperature.

### Against the learned potential

The search for structures calculated the same modes in its learned interatomic potential, which is neither PET-MAD nor PET-OMat, and returned the frequencies in the last column.

| Place | DFT (cm⁻¹) | Potential (cm⁻¹) |
| --- | --- | --- |
| 1 | 16 | 16 |
| 2 | 18 | 18 |
| 3 | 20 | 20 |
| 4 | 22 | 22 |
| 5 | 35 | 35 |
| 6 | 39 | 38 |
| 7 | 41 | 42 |
| 8 | 46 | 47 |
| 9 | 48 | 48 |
| 10 | 52 | 53 |
| 11 | 55 | 54 |
| 12 | 61 | 61 |
| 13 | 61 | 61 |
| 14 | 62 | 64 |
| 15 | 70 | 71 |
| 16 | 72 | 72 |
| 17 | 77 | 75 |
| 18 | 79 | 78 |
| 19 | 81 | 81 |
| 20 | 82 | 82 |
| 21 | 84 | 85 |
| 22 | 86 | 87 |
| 23 | 86 | 87 |
| 24 | 91 | 93 |
| 25 | 99 | 99 |
| 26 | 99 | 99 |
| 27 | 101 | 101 |
| 28 | 103 | 103 |
| 29 | 106 | 106 |
| 30 | 107 | 108 |
| 31 | 110 | 110 |
| 32 | 114 | 113 |
| 33 | 115 | 115 |
| 34 | 125 | 127 |
| 35 | 129 | 129 |
| 36 | 131 | 132 |
| 37 | 131 | 133 |
| 38 | 135 | 137 |
| 39 | 138 | 139 |
| 40 | 145 | 146 |
| 41 | 153 | 155 |
| 42 | 158 | 160 |
| 43 | 165 | 167 |
| 44 | 175 | 173 |
| 45 | 176 | 174 |
| 46 | 191 | 176 |
| 47 | 193 | 180 |
| 48 | 194 | 194 |
| 49 | 197 | 196 |
| 50 | 199 | 197 |
| 51 | 199 | 199 |
| 52 | 204 | 201 |
| 53 | 211 | 215 |
| 54 | 220 | 222 |
| 55 | 224 | 228 |
| 56 | 231 | 237 |
| 57 | 233 | 239 |
| 58 | 248 | 252 |
| 59 | 249 | 253 |
| 60 | 258 | 263 |
| 61 | 294 | 297 |
| 62 | 300 | 303 |
| 63 | 306 | 312 |
| 64 | 310 | 314 |
| 65 | 312 | 317 |
| 66 | 324 | 330 |
| 67 | 327 | 345 |
| 68 | 332 | 350 |
| 69 | 336 | 353 |
| 70 | 349 | 355 |
| 71 | 350 | 355 |
| 72 | 352 | 368 |
| 73 | 359 | 376 |
| 74 | 380 | 396 |
| 75 | 400 | 408 |
| 76 | 407 | 423 |
| 77 | 432 | 443 |
| 78 | 446 | 461 |
| 79 | 471 | 484 |
| 80 | 487 | 497 |
| 81 | 501 | 514 |
| 82 | 510 | 522 |
| 83 | 518 | 530 |
| 84 | 680 | 691 |
| 85 | 713 | 720 |
| 86 | 1027 | 1053 |
| 87 | 1064 | 1085 |

Paired in order of frequency, the learned potential's 87 optical modes differ from DFT's by 8 cm⁻¹ in root mean square, and by 26 at most. Above 100 cm⁻¹ the potential is 1.5% higher at the median. Its lowest is 16 cm⁻¹ and its highest 1085. Each method is on its own relaxed cell.

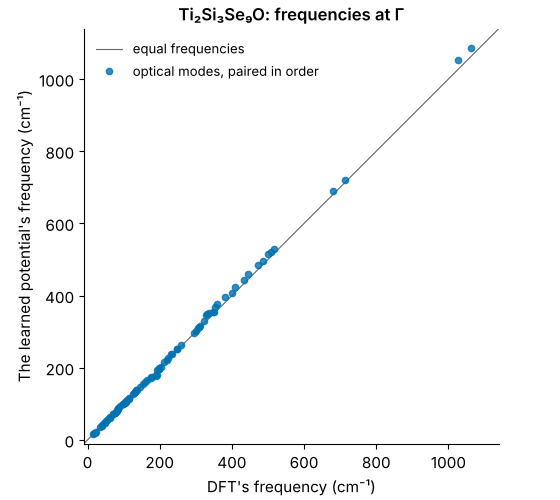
The optical frequencies at Γ of polymorph F1 of Ti2Si3Se9O, in the learned potential against DFT, paired in order of frequency and not by symmetry. An imaginary frequency is drawn as negative.

```
Our DFT code, r²SCAN+rVV10, a relaxation of the cell and the atoms: 30 atoms (Cm at rest), 10×5×2 k-points, 500 eV, 22 s on one NVIDIA H100 GPU
Our DFT code, r²SCAN+rVV10, the forces and stress at rest: 30 atoms (Cm at rest), 10×5×2 k-points, 500 eV, 6 s on one NVIDIA H100 GPU
Our DFT code, r²SCAN+rVV10, the forces of a displaced cell: 30 atoms (Cm at rest), 10×5×2 k-points, 500 eV, 6 s (median of 120 runs) on one NVIDIA H100 GPU
Our DFT code, r²SCAN+rVV10, the forces of a frozen mode: 30 atoms (Cm at rest), 10×5×2 k-points, 500 eV, 6 s (median of 4 runs) on one NVIDIA H100 GPU
Our DFT code, r²SCAN+rVV10, the forces of a frozen mode: 30 atoms (Cm at rest), 15×8×2 k-points, 500 eV, 11 s (median of 4 runs) on one NVIDIA H100 GPU
Our DFT code, r²SCAN+rVV10, the forces of a frozen mode: 30 atoms (Cm at rest), 10×5×2 k-points, 650 eV, 9 s (median of 4 runs) on one NVIDIA H100 GPU
```

### Limits

Only Γ was calculated, so these modes say nothing of distortions that enlarge the cell. They are harmonic, at 0 K.

## The vibrations under pressure: polymorph F1 of Ti2Si3Se9O

The state of this polymorph that was run is F1-1.

The modes are from r²SCAN+rVV10, in our DFT code. The log of the vibrations tells of the occupations.

Pressure shortens bonds and usually raises their frequencies, and a mode that falls instead may point to a coming distortion. The elastic constants and the atoms' shifts under strain, from strained cells, gave the cell and the atoms for a small pressure of each sign. Each of those cells then had its force constants calculated as the relaxed one had, by displacements of 0.015 Å in r²SCAN+rVV10, in our DFT code.

The relaxed cell was strained in each of the six ways, in both senses, with the atoms held at their fractional places. The stress in GPa, positive in tension, and the forces in eV/Å are from r²SCAN+rVV10 on a mesh of 11×6×2 k-points. Shears are engineering strains, and tensors are listed as xx, yy, zz, yz, xz and xy. Our DFT code returned:

```
strain xx +1%
stress 1.5300 0.4995 0.4259 0.0000 0.0426 0.0000
O1 -0.27454 0.00000 -0.06947
O2 0.23253 0.00000 -0.08923
Si1 0.02764 0.00000 0.06442
Si2 0.20006 0.00000 0.16197
Si3 -0.16263 0.00000 0.10701
Si4 0.02535 0.00000 0.01761
Si5 0.08345 0.00000 0.07625
Si6 -0.05316 0.00000 0.08581
Ti1 -0.08045 0.00000 0.00209
Ti2 -0.02513 0.00001 0.02694
Ti3 -0.06967 0.00000 0.00152
Ti4 -0.03685 -0.00001 0.01902
Se1 0.16622 0.00000 -0.03367
Se2 -0.21491 0.00000 -0.03107
Se3 0.16308 0.00000 -0.03791
Se4 -0.18036 0.00000 -0.03251
Se5 0.18843 0.00000 -0.02198
Se6 -0.16993 0.00000 -0.05022
Se7 0.18646 0.00000 0.00763
Se8 -0.10520 0.00000 0.01819
Se9 0.16916 0.00000 -0.03810
Se10 -0.13410 0.00000 -0.00676
Se11 0.14571 0.00000 -0.04873
Se12 -0.23943 0.00000 -0.03782
Se13 0.21361 0.00000 -0.05282
Se14 -0.15504 0.00000 -0.02889
Se15 0.17942 0.00000 0.00158
Se16 -0.11646 0.00000 0.01655
Se17 0.16944 0.00000 -0.03098
Se18 -0.13273 0.00000 0.00359

strain xx -1%
stress -1.6116 -0.5327 -0.4411 0.0000 -0.0514 0.0000
O1 0.29648 -0.00001 0.08245
O2 -0.25074 0.00001 0.09779
Si1 -0.03534 0.00000 -0.06927
Si2 -0.22021 0.00000 -0.17578
Si3 0.17750 0.00000 -0.12011
Si4 -0.03066 0.00000 -0.01923
Si5 -0.10537 0.00000 -0.08473
Si6 0.07047 0.00000 -0.09947
Ti1 0.07907 0.00000 -0.00591
Ti2 0.02429 0.00001 -0.02985
Ti3 0.06893 0.00000 -0.00450
Ti4 0.03296 -0.00001 -0.02213
Se1 -0.16897 0.00000 0.03121
Se2 0.22475 0.00000 0.03991
Se3 -0.16306 0.00000 0.03845
Se4 0.18281 0.00000 0.03446
Se5 -0.19130 0.00000 0.02134
Se6 0.17772 0.00000 0.05939
Se7 -0.19127 0.00000 -0.00877
Se8 0.11022 0.00000 -0.01569
Se9 -0.17468 0.00000 0.03837
Se10 0.14169 0.00000 0.00885
Se11 -0.14578 0.00000 0.04859
Se12 0.26175 0.00000 0.04838
Se13 -0.23195 0.00000 0.06549
Se14 0.15614 0.00000 0.03008
Se15 -0.18505 0.00000 -0.00135
Se16 0.12232 0.00000 -0.01580
Se17 -0.17238 0.00000 0.03117
Se18 0.13968 0.00000 -0.00329

strain yy +1%
stress 0.4981 1.5017 0.1732 0.0000 -0.0161 0.0000
O1 -0.00897 0.00000 -0.00599
O2 0.00181 0.00000 -0.00758
Si1 -0.08394 0.00000 0.02589
Si2 -0.09376 0.00000 0.06083
Si3 0.09811 0.00000 0.04164
Si4 -0.08336 0.00000 0.04126
Si5 -0.10308 0.00000 0.01042
Si6 0.09863 0.00000 0.01994
Ti1 -0.10823 -0.00001 -0.00357
Ti2 -0.05669 0.00002 0.00612
Ti3 -0.10634 0.00000 0.00876
Ti4 -0.06595 -0.00001 0.01350
Se1 0.09216 0.00000 -0.05585
Se2 -0.00347 0.00000 -0.00689
Se3 0.10685 0.00000 -0.03914
Se4 -0.11231 0.00000 -0.03451
Se5 0.10221 0.00000 -0.03450
Se6 -0.01040 0.00000 0.02320
Se7 0.14452 0.00000 0.00314
Se8 -0.03653 0.00000 0.02741
Se9 0.10734 0.00000 -0.03331
Se10 -0.05391 0.00000 0.00127
Se11 0.09140 0.00000 -0.04875
Se12 0.01982 0.00000 0.01429
Se13 0.00057 0.00000 0.02637
Se14 -0.09411 0.00000 -0.03144
Se15 0.13874 0.00000 0.00229
Se16 -0.04561 0.00000 0.01658
Se17 0.11943 0.00000 -0.03030
Se18 -0.05492 0.00000 -0.01107

strain yy -1%
stress -0.5342 -1.6007 -0.1703 0.0000 0.0174 0.0000
O1 0.00732 -0.00001 0.00599
O2 -0.00362 0.00001 0.00457
Si1 0.09187 0.00000 -0.02400
Si2 0.10318 0.00000 -0.06375
Si3 -0.10614 0.00000 -0.04526
Si4 0.09267 0.00000 -0.03941
Si5 0.10740 0.00000 -0.01103
Si6 -0.10567 0.00000 -0.02514
Ti1 0.11417 0.00000 0.00244
Ti2 0.06062 0.00000 -0.00646
Ti3 0.11338 0.00000 -0.00968
Ti4 0.06793 0.00000 -0.01451
Se1 -0.09884 0.00000 0.05521
Se2 0.00105 0.00000 0.00722
Se3 -0.11341 0.00000 0.04349
Se4 0.12219 0.00000 0.03855
Se5 -0.11085 0.00000 0.03569
Se6 0.00933 0.00000 -0.02350
Se7 -0.15326 0.00000 -0.00427
Se8 0.03782 0.00000 -0.02683
Se9 -0.11372 0.00000 0.03366
Se10 0.05801 0.00000 -0.00111
Se11 -0.09707 0.00000 0.05007
Se12 -0.01842 0.00000 -0.01311
Se13 -0.00080 0.00000 -0.02490
Se14 0.10131 0.00000 0.03456
Se15 -0.14801 0.00000 -0.00208
Se16 0.04756 0.00000 -0.01739
Se17 -0.12463 0.00000 0.03085
Se18 0.05863 0.00000 0.01014

strain zz +1%
stress 0.4231 0.1743 1.6531 0.0000 -0.0606 0.0000
O1 0.00734 -0.00001 0.27174
O2 0.03508 0.00001 0.19399
Si1 0.07126 0.00000 -0.13799
Si2 0.12377 0.00000 -0.04473
Si3 -0.27718 0.00000 -0.18807
Si4 0.17712 0.00000 -0.27344
Si5 0.04205 0.00000 -0.14052
Si6 -0.05070 0.00000 -0.09994
Ti1 0.06950 -0.00001 -0.07539
Ti2 0.03439 0.00001 -0.21186
Ti3 0.06853 0.00000 -0.07400
Ti4 0.03690 -0.00001 -0.19525
Se1 0.02507 0.00000 -0.05490
Se2 -0.08926 0.00000 0.14445
Se3 0.01947 0.00000 -0.05266
Se4 -0.00857 0.00000 -0.02295
Se5 0.01937 0.00000 -0.00848
Se6 -0.08782 0.00000 0.05978
Se7 0.00071 0.00000 0.00910
Se8 -0.08211 0.00000 0.22739
Se9 0.01749 0.00000 -0.08284
Se10 -0.04657 0.00000 0.21714
Se11 0.02914 0.00000 -0.05215
Se12 -0.02288 0.00000 0.16020
Se13 0.01459 0.00000 0.10060
Se14 -0.03097 0.00000 -0.04028
Se15 0.00554 0.00000 0.01051
Se16 -0.05786 0.00000 0.21568
Se17 0.01713 0.00000 -0.08384
Se18 -0.06051 0.00000 0.22877

strain zz -1%
stress -0.4440 -0.1692 -1.8075 0.0000 0.0733 0.0000
O1 -0.01853 -0.00001 -0.30488
O2 -0.03044 0.00001 -0.22583
Si1 -0.07812 0.00000 0.16511
Si2 -0.13079 0.00000 0.06536
Si3 0.29779 0.00000 0.21851
Si4 -0.19210 0.00000 0.30889
Si5 -0.05067 0.00000 0.16566
Si6 0.05436 0.00000 0.11816
Ti1 -0.07574 0.00000 0.07736
Ti2 -0.03888 0.00001 0.23409
Ti3 -0.07211 0.00000 0.07874
Ti4 -0.04396 -0.00001 0.21459
Se1 -0.02463 0.00000 0.05788
Se2 0.09412 0.00000 -0.16397
Se3 -0.01653 0.00000 0.05446
Se4 0.00799 0.00000 0.02275
Se5 -0.01936 0.00000 0.00601
Se6 0.09324 0.00000 -0.07165
Se7 0.00060 0.00000 -0.00972
Se8 0.08661 0.00000 -0.25201
Se9 -0.01615 0.00000 0.09414
Se10 0.05021 0.00000 -0.24161
Se11 -0.02692 0.00000 0.05430
Se12 0.02424 0.00000 -0.18082
Se13 -0.01243 0.00000 -0.11450
Se14 0.03123 0.00000 0.04010
Se15 -0.00523 0.00000 -0.01131
Se16 0.06074 0.00000 -0.24022
Se17 -0.01453 0.00000 0.09552
Se18 0.06595 0.00000 -0.25512

strain yz +2%
stress -0.0070 0.0085 -0.0004 0.4700 -0.0029 -0.0629
O1 -0.00269 0.04301 -0.00048
O2 0.00099 0.02387 -0.00237
Si1 0.00121 0.04277 0.00260
Si2 0.00267 0.09287 0.00053
Si3 -0.00046 0.05704 0.00022
Si4 0.00053 0.02852 0.00204
Si5 -0.00073 0.07971 -0.00107
Si6 -0.00061 0.09088 -0.00275
Ti1 -0.00210 -0.00317 -0.00394
Ti2 0.00201 -0.01373 -0.00074
Ti3 -0.00073 -0.00556 -0.00349
Ti4 -0.00029 -0.00258 -0.00045
Se1 -0.00047 -0.13690 0.00103
Se2 -0.00028 0.02810 -0.00050
Se3 -0.00111 -0.08675 0.00014
Se4 0.00063 -0.08711 0.00037
Se5 -0.00048 -0.07581 -0.00004
Se6 -0.00066 0.05267 -0.00074
Se7 -0.00093 0.01273 0.00046
Se8 -0.00047 0.04146 0.00099
Se9 -0.00043 -0.06332 0.00000
Se10 0.00244 0.03302 0.00156
Se11 -0.00082 -0.13451 0.00123
Se12 0.00023 0.01468 0.00176
Se13 -0.00020 0.04446 0.00034
Se14 0.00100 -0.10256 0.00106
Se15 -0.00092 0.00568 0.00154
Se16 -0.00021 0.04676 0.00020
Se17 0.00059 -0.05664 -0.00018
Se18 0.00228 0.03041 0.00068

strain yz -2%
stress -0.0070 0.0085 -0.0004 -0.4700 -0.0029 0.0629
O1 -0.00269 -0.04302 -0.00048
O2 0.00099 -0.02385 -0.00238
Si1 0.00121 -0.04277 0.00260
Si2 0.00267 -0.09287 0.00053
Si3 -0.00046 -0.05704 0.00022
Si4 0.00053 -0.02852 0.00204
Si5 -0.00073 -0.07971 -0.00107
Si6 -0.00061 -0.09088 -0.00275
Ti1 -0.00210 0.00316 -0.00393
Ti2 0.00201 0.01375 -0.00074
Ti3 -0.00073 0.00556 -0.00349
Ti4 -0.00029 0.00256 -0.00046
Se1 -0.00047 0.13690 0.00103
Se2 -0.00028 -0.02810 -0.00050
Se3 -0.00111 0.08675 0.00015
Se4 0.00063 0.08711 0.00037
Se5 -0.00048 0.07581 -0.00004
Se6 -0.00066 -0.05267 -0.00074
Se7 -0.00093 -0.01273 0.00046
Se8 -0.00047 -0.04146 0.00099
Se9 -0.00043 0.06332 0.00000
Se10 0.00244 -0.03301 0.00156
Se11 -0.00082 0.13451 0.00123
Se12 0.00023 -0.01469 0.00176
Se13 -0.00020 -0.04446 0.00034
Se14 0.00100 0.10256 0.00106
Se15 -0.00092 -0.00567 0.00154
Se16 -0.00021 -0.04676 0.00020
Se17 0.00059 0.05664 -0.00018
Se18 0.00228 -0.03041 0.00068

strain xz +2%
stress 0.0801 -0.0365 -0.1598 0.0000 1.0927 0.0000
O1 -0.16040 -0.00001 0.01109
O2 -0.25251 0.00001 0.13197
Si1 0.15028 0.00000 0.18175
Si2 0.39997 0.00000 0.27797
Si3 0.31424 0.00000 -0.63112
Si4 0.03069 0.00000 0.37497
Si5 0.16083 0.00000 0.08816
Si6 0.20223 0.00000 -0.07683
Ti1 -0.04347 -0.00001 0.05694
Ti2 0.02287 0.00001 0.04504
Ti3 -0.02474 0.00000 0.05721
Ti4 0.02312 -0.00001 0.06375
Se1 -0.09856 0.00000 0.10613
Se2 -0.06896 0.00000 -0.26825
Se3 -0.11412 0.00000 0.08410
Se4 -0.08829 0.00000 -0.06251
Se5 -0.04345 0.00000 0.08645
Se6 -0.12244 0.00000 -0.21912
Se7 0.03415 0.00000 0.03239
Se8 0.05339 0.00000 -0.12683
Se9 -0.06279 0.00000 0.05641
Se10 0.03204 0.00000 -0.10044
Se11 -0.12020 0.00000 0.09693
Se12 -0.05876 0.00000 -0.07740
Se13 -0.13232 0.00000 0.08824
Se14 -0.08259 0.00000 -0.10157
Se15 0.02833 0.00000 0.03375
Se16 0.02915 0.00000 -0.11472
Se17 -0.06029 0.00000 0.07054
Se18 0.05260 0.00000 -0.16498

strain xz -2%
stress -0.1074 0.0303 0.1069 0.0000 -1.0985 0.0000
O1 0.18327 -0.00001 -0.01824
O2 0.21971 0.00001 -0.13106
Si1 -0.16767 0.00000 -0.17951
Si2 -0.43047 0.00000 -0.28117
Si3 -0.27159 0.00000 0.62669
Si4 -0.05228 0.00000 -0.36189
Si5 -0.17408 0.00000 -0.08712
Si6 -0.18941 0.00000 0.07105
Ti1 0.04039 -0.00001 -0.06116
Ti2 -0.02085 0.00001 -0.04320
Ti3 0.02219 0.00000 -0.06270
Ti4 -0.02449 -0.00001 -0.06131
Se1 0.09946 0.00000 -0.10504
Se2 0.08617 0.00000 0.26542
Se3 0.11684 0.00000 -0.08212
Se4 0.08575 0.00000 0.06409
Se5 0.04289 0.00000 -0.08703
Se6 0.14134 0.00000 0.22692
Se7 -0.03135 0.00000 -0.03354
Se8 -0.05653 0.00000 0.12687
Se9 0.06563 0.00000 -0.05640
Se10 -0.03551 0.00000 0.09796
Se11 0.12433 0.00000 -0.09503
Se12 0.07067 0.00000 0.08089
Se13 0.11925 0.00000 -0.08356
Se14 0.08297 0.00000 0.10135
Se15 -0.02548 0.00000 -0.03171
Se16 -0.03278 0.00000 0.11294
Se17 0.06490 0.00000 -0.07022
Se18 -0.05328 0.00000 0.15785

strain xy +2%
stress -0.0554 -0.0541 -0.0052 -0.0630 0.0019 1.2615
O1 -0.00110 -0.01376 -0.00317
O2 -0.00089 0.01383 -0.00387
Si1 0.01226 -0.18780 -0.00158
Si2 0.01262 -0.17937 -0.00200
Si3 -0.01332 0.18628 -0.00231
Si4 0.01457 -0.18366 0.00111
Si5 0.00848 -0.18348 -0.00444
Si6 -0.01120 0.18074 -0.00428
Ti1 0.00593 -0.11896 -0.00229
Ti2 0.00326 -0.05284 -0.00475
Ti3 0.00594 -0.11278 -0.00169
Ti4 0.00200 -0.05675 -0.00420
Se1 -0.01259 0.23764 0.00307
Se2 0.00020 -0.06853 -0.00105
Se3 -0.01151 0.27915 0.00468
Se4 0.01466 -0.30649 0.00524
Se5 -0.01491 0.29129 0.00345
Se6 0.00005 -0.05874 -0.00149
Se7 -0.01439 0.22674 -0.00032
Se8 0.00803 -0.10938 0.00106
Se9 -0.01338 0.19959 0.00300
Se10 0.01039 -0.16311 0.00231
Se11 -0.01000 0.23947 0.00486
Se12 0.00146 -0.00510 -0.00042
Se13 -0.00023 0.03811 -0.00171
Se14 0.01139 -0.25000 0.00544
Se15 -0.01460 0.23037 0.00156
Se16 0.00936 -0.12871 -0.00001
Se17 -0.01206 0.20203 0.00267
Se18 0.00959 -0.14577 0.00115

strain xy -2%
stress -0.0554 -0.0541 -0.0052 0.0630 0.0019 -1.2615
O1 -0.00110 0.01375 -0.00317
O2 -0.00089 -0.01381 -0.00387
Si1 0.01226 0.18780 -0.00158
Si2 0.01262 0.17937 -0.00200
Si3 -0.01332 -0.18628 -0.00231
Si4 0.01457 0.18366 0.00111
Si5 0.00848 0.18348 -0.00444
Si6 -0.01120 -0.18074 -0.00428
Ti1 0.00593 0.11895 -0.00229
Ti2 0.00325 0.05286 -0.00475
Ti3 0.00593 0.11278 -0.00169
Ti4 0.00200 0.05674 -0.00420
Se1 -0.01259 -0.23764 0.00307
Se2 0.00020 0.06853 -0.00105
Se3 -0.01151 -0.27915 0.00468
Se4 0.01466 0.30649 0.00524
Se5 -0.01491 -0.29129 0.00345
Se6 0.00005 0.05874 -0.00149
Se7 -0.01438 -0.22674 -0.00033
Se8 0.00803 0.10938 0.00107
Se9 -0.01338 -0.19959 0.00300
Se10 0.01039 0.16311 0.00231
Se11 -0.01000 -0.23947 0.00486
Se12 0.00146 0.00510 -0.00042
Se13 -0.00023 -0.03811 -0.00171
Se14 0.01139 0.25000 0.00544
Se15 -0.01460 -0.23036 0.00156
Se16 0.00936 0.12871 -0.00001
Se17 -0.01206 -0.20203 0.00267
Se18 0.00960 0.14577 0.00115
```

### The squeezed cell

Its vectors, as rows in Å, are:

```
  0.0000   -3.5395    0.0000
 -7.0587    1.7697   -0.0301
 -1.8277    1.7697  -28.2131
```

It returned this stress in GPa, positive in tension:

```
-0.2602   0.0000   0.0023
 0.0000  -0.2558   0.0000
 0.0023   0.0000  -0.2555
```

So its pressure is +0.2579 GPa from the relaxed cell's -0.0007, at a volume -1.20% from it. The largest force left on an atom is 5.5 meV/Å. Its displaced cells returned these forces in eV/Å, with the shifts in Å:

```
at rest
O1 -0.00139 0.00000 0.00116
O2 0.00095 0.00000 -0.00221
Si1 0.00135 0.00000 0.00272
Si2 0.00125 0.00000 -0.00092
Si3 -0.00036 0.00000 -0.00089
Si4 0.00030 0.00000 0.00165
Si5 -0.00157 0.00001 0.00141
Si6 -0.00019 -0.00001 -0.00028
Ti1 -0.00038 0.00000 -0.00044
Ti2 0.00010 -0.00001 0.00086
Ti3 0.00068 -0.00001 -0.00037
Ti4 0.00002 -0.00002 0.00081
Se1 0.00253 0.00000 -0.00093
Se2 -0.00549 0.00000 0.00068
Se3 0.00258 0.00000 -0.00082
Se4 -0.00227 0.00000 0.00048
Se5 0.00101 0.00000 -0.00015
Se6 -0.00103 0.00000 0.00030
Se7 0.00138 0.00001 -0.00074
Se8 -0.00098 0.00000 0.00053
Se9 0.00114 0.00000 -0.00117
Se10 -0.00062 0.00002 -0.00026
Se11 0.00178 -0.00001 -0.00117
Se12 -0.00033 0.00000 0.00056
Se13 0.00086 0.00000 0.00074
Se14 -0.00127 0.00000 -0.00004
Se15 0.00125 0.00001 -0.00116
Se16 -0.00103 0.00000 -0.00049
Se17 0.00164 0.00000 -0.00128
Se18 -0.00192 0.00002 0.00143

O1 moved by -0.01455 0.00365 -0.00006
O1 0.41909 -0.01103 0.27691
O2 0.00917 -0.00128 0.00736
Si1 0.00787 -0.00032 0.00831
Si2 -0.32146 0.00300 -0.14828
Si3 -0.07495 0.00525 -0.08947
Si4 0.00487 -0.00032 0.00450
Si5 -0.00116 0.00001 0.00204
Si6 -0.00052 -0.00001 0.00055
Ti1 0.00013 0.00001 -0.00122
Ti2 0.00035 -0.00002 0.00113
Ti3 0.00017 -0.00001 0.00007
Ti4 -0.00067 -0.00003 0.00241
Se1 0.00190 -0.00006 -0.00358
Se2 -0.01230 -0.00046 -0.00985
Se3 -0.01621 0.00269 -0.01674
Se4 -0.01305 0.00233 -0.02450
Se5 -0.00077 0.00010 -0.00036
Se6 -0.00404 0.00005 -0.00059
Se7 0.00168 0.00001 -0.00039
Se8 -0.00131 0.00001 0.00051
Se9 0.00117 0.00000 -0.00142
Se10 -0.00086 0.00002 -0.00052
Se11 0.00166 -0.00001 -0.00145
Se12 -0.00058 0.00000 0.00003
Se13 0.00111 0.00000 0.00006
Se14 -0.00121 0.00000 -0.00037
Se15 0.00193 0.00001 -0.00136
Se16 -0.00098 0.00000 -0.00115
Se17 0.00323 0.00000 -0.00163
Se18 -0.00427 0.00008 -0.00098

O1 moved by 0.01455 -0.00365 0.00006
O1 -0.39786 0.01186 -0.26077
O2 -0.00703 0.00125 -0.01243
Si1 -0.00509 0.00032 -0.00277
Si2 0.30083 -0.00435 0.13102
Si3 0.07375 -0.00476 0.08995
Si4 -0.00427 0.00032 -0.00096
Si5 -0.00197 0.00001 0.00081
Si6 0.00013 -0.00001 -0.00108
Ti1 -0.00089 0.00000 0.00034
Ti2 -0.00014 -0.00001 0.00060
Ti3 0.00118 -0.00001 -0.00080
Ti4 0.00070 -0.00001 -0.00076
Se1 0.00316 0.00006 0.00169
Se2 0.00129 0.00044 0.01098
Se3 0.02066 -0.00251 0.01495
Se4 0.00863 -0.00242 0.02569
Se5 0.00276 -0.00010 0.00001
Se6 0.00194 -0.00005 0.00112
Se7 0.00109 0.00000 -0.00109
Se8 -0.00066 0.00000 0.00055
Se9 0.00110 0.00000 -0.00093
Se10 -0.00039 0.00002 -0.00001
Se11 0.00188 -0.00001 -0.00091
Se12 -0.00008 0.00000 0.00107
Se13 0.00063 0.00000 0.00139
Se14 -0.00133 0.00000 0.00027
Se15 0.00058 0.00001 -0.00097
Se16 -0.00108 0.00001 0.00017
Se17 0.00007 0.00000 -0.00095
Se18 0.00040 -0.00004 0.00380

O1 moved by -0.00097 0.00094 -0.01494
O1 0.29832 -0.00302 0.49910
O2 0.01995 -0.00031 -0.05974
Si1 0.01730 -0.00008 0.01136
Si2 -0.17145 0.00085 -0.12218
Si3 -0.09993 0.00145 -0.29410
Si4 0.00255 -0.00008 0.02332
Si5 -0.00074 0.00001 0.00270
Si6 -0.00091 -0.00001 0.00142
Ti1 0.00004 0.00001 -0.00217
Ti2 0.00050 -0.00001 0.00163
Ti3 -0.00045 -0.00001 0.00040
Ti4 -0.00021 -0.00002 0.00314
Se1 -0.00073 -0.00001 -0.00382
Se2 -0.03368 -0.00012 -0.02178
Se3 -0.00422 0.00067 0.00099
Se4 -0.01819 0.00060 -0.01684
Se5 -0.00095 0.00002 -0.00361
Se6 -0.00715 0.00001 -0.00395
Se7 0.00188 0.00001 -0.00002
Se8 -0.00167 0.00001 0.00010
Se9 0.00130 0.00000 -0.00158
Se10 -0.00109 0.00002 -0.00081
Se11 0.00154 -0.00001 -0.00176
Se12 -0.00084 0.00000 -0.00053
Se13 0.00137 0.00000 -0.00065
Se14 -0.00115 0.00000 -0.00065
Se15 0.00268 0.00001 -0.00161
Se16 -0.00131 0.00000 -0.00157
Se17 0.00480 0.00000 -0.00192
Se18 -0.00757 0.00004 -0.00485

O1 moved by 0.00097 -0.00094 0.01494
O1 -0.30376 0.00286 -0.52613
O2 -0.01847 0.00034 0.05688
Si1 -0.01458 0.00008 -0.00605
Si2 0.16472 -0.00106 0.11797
Si3 0.11116 -0.00110 0.32261
Si4 -0.00197 0.00009 -0.02018
Si5 -0.00238 0.00001 0.00017
Si6 0.00051 -0.00001 -0.00192
Ti1 -0.00080 0.00000 0.00137
Ti2 -0.00028 -0.00001 0.00013
Ti3 0.00183 -0.00001 -0.00111
Ti4 0.00028 -0.00001 -0.00151
Se1 0.00575 0.00002 0.00198
Se2 0.02237 0.00011 0.02251
Se3 0.00964 -0.00066 -0.00209
Se4 0.01414 -0.00062 0.01798
Se5 0.00292 -0.00002 0.00337
Se6 0.00516 -0.00002 0.00452
Se7 0.00088 0.00001 -0.00148
Se8 -0.00028 0.00000 0.00094
Se9 0.00096 0.00000 -0.00078
Se10 -0.00016 0.00002 0.00027
Se11 0.00200 -0.00001 -0.00060
Se12 0.00016 0.00000 0.00161
Se13 0.00037 0.00000 0.00209
Se14 -0.00139 0.00000 0.00055
Se15 -0.00019 0.00001 -0.00070
Se16 -0.00075 0.00000 0.00059
Se17 -0.00156 0.00000 -0.00065
Se18 0.00374 0.00000 0.00768

O2 moved by -0.01455 0.00365 -0.00006
O1 0.00658 -0.00124 0.01896
O2 0.36823 -0.01178 -0.29254
Si1 -0.00189 0.00001 -0.00145
Si2 -0.00977 -0.00011 -0.00698
Si3 -0.27665 0.00475 0.15952
Si4 -0.06496 0.00407 0.08642
Si5 -0.00189 0.00001 0.00086
Si6 0.00010 -0.00001 -0.00099
Ti1 -0.00047 -0.00029 0.00256
Ti2 -0.00015 0.00004 -0.00001
Ti3 0.00106 -0.00001 -0.00076
Ti4 0.00044 -0.00002 -0.00059
Se1 0.00319 0.00000 0.00027
Se2 -0.00361 0.00005 0.00483
Se3 0.00559 0.00058 -0.00260
Se4 -0.02077 0.00226 0.01583
Se5 -0.00941 0.00239 0.02807
Se6 0.00299 -0.00074 -0.01174
Se7 0.00146 0.00015 -0.00218
Se8 -0.00081 -0.00012 0.00095
Se9 0.00068 0.00000 -0.00135
Se10 -0.00042 0.00002 -0.00002
Se11 0.00186 -0.00001 -0.00090
Se12 -0.00012 0.00000 0.00103
Se13 0.00065 0.00000 0.00132
Se14 -0.00132 0.00000 0.00023
Se15 0.00075 0.00001 -0.00099
Se16 -0.00105 0.00001 -0.00004
Se17 0.00050 0.00000 -0.00095
Se18 -0.00081 0.00001 0.00323

O2 moved by 0.01455 -0.00365 0.00006
O1 -0.00955 0.00129 -0.01691
O2 -0.38534 0.01092 0.30308
Si1 0.00465 0.00000 0.00699
Si2 0.01231 0.00011 0.00524
Si3 0.29410 -0.00344 -0.17771
Si4 0.06614 -0.00452 -0.08115
Si5 -0.00125 0.00001 0.00198
Si6 -0.00049 -0.00001 0.00045
Ti1 -0.00032 0.00030 -0.00338
Ti2 0.00034 -0.00007 0.00175
Ti3 0.00029 -0.00001 0.00002
Ti4 -0.00041 -0.00002 0.00224
Se1 0.00185 0.00001 -0.00218
Se2 -0.00740 -0.00005 -0.00355
Se3 -0.00048 -0.00057 0.00097
Se4 0.01692 -0.00244 -0.01512
Se5 0.01127 -0.00230 -0.02810
Se6 -0.00506 0.00076 0.01203
Se7 0.00128 -0.00014 0.00065
Se8 -0.00115 0.00013 0.00006
Se9 0.00159 0.00000 -0.00100
Se10 -0.00082 0.00001 -0.00050
Se11 0.00169 0.00000 -0.00146
Se12 -0.00054 0.00000 0.00008
Se13 0.00108 0.00000 0.00015
Se14 -0.00121 0.00000 -0.00032
Se15 0.00176 0.00001 -0.00134
Se16 -0.00102 0.00000 -0.00095
Se17 0.00280 0.00000 -0.00163
Se18 -0.00305 0.00002 -0.00040

O2 moved by -0.00097 0.00094 -0.01494
O1 0.00992 -0.00034 -0.05732
O2 -0.28097 -0.00296 0.49875
Si1 0.00903 0.00000 0.01476
Si2 0.01848 -0.00003 0.02714
Si3 0.14675 0.00095 -0.13903
Si4 0.09136 0.00126 -0.27576
Si5 -0.00072 0.00001 0.00273
Si6 -0.00090 -0.00001 0.00142
Ti1 -0.00268 -0.00007 -0.00089
Ti2 0.00004 0.00000 0.00248
Ti3 -0.00045 -0.00001 0.00056
Ti4 -0.00161 -0.00002 0.00505
Se1 0.00090 0.00000 -0.00552
Se2 -0.00933 0.00001 -0.00936
Se3 -0.00035 0.00015 -0.00884
Se4 0.00985 0.00061 0.00184
Se5 0.01269 0.00059 -0.01554
Se6 -0.00529 -0.00019 -0.02542
Se7 0.00177 0.00004 -0.00016
Se8 -0.00200 -0.00003 -0.00179
Se9 0.00156 0.00000 -0.00145
Se10 -0.00102 0.00002 -0.00090
Se11 0.00152 -0.00001 -0.00187
Se12 -0.00083 0.00000 -0.00054
Se13 0.00138 0.00000 -0.00066
Se14 -0.00113 0.00000 -0.00070
Se15 0.00269 0.00001 -0.00162
Se16 -0.00086 0.00000 -0.00181
Se17 0.00497 0.00000 -0.00218
Se18 -0.00475 0.00002 -0.00339

O2 moved by 0.00097 -0.00094 0.01494
O1 -0.01199 0.00031 0.05823
O2 0.28491 0.00286 -0.52540
Si1 -0.00640 0.00000 -0.00946
Si2 -0.01583 0.00003 -0.02915
Si3 -0.13883 -0.00116 0.13399
Si4 -0.10201 -0.00093 0.30465
Si5 -0.00241 0.00001 0.00013
Si6 0.00050 -0.00001 -0.00192
Ti1 0.00194 0.00008 0.00008
Ti2 0.00019 -0.00003 -0.00074
Ti3 0.00184 -0.00001 -0.00128
Ti4 0.00167 -0.00002 -0.00344
Se1 0.00417 0.00000 0.00371
Se2 -0.00163 -0.00001 0.01085
Se3 0.00549 -0.00015 0.00719
Se4 -0.01463 -0.00060 -0.00038
Se5 -0.01099 -0.00061 0.01531
Se6 0.00358 0.00020 0.02677
Se7 0.00099 -0.00003 -0.00131
Se8 0.00005 0.00004 0.00283
Se9 0.00070 0.00000 -0.00092
Se10 -0.00023 0.00002 0.00036
Se11 0.00203 0.00000 -0.00049
Se12 0.00016 0.00000 0.00163
Se13 0.00037 0.00000 0.00211
Se14 -0.00140 0.00000 0.00060
Se15 -0.00021 0.00001 -0.00070
Se16 -0.00121 0.00000 0.00083
Se17 -0.00175 0.00000 -0.00038
Se18 0.00094 0.00002 0.00629

Si1 moved by -0.01455 0.00365 -0.00006
O1 0.00503 -0.00032 0.01630
O2 -0.00237 0.00000 0.00555
Si1 0.30698 -0.03358 0.00038
Si2 0.01207 0.00099 -0.02979
Si3 0.00005 -0.00006 -0.00913
Si4 -0.00151 0.00000 -0.00548
Si5 -0.00203 0.00001 0.00069
Si6 0.00022 -0.00002 -0.00111
Ti1 -0.00054 0.00000 0.00000
Ti2 -0.00016 -0.00001 0.00038
Ti3 0.00351 -0.00015 -0.00127
Ti4 0.00773 -0.00035 -0.02240
Se1 -0.14496 0.02844 0.04267
Se2 -0.14598 0.00217 -0.04517
Se3 -0.00280 -0.00016 0.00463
Se4 -0.00266 0.00000 0.00126
Se5 0.00185 0.00000 0.00120
Se6 0.00101 0.00000 0.00180
Se7 0.00120 0.00001 -0.00100
Se8 -0.00073 0.00000 0.00074
Se9 0.00112 0.00000 -0.00095
Se10 -0.00037 0.00002 0.00007
Se11 0.00191 -0.00001 -0.00084
Se12 -0.00009 0.00000 0.00116
Se13 0.00034 0.00003 0.00161
Se14 -0.00150 0.00000 0.00050
Se15 -0.00118 0.00000 0.00050
Se16 -0.00415 0.00023 0.00030
Se17 -0.00221 0.00018 0.00077
Se18 -0.02980 0.00260 0.03665

Si1 moved by 0.01455 -0.00365 0.00006
O1 -0.00785 0.00032 -0.01399
O2 0.00428 -0.00001 -0.01001
Si1 -0.30755 0.03013 -0.00147
Si2 -0.00953 -0.00101 0.02809
Si3 -0.00078 0.00006 0.00737
Si4 0.00212 0.00000 0.00882
Si5 -0.00111 0.00001 0.00215
Si6 -0.00061 0.00001 0.00058
Ti1 -0.00022 0.00000 -0.00088
Ti2 0.00037 -0.00001 0.00135
Ti3 -0.00210 0.00014 0.00050
Ti4 -0.00746 0.00034 0.02419
Se1 0.14652 -0.02544 -0.04295
Se2 0.14206 -0.00173 0.05104
Se3 0.00797 0.00015 -0.00640
Se4 -0.00185 0.00000 -0.00030
Se5 0.00017 0.00000 -0.00151
Se6 -0.00308 0.00000 -0.00122
Se7 0.00156 0.00001 -0.00049
Se8 -0.00123 0.00000 0.00032
Se9 0.00115 0.00000 -0.00140
Se10 -0.00087 0.00002 -0.00059
Se11 0.00164 -0.00001 -0.00151
Se12 -0.00057 0.00000 -0.00004
Se13 0.00138 -0.00003 -0.00014
Se14 -0.00104 0.00000 -0.00059
Se15 0.00364 0.00002 -0.00278
Se16 0.00206 -0.00023 -0.00132
Se17 0.00541 -0.00021 -0.00331
Se18 0.02550 -0.00251 -0.03349

Si1 moved by -0.00097 0.00094 -0.01494
O1 0.00472 -0.00008 0.01061
O2 -0.00369 0.00000 0.01075
Si1 0.01828 -0.00806 0.26854
Si2 -0.00980 0.00026 -0.02675
Si3 0.00062 -0.00001 -0.01370
Si4 -0.00308 0.00000 -0.01120
Si5 -0.00153 0.00001 0.00145
Si6 -0.00011 -0.00001 -0.00039
Ti1 -0.00086 0.00000 0.00171
Ti2 0.00019 -0.00001 0.00115
Ti3 0.00158 -0.00005 0.00187
Ti4 -0.02537 -0.00010 0.00690
Se1 0.02896 0.00681 -0.03661
Se2 -0.06670 0.00052 -0.04465
Se3 0.00239 -0.00004 0.00146
Se4 -0.00315 0.00000 0.00155
Se5 0.00250 0.00000 0.00225
Se6 0.00285 0.00000 0.00201
Se7 0.00116 0.00001 -0.00127
Se8 -0.00061 0.00000 0.00036
Se9 0.00092 0.00000 -0.00116
Se10 -0.00058 0.00002 -0.00035
Se11 0.00177 -0.00001 -0.00117
Se12 -0.00029 0.00000 0.00054
Se13 0.00112 0.00001 0.00051
Se14 -0.00120 0.00000 -0.00022
Se15 0.00131 0.00001 -0.00257
Se16 0.00105 0.00006 -0.00207
Se17 0.00381 0.00005 -0.00788
Se18 0.04374 0.00063 -0.16168

Si1 moved by 0.00097 -0.00094 0.01494
O1 -0.00744 0.00008 -0.00807
O2 0.00553 0.00000 -0.01507
Si1 -0.02216 0.00829 -0.25252
Si2 0.01258 -0.00025 0.02484
Si3 -0.00133 0.00001 0.01180
Si4 0.00366 0.00000 0.01441
Si5 -0.00159 0.00001 0.00141
Si6 -0.00029 0.00000 -0.00012
Ti1 0.00010 0.00000 -0.00254
Ti2 0.00003 -0.00001 0.00060
Ti3 -0.00018 0.00003 -0.00262
Ti4 0.02525 0.00008 -0.00511
Se1 -0.02290 -0.00701 0.03369
Se2 0.05843 -0.00048 0.04662
Se3 0.00268 0.00004 -0.00300
Se4 -0.00137 0.00000 -0.00058
Se5 -0.00048 0.00000 -0.00253
Se6 -0.00487 0.00000 -0.00144
Se7 0.00159 0.00001 -0.00022
Se8 -0.00134 0.00000 0.00068
Se9 0.00134 0.00000 -0.00120
Se10 -0.00066 0.00002 -0.00018
Se11 0.00178 -0.00001 -0.00119
Se12 -0.00038 0.00000 0.00055
Se13 0.00061 0.00000 0.00093
Se14 -0.00133 0.00000 0.00012
Se15 0.00120 0.00001 0.00024
Se16 -0.00315 -0.00006 0.00102
Se17 -0.00055 -0.00005 0.00533
Se18 -0.04479 -0.00068 0.15413

Si2 moved by -0.01455 0.00365 -0.00006
O1 -0.30070 0.00429 -0.13531
O2 -0.01017 -0.00011 0.01527
Si1 0.01212 0.00099 -0.00896
Si2 0.51340 -0.04060 0.06710
Si3 -0.02186 0.00024 -0.05647
Si4 0.00168 -0.00001 -0.00101
Si5 -0.00171 0.00001 0.00121
Si6 -0.00012 0.00000 -0.00053
Ti1 -0.00049 0.00001 -0.00044
Ti2 0.00005 -0.00001 0.00074
Ti3 0.00085 0.00000 -0.00083
Ti4 0.00294 0.00001 -0.00218
Se1 -0.00126 -0.00017 0.00167
Se2 -0.04770 0.00203 0.04913
Se3 -0.14771 0.03359 0.06323
Se4 0.00370 0.00009 0.00949
Se5 0.00062 0.00002 -0.00027
Se6 -0.00007 0.00000 0.00129
Se7 0.00125 0.00001 -0.00078
Se8 -0.00086 0.00000 0.00063
Se9 0.00112 0.00000 -0.00109
Se10 -0.00054 0.00002 -0.00016
Se11 0.00181 -0.00001 -0.00108
Se12 -0.00025 0.00000 0.00073
Se13 0.00077 0.00000 0.00097
Se14 -0.00130 0.00000 0.00013
Se15 0.00100 0.00001 -0.00110
Se16 -0.00180 0.00001 0.00008
Se17 0.00060 -0.00004 -0.00068
Se18 -0.00538 -0.00034 -0.00076

Si2 moved by 0.01455 -0.00365 0.00006
O1 0.32155 -0.00306 0.15316
O2 0.01211 0.00011 -0.01982
Si1 -0.00934 -0.00102 0.01444
Si2 -0.53239 0.03587 -0.08725
Si3 0.02142 -0.00018 0.05531
Si4 -0.00109 0.00001 0.00432
Si5 -0.00144 0.00001 0.00162
Si6 -0.00026 -0.00001 -0.00002
Ti1 -0.00026 0.00000 -0.00044
Ti2 0.00015 -0.00001 0.00098
Ti3 0.00051 -0.00002 0.00009
Ti4 -0.00290 -0.00004 0.00378
Se1 0.00628 0.00017 -0.00350
Se2 0.03645 -0.00187 -0.04788
Se3 0.15058 -0.03031 -0.06246
Se4 -0.00816 -0.00006 -0.00859
Se5 0.00141 -0.00002 -0.00003
Se6 -0.00198 0.00000 -0.00070
Se7 0.00151 0.00001 -0.00071
Se8 -0.00110 0.00000 0.00043
Se9 0.00115 0.00000 -0.00126
Se10 -0.00070 0.00002 -0.00035
Se11 0.00174 -0.00001 -0.00127
Se12 -0.00041 0.00000 0.00039
Se13 0.00096 0.00000 0.00051
Se14 -0.00123 0.00000 -0.00021
Se15 0.00150 0.00001 -0.00122
Se16 -0.00026 0.00000 -0.00106
Se17 0.00267 0.00004 -0.00188
Se18 0.00153 0.00038 0.00362

Si2 moved by -0.00097 0.00094 -0.01494
O1 -0.16026 0.00104 -0.11828
O2 -0.00627 -0.00003 0.02746
Si1 -0.02756 0.00026 -0.02208
Si2 0.10700 -0.00972 0.34497
Si3 -0.03264 0.00006 -0.05760
Si4 -0.00268 0.00000 -0.02288
Si5 -0.00237 0.00001 0.00019
Si6 0.00056 -0.00001 -0.00188
Ti1 -0.00086 0.00000 0.00158
Ti2 -0.00028 -0.00001 0.00018
Ti3 0.00201 -0.00001 -0.00137
Ti4 0.00114 -0.00001 -0.00072
Se1 0.01092 -0.00004 0.00284
Se2 0.05356 0.00046 -0.11814
Se3 0.04579 0.00803 -0.05718
Se4 0.00222 0.00002 0.00571
Se5 0.00271 0.00000 0.00371
Se6 0.00501 0.00000 0.00466
Se7 0.00091 0.00001 -0.00150
Se8 -0.00030 0.00000 0.00086
Se9 0.00097 0.00000 -0.00079
Se10 -0.00017 0.00002 0.00026
Se11 0.00200 -0.00001 -0.00061
Se12 0.00014 0.00000 0.00161
Se13 0.00030 0.00000 0.00208
Se14 -0.00138 0.00000 0.00049
Se15 -0.00026 0.00001 -0.00067
Se16 -0.00073 0.00001 0.00021
Se17 -0.00220 -0.00001 0.00001
Se18 0.00273 -0.00007 0.00687

Si2 moved by 0.00097 -0.00094 0.01494
O1 0.16652 -0.00086 0.12249
O2 0.00799 0.00003 -0.03197
Si1 0.03022 -0.00026 0.02722
Si2 -0.11770 0.00992 -0.33858
Si3 0.03269 -0.00004 0.05555
Si4 0.00325 0.00000 0.02634
Si5 -0.00074 0.00001 0.00269
Si6 -0.00097 -0.00001 0.00139
Ti1 0.00010 0.00000 -0.00240
Ti2 0.00050 -0.00001 0.00158
Ti3 -0.00064 -0.00001 0.00066
Ti4 -0.00110 -0.00002 0.00235
Se1 -0.00584 0.00005 -0.00464
Se2 -0.06145 -0.00054 0.11124
Se3 -0.04003 -0.00837 0.05410
Se4 -0.00674 -0.00002 -0.00464
Se5 -0.00071 -0.00001 -0.00403
Se6 -0.00706 0.00000 -0.00415
Se7 0.00185 0.00001 0.00000
Se8 -0.00166 0.00000 0.00018
Se9 0.00130 0.00000 -0.00157
Se10 -0.00109 0.00002 -0.00079
Se11 0.00154 -0.00001 -0.00176
Se12 -0.00082 0.00000 -0.00053
Se13 0.00145 0.00000 -0.00066
Se14 -0.00115 0.00000 -0.00060
Se15 0.00275 0.00001 -0.00165
Se16 -0.00132 0.00000 -0.00120
Se17 0.00545 0.00001 -0.00256
Se18 -0.00661 0.00011 -0.00405

Si3 moved by -0.01455 0.00365 -0.00006
O1 -0.07516 0.00479 -0.09858
O2 -0.29365 0.00349 0.16302
Si1 0.00175 -0.00006 0.00359
Si2 -0.02035 0.00017 -0.03173
Si3 0.57564 -0.04030 -0.03381
Si4 -0.02019 0.00042 0.04798
Si5 -0.00152 0.00001 0.00154
Si6 -0.00025 -0.00001 -0.00015
Ti1 -0.00205 0.00000 -0.00108
Ti2 -0.00007 -0.00001 0.00152
Ti3 0.00060 -0.00001 -0.00029
Ti4 -0.00006 -0.00002 0.00106
Se1 0.00268 0.00000 -0.00066
Se2 -0.00455 -0.00015 -0.00104
Se3 -0.00215 -0.00032 0.00477
Se4 -0.16573 0.03198 -0.03727
Se5 0.00516 0.00017 -0.00870
Se6 -0.00230 -0.00018 -0.00587
Se7 0.00125 0.00000 -0.00049
Se8 -0.00112 -0.00001 -0.00038
Se9 0.00144 0.00000 -0.00092
Se10 -0.00062 0.00002 -0.00035
Se11 0.00175 -0.00001 -0.00128
Se12 -0.00036 0.00000 0.00047
Se13 0.00091 0.00000 0.00063
Se14 -0.00126 0.00000 -0.00009
Se15 0.00135 0.00001 -0.00120
Se16 -0.00102 0.00000 -0.00055
Se17 0.00185 0.00000 -0.00135
Se18 -0.00198 0.00003 0.00122

Si3 moved by 0.01455 -0.00365 0.00006
O1 0.07346 -0.00522 0.09952
O2 0.27700 -0.00470 -0.15125
Si1 0.00100 0.00006 0.00186
Si2 0.02314 -0.00024 0.02954
Si3 -0.56196 0.04578 0.01530
Si4 0.02052 -0.00047 -0.04408
Si5 -0.00163 0.00001 0.00128
Si6 -0.00013 -0.00001 -0.00041
Ti1 0.00130 0.00001 0.00021
Ti2 0.00028 -0.00002 0.00020
Ti3 0.00075 -0.00001 -0.00046
Ti4 0.00011 -0.00002 0.00055
Se1 0.00236 0.00000 -0.00121
Se2 -0.00650 0.00015 0.00237
Se3 0.00708 0.00032 -0.00625
Se4 0.16458 -0.03566 0.04006
Se5 -0.00325 -0.00020 0.00834
Se6 0.00029 0.00018 0.00629
Se7 0.00150 0.00002 -0.00100
Se8 -0.00083 0.00001 0.00143
Se9 0.00083 0.00000 -0.00143
Se10 -0.00062 0.00002 -0.00016
Se11 0.00181 -0.00001 -0.00107
Se12 -0.00029 0.00000 0.00066
Se13 0.00082 0.00000 0.00085
Se14 -0.00128 0.00000 0.00001
Se15 0.00116 0.00001 -0.00113
Se16 -0.00104 0.00000 -0.00042
Se17 0.00143 0.00000 -0.00122
Se18 -0.00188 0.00000 0.00163

Si3 moved by -0.00097 0.00094 -0.01494
O1 -0.10364 0.00112 -0.32333
O2 0.15116 0.00115 -0.13814
Si1 -0.00702 -0.00001 -0.00943
Si2 -0.05758 0.00004 -0.05618
Si3 0.02181 -0.01081 0.57825
Si4 0.02038 0.00012 -0.04741
Si5 -0.00237 0.00001 0.00021
Si6 0.00047 -0.00001 -0.00185
Ti1 -0.00116 0.00000 0.00082
Ti2 -0.00020 -0.00001 0.00029
Ti3 0.00194 -0.00001 -0.00120
Ti4 0.00141 -0.00002 -0.00344
Se1 0.00447 0.00000 0.00323
Se2 0.00164 -0.00004 0.00890
Se3 0.01534 -0.00008 0.00922
Se4 -0.04985 0.00851 -0.03944
Se5 -0.00182 0.00005 0.00510
Se6 0.00450 -0.00005 0.00478
Se7 0.00089 0.00000 -0.00103
Se8 -0.00029 0.00000 0.00085
Se9 0.00108 0.00000 -0.00070
Se10 -0.00018 0.00002 0.00025
Se11 0.00200 -0.00001 -0.00061
Se12 0.00015 0.00000 0.00158
Se13 0.00038 0.00000 0.00206
Se14 -0.00140 0.00000 0.00058
Se15 -0.00030 0.00001 -0.00068
Se16 -0.00116 0.00000 0.00082
Se17 -0.00189 0.00000 -0.00040
Se18 0.00123 0.00002 0.00693

Si3 moved by 0.00097 -0.00094 0.01494
O1 0.08828 -0.00143 0.29463
O2 -0.15800 -0.00097 0.13640
Si1 0.00976 0.00002 0.01486
Si2 0.05961 -0.00006 0.05362
Si3 0.00066 0.01127 -0.54928
Si4 -0.02029 -0.00010 0.05035
Si5 -0.00074 0.00001 0.00267
Si6 -0.00088 -0.00001 0.00137
Ti1 0.00042 0.00000 -0.00158
Ti2 0.00043 -0.00001 0.00146
Ti3 -0.00056 -0.00001 0.00049
Ti4 -0.00138 -0.00002 0.00509
Se1 0.00056 0.00000 -0.00509
Se2 -0.01264 0.00004 -0.00759
Se3 -0.01025 0.00008 -0.01062
Se4 0.04444 -0.00885 0.03880
Se5 0.00384 -0.00005 -0.00526
Se6 -0.00649 0.00004 -0.00431
Se7 0.00188 0.00001 -0.00048
Se8 -0.00167 0.00001 0.00020
Se9 0.00117 0.00000 -0.00167
Se10 -0.00108 0.00002 -0.00079
Se11 0.00154 -0.00001 -0.00176
Se12 -0.00083 0.00000 -0.00050
Se13 0.00137 0.00000 -0.00064
Se14 -0.00114 0.00000 -0.00069
Se15 0.00279 0.00001 -0.00164
Se16 -0.00090 0.00000 -0.00181
Se17 0.00516 0.00000 -0.00217
Se18 -0.00508 0.00002 -0.00408

Si4 moved by -0.01455 0.00365 -0.00006
O1 0.00322 -0.00032 0.00310
O2 -0.06525 0.00448 0.09422
Si1 -0.00049 0.00000 -0.00050
Si2 0.00266 -0.00001 -0.00399
Si3 -0.02077 0.00047 0.01992
Si4 0.36076 -0.03890 -0.07616
Si5 -0.00112 0.00002 0.00224
Si6 -0.00062 -0.00001 0.00094
Ti1 0.00154 0.00115 -0.01168
Ti2 0.00139 -0.00008 0.00278
Ti3 0.00129 -0.00001 0.00028
Ti4 0.00116 -0.00002 0.00041
Se1 0.00288 0.00000 0.00016
Se2 -0.00521 0.00000 0.00353
Se3 0.00172 0.00003 -0.00057
Se4 -0.00349 -0.00007 -0.00352
Se5 -0.16071 0.03173 0.01250
Se6 -0.11852 0.00190 -0.04490
Se7 0.00001 -0.00082 0.00584
Se8 -0.00047 0.00050 -0.00025
Se9 0.00174 -0.00008 -0.00113
Se10 -0.00100 0.00000 -0.00053
Se11 0.00162 0.00001 -0.00155
Se12 -0.00067 0.00000 -0.00020
Se13 0.00118 0.00000 -0.00009
Se14 -0.00119 0.00000 -0.00043
Se15 0.00071 0.00001 -0.00119
Se16 -0.00129 0.00000 -0.00039
Se17 0.00019 0.00000 -0.00139
Se18 -0.00130 0.00002 0.00257

Si4 moved by 0.01455 -0.00365 0.00006
O1 -0.00592 0.00032 -0.00088
O2 0.06596 -0.00412 -0.09983
Si1 0.00317 0.00000 0.00592
Si2 -0.00012 0.00001 0.00216
Si3 0.01973 -0.00042 -0.02191
Si4 -0.35992 0.03473 0.07568
Si5 -0.00202 0.00000 0.00058
Si6 0.00023 -0.00001 -0.00148
Ti1 -0.00202 -0.00117 0.01113
Ti2 -0.00123 0.00005 -0.00104
Ti3 0.00007 -0.00001 -0.00102
Ti4 -0.00111 -0.00002 0.00120
Se1 0.00218 0.00000 -0.00202
Se2 -0.00577 0.00000 -0.00214
Se3 0.00343 -0.00003 -0.00106
Se4 -0.00091 0.00008 0.00448
Se5 0.15856 -0.02835 -0.01147
Se6 0.12173 -0.00152 0.04955
Se7 0.00251 0.00084 -0.00766
Se8 -0.00148 -0.00050 0.00124
Se9 0.00048 0.00008 -0.00128
Se10 -0.00024 0.00003 0.00002
Se11 0.00193 -0.00002 -0.00081
Se12 0.00002 0.00000 0.00132
Se13 0.00056 0.00000 0.00156
Se14 -0.00135 0.00000 0.00034
Se15 0.00178 0.00001 -0.00113
Se16 -0.00078 0.00000 -0.00058
Se17 0.00307 0.00000 -0.00118
Se18 -0.00254 0.00002 0.00030

Si4 moved by -0.00097 0.00094 -0.01494
O1 0.00163 -0.00008 0.02283
O2 0.08964 0.00096 -0.30466
Si1 -0.00608 0.00000 -0.00986
Si2 -0.00126 0.00000 -0.02562
Si3 0.04599 0.00011 -0.05176
Si4 -0.06400 -0.00927 0.43061
Si5 -0.00154 0.00001 0.00141
Si6 -0.00015 -0.00001 -0.00028
Ti1 -0.00439 0.00030 -0.00579
Ti2 0.00033 -0.00003 0.00204
Ti3 0.00217 -0.00001 -0.00039
Ti4 0.00247 -0.00002 -0.00284
Se1 0.00401 0.00000 0.00372
Se2 -0.00331 0.00000 0.01144
Se3 0.00265 0.00001 0.00470
Se4 -0.01644 -0.00002 0.00757
Se5 0.01571 0.00766 -0.02607
Se6 -0.06649 0.00047 -0.05741
Se7 0.00190 -0.00021 -0.00270
Se8 -0.00081 0.00013 -0.00115
Se9 0.00103 -0.00002 -0.00091
Se10 -0.00049 0.00001 -0.00036
Se11 0.00168 0.00000 -0.00126
Se12 -0.00034 0.00000 0.00058
Se13 0.00080 0.00000 0.00092
Se14 -0.00127 0.00000 0.00005
Se15 -0.00039 0.00001 -0.00085
Se16 -0.00144 0.00000 0.00061
Se17 -0.00237 0.00000 -0.00070
Se18 0.00075 0.00002 0.00615

Si4 moved by 0.00097 -0.00094 0.01494
O1 -0.00439 0.00008 -0.02058
O2 -0.07654 -0.00124 0.27399
Si1 0.00874 0.00000 0.01522
Si2 0.00382 0.00000 0.02364
Si3 -0.04626 -0.00012 0.04934
Si4 0.04794 0.00961 -0.40095
Si5 -0.00158 0.00001 0.00146
Si6 -0.00025 -0.00001 -0.00022
Ti1 0.00379 -0.00030 0.00501
Ti2 -0.00010 0.00000 -0.00031
Ti3 -0.00078 -0.00001 -0.00032
Ti4 -0.00244 -0.00002 0.00446
Se1 0.00104 0.00000 -0.00555
Se2 -0.00766 0.00000 -0.01002
Se3 0.00248 -0.00001 -0.00627
Se4 0.01192 0.00002 -0.00645
Se5 -0.01216 -0.00776 0.02492
Se6 0.06783 -0.00041 0.05914
Se7 0.00078 0.00022 0.00126
Se8 -0.00115 -0.00012 0.00226
Se9 0.00121 0.00002 -0.00146
Se10 -0.00077 0.00002 -0.00017
Se11 0.00187 -0.00001 -0.00110
Se12 -0.00033 0.00000 0.00050
Se13 0.00094 0.00000 0.00052
Se14 -0.00126 0.00000 -0.00015
Se15 0.00287 0.00001 -0.00147
Se16 -0.00061 0.00000 -0.00159
Se17 0.00562 0.00000 -0.00186
Se18 -0.00457 0.00002 -0.00326

Si5 moved by -0.01455 0.00365 -0.00006
O1 -0.00098 0.00000 0.00194
O2 0.00062 -0.00001 -0.00136
Si1 0.00089 0.00000 0.00277
Si2 0.00111 0.00000 -0.00171
Si3 -0.00030 0.00000 -0.00170
Si4 0.00075 0.00001 0.00163
Si5 0.31572 -0.03476 -0.02035
Si6 0.00501 0.00061 -0.03075
Ti1 0.00285 -0.00013 -0.00540
Ti2 0.00148 -0.00055 -0.02340
Ti3 -0.00190 0.00002 -0.00277
Ti4 -0.00262 -0.00001 -0.00162
Se1 0.00268 0.00000 -0.00071
Se2 -0.00538 0.00000 0.00112
Se3 0.00263 0.00000 -0.00066
Se4 -0.00233 0.00000 0.00058
Se5 0.00095 0.00001 -0.00012
Se6 -0.00215 -0.00001 0.00407
Se7 -0.00092 0.00003 0.00108
Se8 -0.00364 0.00026 0.00279
Se9 -0.00014 0.00030 0.00201
Se10 -0.02016 0.00250 0.02489
Se11 -0.13997 0.03022 0.05600
Se12 -0.15818 0.00081 -0.02454
Se13 -0.00229 -0.00006 0.00551
Se14 0.00172 0.00076 0.00958
Se15 0.00247 0.00000 -0.00031
Se16 -0.00018 -0.00001 -0.00032
Se17 0.00393 0.00000 0.00021
Se18 -0.00168 0.00002 0.00154

Si5 moved by 0.01455 -0.00365 0.00006
O1 -0.00179 0.00000 0.00038
O2 0.00127 0.00000 -0.00305
Si1 0.00181 0.00000 0.00266
Si2 0.00138 0.00000 -0.00014
Si3 -0.00042 0.00000 -0.00009
Si4 -0.00016 -0.00001 0.00165
Si5 -0.32537 0.03129 0.01669
Si6 -0.00531 -0.00065 0.03052
Ti1 -0.00356 0.00014 0.00454
Ti2 -0.00102 0.00054 0.02527
Ti3 0.00332 -0.00004 0.00210
Ti4 0.00268 -0.00002 0.00325
Se1 0.00237 0.00000 -0.00116
Se2 -0.00561 0.00000 0.00026
Se3 0.00254 0.00000 -0.00098
Se4 -0.00221 0.00000 0.00037
Se5 0.00108 -0.00001 -0.00017
Se6 0.00010 0.00000 -0.00347
Se7 0.00363 -0.00002 -0.00251
Se8 0.00166 -0.00025 -0.00180
Se9 0.00232 -0.00032 -0.00433
Se10 0.01853 -0.00244 -0.02486
Se11 0.14057 -0.02723 -0.05631
Se12 0.16713 -0.00033 0.02931
Se13 0.00405 0.00007 -0.00421
Se14 -0.00429 -0.00075 -0.00973
Se15 0.00000 0.00001 -0.00204
Se16 -0.00189 0.00002 -0.00067
Se17 -0.00068 0.00000 -0.00280
Se18 -0.00216 0.00002 0.00133

Si5 moved by -0.00097 0.00094 -0.01494
O1 -0.00072 0.00000 0.00246
O2 0.00034 0.00000 -0.00079
Si1 0.00056 0.00000 0.00278
Si2 0.00103 0.00000 -0.00223
Si3 -0.00022 0.00000 -0.00220
Si4 0.00117 0.00000 0.00154
Si5 -0.00214 -0.00830 0.23864
Si6 -0.00822 0.00016 -0.01761
Ti1 0.00089 -0.00003 -0.00604
Ti2 -0.02938 -0.00015 0.00367
Ti3 -0.00118 0.00000 -0.00683
Ti4 -0.00426 -0.00002 -0.00323
Se1 0.00283 0.00000 -0.00049
Se2 -0.00529 0.00000 0.00141
Se3 0.00266 0.00000 -0.00055
Se4 -0.00238 0.00000 0.00063
Se5 0.00093 0.00000 0.00008
Se6 -0.00216 0.00000 0.00569
Se7 0.00197 0.00001 -0.00204
Se8 0.00228 0.00007 0.00136
Se9 0.00727 0.00008 -0.00398
Se10 0.03386 0.00061 -0.15442
Se11 0.04048 0.00722 -0.04579
Se12 -0.04450 0.00016 -0.02530
Se13 -0.00128 -0.00001 0.00884
Se14 -0.00067 0.00020 0.00094
Se15 0.00201 0.00001 -0.00028
Se16 0.00033 0.00000 0.00129
Se17 0.00532 0.00000 0.00087
Se18 -0.00154 0.00002 0.00160

Si5 moved by 0.00097 -0.00094 0.01494
O1 -0.00203 0.00000 -0.00010
O2 0.00154 0.00000 -0.00358
Si1 0.00212 0.00000 0.00263
Si2 0.00146 0.00000 0.00034
Si3 -0.00050 0.00000 0.00038
Si4 -0.00059 0.00000 0.00170
Si5 -0.00466 0.00865 -0.22365
Si6 0.00807 -0.00017 0.01695
Ti1 -0.00159 0.00004 0.00521
Ti2 0.02947 0.00013 -0.00179
Ti3 0.00255 -0.00002 0.00620
Ti4 0.00430 -0.00002 0.00485
Se1 0.00223 0.00000 -0.00137
Se2 -0.00569 0.00000 -0.00001
Se3 0.00251 0.00000 -0.00108
Se4 -0.00216 0.00000 0.00033
Se5 0.00110 0.00000 -0.00036
Se6 0.00013 0.00000 -0.00509
Se7 0.00078 0.00000 0.00054
Se8 -0.00428 -0.00006 -0.00042
Se9 -0.00498 -0.00008 0.00166
Se10 -0.03318 -0.00065 0.14354
Se11 -0.03626 -0.00752 0.04205
Se12 0.04484 -0.00014 0.02605
Se13 0.00298 0.00002 -0.00750
Se14 -0.00187 -0.00019 -0.00094
Se15 0.00047 0.00001 -0.00205
Se16 -0.00240 0.00001 -0.00230
Se17 -0.00206 0.00000 -0.00346
Se18 -0.00230 0.00002 0.00127

Si6 moved by -0.01455 0.00365 -0.00006
O1 -0.00170 0.00000 0.00050
O2 0.00124 0.00000 -0.00290
Si1 0.00176 -0.00001 0.00277
Si2 0.00131 0.00000 -0.00019
Si3 -0.00042 0.00000 -0.00024
Si4 -0.00012 0.00000 0.00172
Si5 0.00354 0.00064 -0.00694
Si6 0.30756 -0.03088 0.00139
Ti1 -0.00093 0.00002 0.00276
Ti2 0.00448 0.00001 0.00276
Ti3 0.00091 0.00014 0.01829
Ti4 0.00414 -0.00022 0.00060
Se1 0.00225 0.00004 -0.00061
Se2 -0.00566 0.00000 0.00026
Se3 0.00257 0.00000 -0.00093
Se4 -0.00222 0.00000 0.00040
Se5 0.00105 0.00000 -0.00024
Se6 -0.00038 0.00000 -0.00228
Se7 0.00164 0.00000 -0.00097
Se8 -0.00185 0.00001 -0.00074
Se9 -0.00024 -0.00002 -0.00143
Se10 -0.00504 -0.00034 -0.00508
Se11 0.00022 -0.00031 0.00169
Se12 -0.02293 0.00170 0.00644
Se13 -0.14831 0.00065 0.03720
Se14 -0.13995 0.02738 -0.04532
Se15 0.00398 0.00100 -0.00222
Se16 -0.00308 0.00007 -0.00424
Se17 -0.00171 0.00015 -0.00387
Se18 -0.00213 0.00001 0.00142

Si6 moved by 0.01455 -0.00365 0.00006
O1 -0.00107 0.00000 0.00182
O2 0.00065 0.00000 -0.00152
Si1 0.00094 0.00001 0.00266
Si2 0.00118 0.00000 -0.00165
Si3 -0.00029 0.00000 -0.00154
Si4 0.00072 0.00000 0.00157
Si5 -0.00659 -0.00063 0.00973
Si6 -0.30289 0.03437 -0.00891
Ti1 0.00018 -0.00002 -0.00364
Ti2 -0.00426 -0.00004 -0.00105
Ti3 0.00039 -0.00014 -0.01870
Ti4 -0.00406 0.00017 0.00106
Se1 0.00280 -0.00003 -0.00127
Se2 -0.00532 0.00000 0.00111
Se3 0.00259 0.00000 -0.00070
Se4 -0.00232 0.00000 0.00055
Se5 0.00097 0.00000 -0.00005
Se6 -0.00168 0.00000 0.00289
Se7 0.00111 0.00002 -0.00051
Se8 -0.00010 0.00000 0.00180
Se9 0.00250 0.00002 -0.00091
Se10 0.00378 0.00037 0.00453
Se11 0.00325 0.00030 -0.00403
Se12 0.02238 -0.00170 -0.00450
Se13 0.14181 -0.00108 -0.03176
Se14 0.14062 -0.03045 0.04748
Se15 -0.00156 -0.00098 -0.00016
Se16 0.00101 -0.00005 0.00298
Se17 0.00495 -0.00015 0.00127
Se18 -0.00172 0.00002 0.00145

Si6 moved by -0.00097 0.00094 -0.01494
O1 -0.00056 0.00000 0.00276
O2 0.00021 0.00000 -0.00051
Si1 0.00050 0.00000 0.00262
Si2 0.00099 0.00000 -0.00252
Si3 -0.00022 0.00000 -0.00250
Si4 0.00150 0.00000 0.00150
Si5 -0.03267 0.00017 -0.01454
Si6 0.02503 -0.00817 0.23034
Ti1 0.00098 0.00001 -0.01002
Ti2 -0.00341 -0.00001 -0.00439
Ti3 0.00457 0.00003 -0.01012
Ti4 -0.00434 -0.00007 -0.00636
Se1 0.00280 0.00001 -0.00020
Se2 -0.00531 0.00000 0.00161
Se3 0.00268 0.00000 -0.00049
Se4 -0.00240 0.00000 0.00067
Se5 0.00090 0.00000 0.00016
Se6 -0.00296 0.00000 0.00706
Se7 0.00073 0.00000 -0.00024
Se8 -0.00002 0.00000 0.00389
Se9 0.00220 -0.00001 0.00134
Se10 0.00427 -0.00008 0.00412
Se11 0.01129 -0.00008 0.00359
Se12 0.01083 0.00040 -0.13210
Se13 0.03626 0.00024 -0.02826
Se14 -0.05900 0.00724 -0.04528
Se15 0.00134 0.00026 -0.00161
Se16 0.00072 0.00002 -0.00230
Se17 0.00462 0.00004 0.00004
Se18 -0.00152 0.00002 0.00174

Si6 moved by 0.00097 -0.00094 0.01494
O1 -0.00218 0.00000 -0.00038
O2 0.00166 0.00000 -0.00385
Si1 0.00218 0.00000 0.00277
Si2 0.00149 0.00000 0.00061
Si3 -0.00049 0.00000 0.00066
Si4 -0.00093 0.00000 0.00172
Si5 0.02942 -0.00015 0.01704
Si6 -0.02430 0.00858 -0.21923
Ti1 -0.00173 0.00000 0.00922
Ti2 0.00366 -0.00002 0.00614
Ti3 -0.00320 -0.00004 0.00944
Ti4 0.00433 0.00003 0.00801
Se1 0.00227 -0.00001 -0.00166
Se2 -0.00567 0.00000 -0.00020
Se3 0.00249 0.00000 -0.00113
Se4 -0.00214 0.00000 0.00029
Se5 0.00114 0.00000 -0.00044
Se6 0.00095 0.00000 -0.00645
Se7 0.00202 0.00001 -0.00127
Se8 -0.00195 0.00000 -0.00290
Se9 0.00001 0.00000 -0.00368
Se10 -0.00558 0.00011 -0.00470
Se11 -0.00770 0.00007 -0.00581
Se12 -0.01182 -0.00047 0.12364
Se13 -0.03492 -0.00021 0.02923
Se14 0.05626 -0.00760 0.04373
Se15 0.00112 -0.00025 -0.00071
Se16 -0.00275 -0.00001 0.00139
Se17 -0.00134 -0.00004 -0.00262
Se18 -0.00230 0.00002 0.00113

Ti1 moved by -0.01455 0.00365 -0.00006
O1 -0.00087 0.00001 0.00155
O2 0.00085 -0.00030 -0.00447
Si1 0.00119 0.00000 0.00226
Si2 0.00113 0.00000 -0.00139
Si3 -0.00204 0.00000 -0.00154
Si4 0.00221 0.00116 -0.00250
Si5 0.00160 -0.00013 0.00237
Si6 -0.00073 0.00001 0.00101
Ti1 0.19868 -0.01953 0.00782
Ti2 0.00648 -0.00066 -0.03350
Ti3 0.00100 -0.00001 0.00038
Ti4 0.00070 -0.00002 0.00127
Se1 0.00254 0.00000 -0.00085
Se2 -0.00544 0.00000 0.00098
Se3 0.00268 -0.00001 -0.00076
Se4 -0.00208 0.00005 0.00101
Se5 -0.00153 0.00041 -0.00386
Se6 -0.01914 0.00166 0.02896
Se7 -0.12094 0.01357 -0.01010
Se8 -0.04773 -0.00013 0.01681
Se9 -0.01306 0.00345 -0.00556
Se10 -0.00482 0.00033 0.00368
Se11 0.00149 0.00008 -0.00125
Se12 -0.00127 0.00002 0.00021
Se13 0.00124 0.00000 -0.00022
Se14 -0.00109 0.00001 -0.00043
Se15 0.00106 0.00001 -0.00126
Se16 -0.00122 0.00000 -0.00065
Se17 0.00099 0.00000 -0.00155
Se18 -0.00188 0.00002 0.00158

Ti1 moved by 0.01455 -0.00365 0.00006
O1 -0.00188 -0.00001 0.00080
O2 0.00096 0.00029 0.00003
Si1 0.00150 0.00000 0.00316
Si2 0.00136 0.00000 -0.00048
Si3 0.00131 0.00000 -0.00024
Si4 -0.00130 -0.00116 0.00574
Si5 -0.00475 0.00014 0.00041
Si6 0.00036 -0.00002 -0.00161
Ti1 -0.19547 0.01689 -0.00855
Ti2 -0.00636 0.00057 0.03581
Ti3 0.00036 -0.00001 -0.00115
Ti4 -0.00067 -0.00002 0.00032
Se1 0.00252 0.00000 -0.00101
Se2 -0.00554 0.00000 0.00041
Se3 0.00248 0.00001 -0.00087
Se4 -0.00246 -0.00005 -0.00007
Se5 0.00352 -0.00041 0.00364
Se6 0.01651 -0.00158 -0.02823
Se7 0.11888 -0.01042 0.00840
Se8 0.04737 -0.00041 -0.01592
Se9 0.01508 -0.00343 0.00280
Se10 0.00360 -0.00030 -0.00418
Se11 0.00205 -0.00009 -0.00114
Se12 0.00063 -0.00001 0.00094
Se13 0.00048 0.00001 0.00172
Se14 -0.00145 0.00000 0.00036
Se15 0.00145 0.00001 -0.00106
Se16 -0.00084 0.00000 -0.00031
Se17 0.00229 0.00000 -0.00101
Se18 -0.00196 0.00002 0.00130

Ti1 moved by -0.00097 0.00094 -0.01494
O1 -0.00215 0.00000 -0.00053
O2 0.00398 -0.00008 -0.00307
Si1 0.00178 0.00000 0.00479
Si2 0.00122 0.00000 0.00104
Si3 -0.00115 0.00000 0.00032
Si4 -0.01139 0.00031 -0.00340
Si5 -0.00650 -0.00002 -0.00387
Si6 0.00312 0.00000 -0.01009
Ti1 0.01963 -0.00469 0.13338
Ti2 -0.02879 -0.00019 -0.00934
Ti3 -0.00146 -0.00001 -0.00563
Ti4 -0.00441 -0.00002 -0.00268
Se1 0.00257 0.00000 -0.00121
Se2 -0.00562 0.00000 -0.00037
Se3 0.00272 0.00000 -0.00123
Se4 -0.00180 0.00001 0.00083
Se5 0.00415 0.00011 -0.00494
Se6 0.01207 0.00040 -0.07057
Se7 -0.01134 0.00313 -0.01028
Se8 0.00027 0.00003 -0.01221
Se9 0.00978 0.00088 -0.02593
Se10 0.00346 0.00010 0.00445
Se11 0.00431 0.00002 0.00190
Se12 0.00270 0.00000 0.00584
Se13 -0.00172 0.00000 0.00775
Se14 -0.00192 0.00000 0.00318
Se15 0.00249 0.00001 -0.00036
Se16 0.00021 0.00000 0.00076
Se17 0.00573 0.00000 0.00063
Se18 -0.00197 0.00002 0.00086

Ti1 moved by 0.00097 -0.00094 0.01494
O1 -0.00062 0.00000 0.00285
O2 -0.00211 0.00007 -0.00141
Si1 0.00091 0.00000 0.00067
Si2 0.00126 0.00000 -0.00288
Si3 0.00041 0.00000 -0.00208
Si4 0.01173 -0.00029 0.00642
Si5 0.00323 0.00004 0.00658
Si6 -0.00346 -0.00001 0.00940
Ti1 -0.02223 0.00464 -0.13190
Ti2 0.02956 0.00013 0.01162
Ti3 0.00282 -0.00001 0.00483
Ti4 0.00434 -0.00002 0.00422
Se1 0.00250 0.00000 -0.00066
Se2 -0.00536 0.00000 0.00173
Se3 0.00245 0.00000 -0.00041
Se4 -0.00272 -0.00001 0.00014
Se5 -0.00202 -0.00010 0.00449
Se6 -0.01280 -0.00043 0.06617
Se7 0.01509 -0.00302 0.00886
Se8 -0.00292 -0.00004 0.01306
Se9 -0.00763 -0.00089 0.02638
Se10 -0.00471 -0.00007 -0.00497
Se11 -0.00074 -0.00003 -0.00420
Se12 -0.00329 0.00000 -0.00463
Se13 0.00341 0.00000 -0.00619
Se14 -0.00062 0.00000 -0.00320
Se15 0.00001 0.00001 -0.00195
Se16 -0.00225 0.00000 -0.00172
Se17 -0.00237 0.00000 -0.00318
Se18 -0.00186 0.00002 0.00200

Ti2 moved by -0.01455 0.00365 -0.00006
O1 -0.00114 -0.00001 0.00152
O2 0.00069 0.00005 -0.00227
Si1 0.00109 0.00000 0.00281
Si2 0.00120 0.00000 -0.00130
Si3 -0.00053 0.00000 -0.00118
Si4 0.00165 -0.00006 0.00177
Si5 -0.00034 -0.00053 -0.02721
Si6 0.00416 0.00002 -0.00397
Ti1 0.00613 -0.00057 -0.02939
Ti2 0.19780 -0.02010 -0.00228
Ti3 -0.00008 0.00000 -0.00222
Ti4 -0.00156 -0.00002 -0.00091
Se1 0.00263 0.00000 -0.00077
Se2 -0.00543 0.00000 0.00091
Se3 0.00259 0.00000 -0.00075
Se4 -0.00229 -0.00003 0.00044
Se5 0.00071 0.00010 0.00108
Se6 -0.00268 -0.00049 0.00370
Se7 -0.00219 -0.00026 0.00040
Se8 -0.02206 0.00521 0.02359
Se9 -0.10182 0.01274 0.01942
Se10 -0.07216 0.00325 0.00152
Se11 -0.00490 0.00058 0.00270
Se12 -0.00145 0.00005 0.00768
Se13 -0.00045 0.00000 0.00245
Se14 -0.00195 0.00003 0.00205
Se15 0.00179 0.00000 -0.00082
Se16 -0.00060 0.00001 0.00004
Se17 0.00299 0.00000 -0.00051
Se18 -0.00179 0.00002 0.00148

Ti2 moved by 0.01455 -0.00365 0.00006
O1 -0.00163 0.00000 0.00079
O2 0.00119 -0.00005 -0.00217
Si1 0.00162 0.00000 0.00263
Si2 0.00129 0.00000 -0.00054
Si3 -0.00019 0.00000 -0.00059
Si4 -0.00098 0.00007 0.00151
Si5 -0.00288 0.00056 0.03024
Si6 -0.00462 -0.00002 0.00353
Ti1 -0.00666 0.00065 0.02834
Ti2 -0.19554 0.01807 0.00259
Ti3 0.00146 -0.00002 0.00152
Ti4 0.00164 -0.00002 0.00256
Se1 0.00243 0.00000 -0.00111
Se2 -0.00555 0.00000 0.00046
Se3 0.00257 0.00000 -0.00089
Se4 -0.00225 0.00003 0.00051
Se5 0.00130 -0.00010 -0.00135
Se6 0.00060 0.00047 -0.00320
Se7 0.00487 0.00024 -0.00184
Se8 0.01957 -0.00503 -0.02175
Se9 0.10032 -0.01006 -0.02120
Se10 0.07315 -0.00424 -0.00171
Se11 0.00842 -0.00052 -0.00519
Se12 0.00083 -0.00006 -0.00669
Se13 0.00221 0.00000 -0.00102
Se14 -0.00057 -0.00002 -0.00218
Se15 0.00069 0.00001 -0.00151
Se16 -0.00147 0.00000 -0.00103
Se17 0.00025 0.00000 -0.00208
Se18 -0.00206 0.00002 0.00139

Ti2 moved by -0.00097 0.00094 -0.01494
O1 -0.00109 0.00000 0.00195
O2 0.00001 0.00001 -0.00052
Si1 0.00082 0.00000 0.00301
Si2 0.00112 0.00000 -0.00167
Si3 0.00031 0.00000 -0.00157
Si4 0.00233 -0.00002 0.00268
Si5 -0.02644 -0.00013 0.00380
Si6 0.00204 0.00000 -0.00586
Ti1 -0.03573 -0.00013 -0.01067
Ti2 0.00875 -0.00494 0.20784
Ti3 -0.00063 -0.00001 -0.00517
Ti4 -0.00350 -0.00002 -0.00271
Se1 0.00274 0.00000 -0.00061
Se2 -0.00537 0.00000 0.00109
Se3 0.00261 0.00000 -0.00066
Se4 -0.00247 -0.00001 0.00040
Se5 0.00083 0.00002 -0.00036
Se6 -0.00070 -0.00013 0.00310
Se7 0.00846 -0.00006 -0.00227
Se8 0.02939 0.00128 -0.15346
Se9 0.01656 0.00297 -0.03207
Se10 -0.01807 0.00098 -0.01921
Se11 0.01179 0.00013 0.00241
Se12 0.00440 0.00002 0.00014
Se13 -0.00082 0.00000 0.00683
Se14 -0.00238 0.00001 0.00131
Se15 0.00199 0.00001 -0.00049
Se16 0.00001 0.00001 0.00088
Se17 0.00467 0.00000 0.00037
Se18 -0.00164 0.00002 0.00149

Ti2 moved by 0.00097 -0.00094 0.01494
O1 -0.00166 0.00000 0.00043
O2 0.00187 -0.00001 -0.00384
Si1 0.00186 0.00000 0.00239
Si2 0.00136 0.00000 -0.00024
Si3 -0.00102 0.00000 -0.00027
Si4 -0.00175 0.00002 0.00056
Si5 0.02340 0.00015 -0.00107
Si6 -0.00251 -0.00001 0.00543
Ti1 0.03449 0.00018 0.00952
Ti2 -0.01068 0.00484 -0.19363
Ti3 0.00204 -0.00001 0.00452
Ti4 0.00357 -0.00002 0.00435
Se1 0.00232 0.00000 -0.00125
Se2 -0.00561 0.00000 0.00031
Se3 0.00256 0.00000 -0.00096
Se4 -0.00207 0.00001 0.00056
Se5 0.00121 -0.00003 0.00007
Se6 -0.00133 0.00012 -0.00242
Se7 -0.00572 0.00007 0.00075
Se8 -0.02955 -0.00135 0.14372
Se9 -0.01341 -0.00287 0.02873
Se10 0.01672 -0.00093 0.01789
Se11 -0.00826 -0.00015 -0.00423
Se12 -0.00506 -0.00001 0.00089
Se13 0.00258 0.00000 -0.00545
Se14 -0.00013 0.00000 -0.00144
Se15 0.00048 0.00001 -0.00185
Se16 -0.00208 0.00000 -0.00188
Se17 -0.00144 0.00000 -0.00297
Se18 -0.00219 0.00002 0.00139

Ti3 moved by -0.01455 0.00365 -0.00006
O1 -0.00186 0.00000 0.00014
O2 0.00132 0.00000 -0.00329
Si1 0.00413 -0.00015 0.00337
Si2 0.00140 0.00001 0.00030
Si3 -0.00043 0.00000 0.00028
Si4 0.00089 0.00000 0.00299
Si5 -0.00418 0.00004 -0.00022
Si6 0.00008 0.00014 0.00351
Ti1 -0.00006 0.00000 -0.00252
Ti2 -0.00065 0.00000 -0.00037
Ti3 0.19228 -0.01839 0.01273
Ti4 0.00604 -0.00064 -0.03556
Se1 0.00276 0.00013 0.00024
Se2 -0.00616 0.00002 0.00035
Se3 0.00261 0.00000 -0.00092
Se4 -0.00221 0.00000 0.00037
Se5 0.00083 0.00000 -0.00034
Se6 -0.00182 0.00000 0.00143
Se7 0.00126 0.00001 -0.00059
Se8 -0.00087 0.00000 0.00124
Se9 0.00136 -0.00001 -0.00067
Se10 0.00013 0.00000 0.00062
Se11 0.00249 0.00001 -0.00093
Se12 -0.00017 -0.00001 0.00419
Se13 -0.01111 0.00360 0.00602
Se14 -0.00285 -0.00059 -0.00463
Se15 -0.11341 0.01265 -0.00917
Se16 -0.05365 -0.00015 0.01850
Se17 -0.01226 0.00312 -0.00221
Se18 -0.00593 0.00023 0.00514

Ti3 moved by 0.01455 -0.00365 0.00006
O1 -0.00086 0.00000 0.00228
O2 0.00054 0.00000 -0.00102
Si1 -0.00146 0.00014 0.00200
Si2 0.00108 -0.00001 -0.00225
Si3 -0.00027 0.00000 -0.00216
Si4 -0.00033 0.00000 0.00020
Si5 0.00105 -0.00002 0.00313
Si6 -0.00057 -0.00014 -0.00393
Ti1 -0.00072 0.00000 0.00173
Ti2 0.00089 -0.00003 0.00217
Ti3 -0.18731 0.01602 -0.01354
Ti4 -0.00609 0.00054 0.03766
Se1 0.00226 -0.00012 -0.00217
Se2 -0.00481 -0.00001 0.00108
Se3 0.00256 0.00000 -0.00070
Se4 -0.00233 0.00000 0.00059
Se5 0.00121 0.00000 0.00006
Se6 -0.00019 0.00000 -0.00087
Se7 0.00151 0.00001 -0.00091
Se8 -0.00109 0.00001 -0.00021
Se9 0.00090 0.00000 -0.00169
Se10 -0.00138 0.00003 -0.00117
Se11 0.00105 -0.00002 -0.00146
Se12 -0.00049 0.00000 -0.00314
Se13 0.01256 -0.00353 -0.00425
Se14 0.00043 0.00057 0.00447
Se15 0.11112 -0.00964 0.00670
Se16 0.05330 -0.00052 -0.01954
Se17 0.01535 -0.00308 -0.00079
Se18 0.00211 -0.00019 -0.00226

Ti3 moved by -0.00097 0.00094 -0.01494
O1 -0.00097 0.00000 0.00184
O2 0.00056 0.00000 -0.00131
Si1 0.00059 -0.00004 0.00507
Si2 0.00078 0.00000 -0.00185
Si3 -0.00027 0.00000 -0.00169
Si4 0.00101 0.00000 0.00165
Si5 -0.00423 0.00002 -0.00511
Si6 0.01910 0.00003 -0.01126
Ti1 0.00046 0.00000 -0.00590
Ti2 -0.00186 -0.00001 -0.00398
Ti3 0.02569 -0.00444 0.13028
Ti4 -0.03020 -0.00019 -0.00538
Se1 0.00447 0.00003 -0.00103
Se2 -0.00510 0.00000 0.00041
Se3 0.00263 0.00000 -0.00052
Se4 -0.00235 0.00000 0.00057
Se5 0.00093 0.00000 0.00001
Se6 -0.00214 0.00000 0.00416
Se7 0.00095 0.00001 -0.00043
Se8 -0.00072 0.00000 0.00273
Se9 0.00185 0.00000 0.00041
Se10 0.00074 0.00001 0.00221
Se11 0.00245 0.00000 0.00165
Se12 -0.00145 0.00000 0.00591
Se13 -0.00305 0.00092 -0.07093
Se14 -0.00951 -0.00015 0.00067
Se15 -0.01080 0.00292 -0.01132
Se16 -0.00197 0.00004 -0.01670
Se17 0.01274 0.00079 -0.02257
Se18 -0.00031 0.00007 0.00241

Ti3 moved by 0.00097 -0.00094 0.01494
O1 -0.00178 0.00000 0.00053
O2 0.00132 0.00000 -0.00305
Si1 0.00206 0.00004 0.00037
Si2 0.00170 0.00000 -0.00004
Si3 -0.00044 0.00000 -0.00014
Si4 -0.00041 0.00000 0.00161
Si5 0.00106 0.00000 0.00782
Si6 -0.01900 -0.00004 0.01026
Ti1 -0.00120 0.00000 0.00495
Ti2 0.00204 -0.00002 0.00563
Ti3 -0.02543 0.00437 -0.12778
Ti4 0.03080 0.00012 0.00776
Se1 0.00059 -0.00003 -0.00086
Se2 -0.00587 0.00000 0.00099
Se3 0.00254 0.00000 -0.00111
Se4 -0.00219 0.00000 0.00039
Se5 0.00110 0.00000 -0.00029
Se6 0.00008 0.00000 -0.00349
Se7 0.00180 0.00001 -0.00106
Se8 -0.00123 0.00000 -0.00165
Se9 0.00042 0.00000 -0.00273
Se10 -0.00196 0.00002 -0.00269
Se11 0.00111 -0.00001 -0.00393
Se12 0.00081 0.00000 -0.00478
Se13 0.00524 -0.00092 0.06688
Se14 0.00675 0.00015 -0.00066
Se15 0.01418 -0.00279 0.00885
Se16 -0.00089 -0.00004 0.01535
Se17 -0.00964 -0.00080 0.02251
Se18 -0.00355 -0.00003 0.00038

Ti4 moved by -0.01455 0.00365 -0.00006
O1 -0.00214 -0.00001 0.00082
O2 0.00142 0.00000 -0.00397
Si1 0.00895 -0.00034 -0.02226
Si2 0.00416 0.00003 0.00013
Si3 -0.00045 0.00000 0.00062
Si4 0.00148 0.00000 0.00411
Si5 -0.00429 0.00001 -0.00269
Si6 0.00393 -0.00021 -0.00491
Ti1 0.00035 0.00000 -0.00488
Ti2 -0.00153 -0.00001 -0.00257
Ti3 0.00677 -0.00057 -0.03070
Ti4 0.19046 -0.01867 0.00031
Se1 -0.00617 0.00079 0.00247
Se2 -0.00938 0.00005 0.00386
Se3 0.00180 -0.00004 -0.00194
Se4 -0.00216 0.00000 0.00040
Se5 0.00067 0.00000 -0.00051
Se6 -0.00259 0.00000 0.00284
Se7 0.00110 0.00001 -0.00040
Se8 -0.00081 0.00000 0.00215
Se9 0.00175 0.00000 -0.00006
Se10 0.00057 0.00001 0.00171
Se11 0.00249 -0.00002 0.00050
Se12 0.00074 0.00006 0.00405
Se13 -0.00273 -0.00037 0.00588
Se14 -0.00221 0.00001 0.00104
Se15 -0.00119 -0.00013 0.00162
Se16 -0.01928 0.00435 0.02387
Se17 -0.10198 0.01236 0.01713
Se18 -0.06972 0.00270 0.00137

Ti4 moved by 0.01455 -0.00365 0.00006
O1 -0.00079 0.00001 0.00118
O2 0.00058 0.00000 -0.00077
Si1 -0.00625 0.00034 0.02798
Si2 -0.00165 -0.00002 -0.00164
Si3 -0.00028 0.00000 -0.00207
Si4 -0.00077 0.00000 -0.00048
Si5 0.00100 0.00001 0.00532
Si6 -0.00430 0.00018 0.00412
Ti1 -0.00106 0.00000 0.00375
Ti2 0.00165 -0.00001 0.00413
Ti3 -0.00530 0.00060 0.02953
Ti4 -0.18903 0.01691 0.00002
Se1 0.01113 -0.00070 -0.00462
Se2 -0.00159 -0.00005 -0.00270
Se3 0.00335 0.00004 0.00025
Se4 -0.00236 0.00000 0.00053
Se5 0.00132 0.00000 0.00015
Se6 0.00040 0.00000 -0.00214
Se7 0.00165 0.00001 -0.00106
Se8 -0.00115 0.00000 -0.00102
Se9 0.00055 0.00000 -0.00224
Se10 -0.00175 0.00002 -0.00212
Se11 0.00110 0.00001 -0.00277
Se12 -0.00130 -0.00005 -0.00278
Se13 0.00441 0.00039 -0.00434
Se14 -0.00034 0.00000 -0.00100
Se15 0.00369 0.00012 -0.00384
Se16 0.01675 -0.00416 -0.02400
Se17 0.10199 -0.00989 -0.01921
Se18 0.06834 -0.00372 0.00181

Ti4 moved by -0.00097 0.00094 -0.01494
O1 0.00022 0.00000 0.00342
O2 -0.00052 0.00000 0.00209
Si1 -0.02210 -0.00009 0.00848
Si2 -0.00164 0.00001 -0.00225
Si3 -0.00008 0.00000 -0.00514
Si4 -0.00005 0.00000 -0.00189
Si5 -0.00419 0.00001 -0.00267
Si6 -0.00014 -0.00006 -0.00767
Ti1 0.00016 0.00000 -0.00413
Ti2 -0.00174 -0.00001 -0.00272
Ti3 -0.03663 -0.00014 -0.00665
Ti4 0.01066 -0.00459 0.21682
Se1 0.01055 0.00019 -0.00811
Se2 -0.00252 0.00001 -0.00213
Se3 0.00429 -0.00001 -0.00007
Se4 -0.00253 0.00000 0.00087
Se5 0.00135 0.00000 0.00062
Se6 -0.00085 0.00000 0.00383
Se7 0.00099 0.00001 -0.00063
Se8 -0.00061 0.00000 0.00219
Se9 0.00174 0.00000 -0.00002
Se10 0.00072 0.00001 0.00196
Se11 0.00248 -0.00001 0.00056
Se12 0.00197 0.00002 0.00356
Se13 0.00464 -0.00010 0.00678
Se14 -0.00061 0.00000 0.00164
Se15 0.00847 -0.00003 -0.00331
Se16 0.02827 0.00106 -0.15215
Se17 0.01542 0.00290 -0.03274
Se18 -0.01773 0.00084 -0.02055

Ti4 moved by 0.00097 -0.00094 0.01494
O1 -0.00292 0.00000 -0.00100
O2 0.00237 0.00000 -0.00638
Si1 0.02478 0.00009 -0.00328
Si2 0.00408 -0.00001 0.00032
Si3 -0.00063 0.00000 0.00324
Si4 0.00059 0.00000 0.00505
Si5 0.00112 0.00001 0.00561
Si6 -0.00028 0.00004 0.00727
Ti1 -0.00094 0.00000 0.00340
Ti2 0.00200 -0.00001 0.00455
Ti3 0.03768 0.00016 0.00562
Ti4 -0.01302 0.00451 -0.20405
Se1 -0.00551 -0.00019 0.00748
Se2 -0.00841 -0.00001 0.00355
Se3 0.00089 0.00001 -0.00154
Se4 -0.00201 0.00000 0.00009
Se5 0.00069 0.00000 -0.00090
Se6 -0.00113 0.00000 -0.00329
Se7 0.00178 0.00001 -0.00087
Se8 -0.00135 0.00000 -0.00119
Se9 0.00050 0.00000 -0.00236
Se10 -0.00199 0.00002 -0.00254
Se11 0.00105 0.00000 -0.00295
Se12 -0.00267 -0.00001 -0.00254
Se13 -0.00287 0.00010 -0.00544
Se14 -0.00190 0.00000 -0.00181
Se15 -0.00608 0.00003 0.00099
Se16 -0.02852 -0.00112 0.14091
Se17 -0.01116 -0.00280 0.02933
Se18 0.01384 -0.00080 0.02272

Se1 moved by -0.01455 0.00365 -0.00006
O1 -0.00201 -0.00006 -0.00195
O2 0.00162 -0.00001 -0.00384
Si1 -0.14271 0.02548 0.03653
Si2 -0.00253 -0.00017 0.00752
Si3 -0.00020 0.00000 0.00099
Si4 0.00064 0.00000 0.00307
Si5 -0.00142 0.00001 0.00170
Si6 -0.00047 0.00003 0.00000
Ti1 -0.00037 0.00000 -0.00040
Ti2 0.00020 -0.00001 0.00106
Ti3 0.00093 0.00012 0.00152
Ti4 -0.00871 0.00074 0.00918
Se1 0.17279 -0.03021 -0.04184
Se2 -0.01839 0.00083 -0.00338
Se3 0.00358 -0.00033 -0.00492
Se4 -0.00221 -0.00001 0.00029
Se5 0.00084 0.00000 -0.00043
Se6 -0.00140 0.00000 -0.00009
Se7 0.00143 0.00001 -0.00070
Se8 -0.00103 0.00000 0.00044
Se9 0.00112 0.00000 -0.00125
Se10 -0.00070 0.00002 -0.00038
Se11 0.00174 0.00000 -0.00130
Se12 -0.00037 -0.00001 0.00034
Se13 0.00099 0.00005 0.00011
Se14 -0.00121 0.00001 -0.00018
Se15 0.00033 0.00013 -0.00110
Se16 -0.00005 0.00002 -0.00200
Se17 0.00046 0.00101 -0.00913
Se18 -0.00288 0.00238 0.01015

Se1 moved by 0.01455 -0.00365 0.00006
O1 -0.00076 0.00006 0.00431
O2 0.00026 0.00000 -0.00053
Si1 0.14871 -0.02839 -0.03259
Si2 0.00506 0.00017 -0.00932
Si3 -0.00051 0.00000 -0.00283
Si4 -0.00005 0.00000 0.00018
Si5 -0.00173 0.00001 0.00113
Si6 0.00008 -0.00004 -0.00056
Ti1 -0.00039 0.00000 -0.00047
Ti2 0.00000 -0.00001 0.00066
Ti3 0.00043 -0.00013 -0.00223
Ti4 0.00863 -0.00076 -0.00751
Se1 -0.17105 0.03319 0.04143
Se2 0.00762 -0.00086 0.00485
Se3 0.00158 0.00034 0.00329
Se4 -0.00233 0.00001 0.00067
Se5 0.00119 0.00000 0.00014
Se6 -0.00063 0.00000 0.00069
Se7 0.00133 0.00001 -0.00079
Se8 -0.00092 0.00000 0.00062
Se9 0.00115 0.00000 -0.00109
Se10 -0.00054 0.00002 -0.00013
Se11 0.00181 -0.00001 -0.00105
Se12 -0.00028 0.00001 0.00078
Se13 0.00075 -0.00004 0.00136
Se14 -0.00133 0.00000 0.00010
Se15 0.00214 -0.00011 -0.00121
Se16 -0.00203 -0.00001 0.00104
Se17 0.00282 -0.00097 0.00640
Se18 -0.00102 -0.00246 -0.00735

Se1 moved by -0.00097 0.00094 -0.01494
O1 -0.00411 -0.00002 -0.00177
O2 0.00227 0.00000 -0.00701
Si1 0.03523 0.00701 -0.03240
Si2 0.00362 -0.00005 0.00320
Si3 -0.00009 0.00000 0.00337
Si4 0.00142 0.00000 0.00629
Si5 -0.00133 0.00001 0.00185
Si6 0.00014 0.00000 0.00045
Ti1 -0.00029 0.00000 -0.00072
Ti2 0.00028 -0.00001 0.00118
Ti3 0.00199 0.00002 -0.00043
Ti4 0.00318 0.00017 -0.00716
Se1 -0.02873 -0.00825 0.06267
Se2 -0.01532 0.00021 0.00249
Se3 -0.00212 -0.00008 -0.00869
Se4 -0.00216 0.00000 0.00026
Se5 0.00050 0.00000 -0.00103
Se6 -0.00229 0.00000 -0.00065
Se7 0.00149 0.00001 -0.00058
Se8 -0.00114 0.00000 0.00040
Se9 0.00114 0.00000 -0.00131
Se10 -0.00077 0.00002 -0.00048
Se11 0.00169 -0.00001 -0.00138
Se12 -0.00059 0.00000 0.00030
Se13 0.00038 0.00002 0.00014
Se14 -0.00110 0.00000 -0.00084
Se15 0.00221 0.00004 -0.00133
Se16 0.00075 0.00001 -0.00493
Se17 -0.00427 0.00026 -0.00253
Se18 0.00803 0.00065 -0.00940

Se1 moved by 0.00097 -0.00094 0.01494
O1 0.00136 0.00001 0.00410
O2 -0.00037 0.00000 0.00260
Si1 -0.03358 -0.00681 0.03900
Si2 -0.00114 0.00004 -0.00506
Si3 -0.00064 0.00000 -0.00515
Si4 -0.00083 0.00000 -0.00302
Si5 -0.00182 0.00001 0.00097
Si6 -0.00050 -0.00001 -0.00100
Ti1 -0.00046 0.00000 -0.00016
Ti2 -0.00008 -0.00001 0.00054
Ti3 -0.00052 -0.00004 -0.00035
Ti4 -0.00301 -0.00021 0.00780
Se1 0.03442 0.00802 -0.06464
Se2 0.00440 -0.00022 -0.00116
Se3 0.00742 0.00009 0.00734
Se4 -0.00237 0.00000 0.00070
Se5 0.00153 0.00000 0.00074
Se6 0.00025 0.00000 0.00125
Se7 0.00127 0.00001 -0.00091
Se8 -0.00082 0.00000 0.00067
Se9 0.00113 0.00000 -0.00104
Se10 -0.00046 0.00002 -0.00003
Se11 0.00186 -0.00001 -0.00097
Se12 -0.00007 0.00000 0.00082
Se13 0.00133 -0.00001 0.00133
Se14 -0.00143 0.00000 0.00074
Se15 0.00027 -0.00002 -0.00097
Se16 -0.00279 0.00000 0.00378
Se17 0.00741 -0.00025 0.00008
Se18 -0.01176 -0.00059 0.01200

Se2 moved by -0.01455 0.00365 -0.00006
O1 -0.00817 -0.00043 -0.02580
O2 0.00290 0.00005 -0.00617
Si1 -0.14608 0.00171 -0.05133
Si2 -0.04058 0.00185 0.05750
Si3 0.00056 -0.00015 0.00609
Si4 0.00060 0.00000 0.00384
Si5 -0.00145 0.00001 0.00160
Si6 -0.00037 0.00000 -0.00008
Ti1 -0.00033 0.00000 -0.00058
Ti2 0.00016 -0.00001 0.00097
Ti3 0.00000 0.00001 0.00006
Ti4 -0.00389 0.00003 0.00396
Se1 -0.01062 0.00087 -0.00981
Se2 0.19620 -0.00518 0.01731
Se3 0.00530 0.00140 0.00685
Se4 -0.00299 0.00018 -0.00080
Se5 0.00085 0.00000 -0.00045
Se6 -0.00167 0.00000 -0.00019
Se7 0.00145 0.00001 -0.00067
Se8 -0.00105 0.00000 0.00048
Se9 0.00115 0.00000 -0.00123
Se10 -0.00068 0.00002 -0.00033
Se11 0.00174 -0.00001 -0.00126
Se12 -0.00037 0.00000 0.00040
Se13 0.00104 0.00001 0.00050
Se14 -0.00123 0.00000 -0.00014
Se15 0.00154 0.00004 -0.00140
Se16 -0.00043 0.00000 -0.00046
Se17 0.00311 0.00008 -0.00288
Se18 0.00332 -0.00045 0.00401

Se2 moved by 0.01455 -0.00365 0.00006
O1 0.00528 0.00047 0.02809
O2 -0.00096 -0.00005 0.00167
Si1 0.14192 -0.00219 0.05234
Si2 0.04364 -0.00206 -0.05893
Si3 -0.00131 0.00015 -0.00777
Si4 0.00003 0.00000 -0.00044
Si5 -0.00169 0.00001 0.00123
Si6 -0.00002 -0.00001 -0.00046
Ti1 -0.00043 0.00000 -0.00032
Ti2 0.00005 -0.00001 0.00075
Ti3 0.00136 -0.00002 -0.00078
Ti4 0.00390 -0.00007 -0.00226
Se1 0.01535 -0.00082 0.00770
Se2 -0.20053 0.00570 -0.01172
Se3 -0.00008 -0.00135 -0.00846
Se4 -0.00152 -0.00017 0.00175
Se5 0.00116 0.00000 0.00013
Se6 -0.00042 0.00000 0.00077
Se7 0.00132 0.00001 -0.00081
Se8 -0.00090 0.00000 0.00058
Se9 0.00112 0.00000 -0.00111
Se10 -0.00056 0.00002 -0.00018
Se11 0.00181 -0.00001 -0.00109
Se12 -0.00029 0.00000 0.00072
Se13 0.00070 0.00000 0.00097
Se14 -0.00130 0.00000 0.00005
Se15 0.00096 -0.00002 -0.00093
Se16 -0.00162 0.00001 -0.00053
Se17 0.00018 -0.00008 0.00029
Se18 -0.00715 0.00051 -0.00123

Se2 moved by -0.00097 0.00094 -0.01494
O1 -0.01232 -0.00011 -0.02174
O2 0.00540 0.00001 -0.01282
Si1 -0.05868 0.00048 -0.04347
Si2 0.04727 0.00055 -0.11099
Si3 -0.00205 -0.00004 0.00792
Si4 0.00318 0.00000 0.01230
Si5 -0.00112 0.00001 0.00211
Si6 -0.00064 0.00000 0.00068
Ti1 -0.00008 0.00000 -0.00151
Ti2 0.00034 -0.00001 0.00124
Ti3 0.00027 -0.00001 -0.00061
Ti4 0.00319 -0.00001 -0.00203
Se1 -0.00256 0.00022 0.00064
Se2 0.02449 -0.00142 0.19969
Se3 0.00905 0.00035 -0.01057
Se4 -0.00092 0.00004 -0.00011
Se5 -0.00027 0.00000 -0.00220
Se6 -0.00415 0.00000 -0.00165
Se7 0.00162 0.00001 -0.00034
Se8 -0.00133 0.00000 0.00038
Se9 0.00121 0.00000 -0.00139
Se10 -0.00087 0.00002 -0.00055
Se11 0.00165 -0.00001 -0.00149
Se12 -0.00060 0.00000 -0.00003
Se13 0.00107 0.00000 0.00000
Se14 -0.00122 0.00000 -0.00028
Se15 0.00193 0.00002 -0.00136
Se16 -0.00230 0.00000 -0.00060
Se17 0.00298 0.00002 -0.00137
Se18 -0.01454 -0.00011 -0.00986

Se2 moved by 0.00097 -0.00094 0.01494
O1 0.00978 0.00012 0.02475
O2 -0.00355 -0.00002 0.00847
Si1 0.05880 -0.00053 0.04830
Si2 -0.04779 -0.00045 0.11709
Si3 0.00139 0.00004 -0.00972
Si4 -0.00259 0.00000 -0.00908
Si5 -0.00202 0.00001 0.00072
Si6 0.00026 -0.00001 -0.00122
Ti1 -0.00068 0.00000 0.00065
Ti2 -0.00013 -0.00001 0.00048
Ti3 0.00111 -0.00001 -0.00013
Ti4 -0.00305 -0.00003 0.00368
Se1 0.00764 -0.00022 -0.00239
Se2 -0.02981 0.00138 -0.20625
Se3 -0.00416 -0.00036 0.00913
Se4 -0.00361 -0.00005 0.00109
Se5 0.00230 0.00000 0.00192
Se6 0.00212 0.00000 0.00225
Se7 0.00114 0.00001 -0.00115
Se8 -0.00062 0.00000 0.00068
Se9 0.00106 0.00000 -0.00096
Se10 -0.00037 0.00002 0.00003
Se11 0.00190 -0.00001 -0.00086
Se12 -0.00006 0.00000 0.00114
Se13 0.00066 0.00000 0.00148
Se14 -0.00132 0.00000 0.00019
Se15 0.00057 0.00000 -0.00096
Se16 0.00023 0.00001 -0.00039
Se17 0.00028 -0.00002 -0.00122
Se18 0.01051 0.00014 0.01230

Se3 moved by -0.01455 0.00365 -0.00006
O1 -0.01967 0.00247 -0.00431
O2 0.00396 0.00057 -0.00531
Si1 -0.00404 -0.00015 0.00293
Si2 -0.14676 0.03040 0.04915
Si3 -0.00498 -0.00033 0.01194
Si4 -0.00056 0.00003 0.00183
Si5 -0.00153 0.00001 0.00148
Si6 -0.00020 -0.00001 -0.00018
Ti1 -0.00028 -0.00001 -0.00031
Ti2 0.00011 -0.00001 0.00089
Ti3 0.00070 -0.00001 -0.00033
Ti4 -0.00077 -0.00006 0.00252
Se1 0.00355 -0.00034 -0.00568
Se2 -0.00281 0.00134 0.00687
Se3 0.17444 -0.03532 -0.05986
Se4 -0.00453 0.00149 0.00167
Se5 0.00125 -0.00002 0.00031
Se6 -0.00119 0.00000 -0.00011
Se7 0.00142 0.00002 -0.00079
Se8 -0.00102 0.00000 0.00049
Se9 0.00113 0.00000 -0.00121
Se10 -0.00065 0.00002 -0.00029
Se11 0.00176 -0.00001 -0.00121
Se12 -0.00036 0.00000 0.00051
Se13 0.00086 0.00000 0.00065
Se14 -0.00125 0.00000 -0.00012
Se15 0.00129 0.00001 -0.00117
Se16 -0.00076 0.00002 -0.00088
Se17 0.00178 0.00000 -0.00130
Se18 -0.00093 -0.00008 0.00182

Se3 moved by 0.01455 -0.00365 0.00006
O1 0.01729 -0.00272 0.00679
O2 -0.00211 -0.00059 0.00084
Si1 0.00669 0.00016 0.00249
Si2 0.15143 -0.03350 -0.05333
Si3 0.00432 0.00031 -0.01367
Si4 0.00114 -0.00003 0.00151
Si5 -0.00162 0.00001 0.00134
Si6 -0.00018 -0.00001 -0.00037
Ti1 -0.00048 0.00001 -0.00057
Ti2 0.00009 -0.00001 0.00083
Ti3 0.00066 -0.00001 -0.00042
Ti4 0.00081 0.00002 -0.00090
Se1 0.00155 0.00034 0.00380
Se2 -0.00820 -0.00140 -0.00557
Se3 -0.17180 0.03873 0.06043
Se4 -0.00003 -0.00144 -0.00067
Se5 0.00079 0.00002 -0.00061
Se6 -0.00087 -0.00001 0.00070
Se7 0.00134 0.00000 -0.00070
Se8 -0.00094 0.00000 0.00057
Se9 0.00114 0.00000 -0.00113
Se10 -0.00059 0.00002 -0.00022
Se11 0.00179 -0.00001 -0.00114
Se12 -0.00030 0.00000 0.00062
Se13 0.00087 0.00000 0.00082
Se14 -0.00129 0.00000 0.00003
Se15 0.00121 0.00001 -0.00116
Se16 -0.00130 -0.00001 -0.00010
Se17 0.00149 0.00000 -0.00126
Se18 -0.00291 0.00012 0.00105

Se3 moved by -0.00097 0.00094 -0.01494
O1 -0.01893 0.00066 0.00333
O2 -0.00064 0.00014 -0.01026
Si1 0.00668 -0.00004 0.00455
Si2 0.05586 0.00836 -0.05661
Si3 0.00499 -0.00008 0.00956
Si4 0.00049 0.00001 0.00712
Si5 -0.00141 0.00001 0.00167
Si6 -0.00031 -0.00001 0.00006
Ti1 -0.00032 0.00000 -0.00085
Ti2 0.00018 -0.00001 0.00100
Ti3 0.00057 -0.00001 -0.00007
Ti4 -0.00117 -0.00003 0.00173
Se1 -0.00164 -0.00009 -0.00910
Se2 0.00268 0.00036 -0.00937
Se3 -0.04774 -0.00965 0.06809
Se4 -0.00017 0.00037 -0.00404
Se5 0.00079 -0.00001 -0.00150
Se6 -0.00220 0.00000 -0.00061
Se7 0.00150 0.00001 -0.00056
Se8 -0.00111 0.00000 0.00047
Se9 0.00118 0.00000 -0.00125
Se10 -0.00071 0.00002 -0.00037
Se11 0.00173 -0.00001 -0.00129
Se12 -0.00043 0.00000 0.00034
Se13 0.00096 0.00000 0.00047
Se14 -0.00124 0.00000 -0.00019
Se15 0.00143 0.00001 -0.00119
Se16 -0.00085 0.00001 -0.00088
Se17 0.00241 0.00000 -0.00154
Se18 -0.00257 -0.00001 0.00128

Se3 moved by 0.00097 -0.00094 0.01494
O1 0.01608 -0.00067 -0.00113
O2 0.00255 -0.00015 0.00594
Si1 -0.00391 0.00004 0.00080
Si2 -0.05379 -0.00804 0.05622
Si3 -0.00562 0.00008 -0.01124
Si4 0.00015 -0.00001 -0.00385
Si5 -0.00174 0.00001 0.00115
Si6 -0.00007 -0.00001 -0.00061
Ti1 -0.00044 0.00001 -0.00003
Ti2 0.00003 -0.00001 0.00071
Ti3 0.00080 -0.00001 -0.00068
Ti4 0.00120 -0.00001 -0.00011
Se1 0.00658 0.00009 0.00702
Se2 -0.01348 -0.00034 0.01052
Se3 0.05329 0.00935 -0.07079
Se4 -0.00449 -0.00038 0.00504
Se5 0.00122 0.00001 0.00123
Se6 0.00015 0.00000 0.00122
Se7 0.00126 0.00001 -0.00093
Se8 -0.00084 0.00000 0.00059
Se9 0.00109 0.00000 -0.00110
Se10 -0.00052 0.00002 -0.00015
Se11 0.00182 -0.00001 -0.00106
Se12 -0.00022 0.00000 0.00078
Se13 0.00077 0.00000 0.00101
Se14 -0.00129 0.00000 0.00010
Se15 0.00107 0.00001 -0.00114
Se16 -0.00121 0.00000 -0.00010
Se17 0.00086 0.00000 -0.00102
Se18 -0.00127 0.00005 0.00160

Se4 moved by -0.01455 0.00365 -0.00006
O1 -0.01220 0.00246 -0.01399
O2 -0.01806 0.00246 0.01103
Si1 0.00097 0.00000 0.00190
Si2 0.00717 0.00009 0.00304
Si3 -0.16713 0.03554 -0.03719
Si4 -0.00096 -0.00007 -0.01200
Si5 -0.00163 0.00001 0.00131
Si6 -0.00014 -0.00001 -0.00040
Ti1 -0.00018 0.00006 0.00000
Ti2 0.00008 -0.00004 0.00066
Ti3 0.00074 -0.00001 -0.00045
Ti4 0.00012 -0.00002 0.00055
Se1 0.00259 0.00000 -0.00084
Se2 -0.00623 0.00017 0.00201
Se3 0.00033 0.00144 0.00140
Se4 0.19414 -0.04353 0.04248
Se5 -0.00075 0.00101 0.00080
Se6 -0.00070 0.00033 0.00201
Se7 0.00149 0.00007 -0.00089
Se8 -0.00091 0.00001 0.00073
Se9 0.00107 0.00001 -0.00121
Se10 -0.00060 0.00002 -0.00021
Se11 0.00180 0.00000 -0.00112
Se12 -0.00029 0.00000 0.00065
Se13 0.00083 0.00000 0.00084
Se14 -0.00128 0.00000 0.00001
Se15 0.00118 0.00001 -0.00114
Se16 -0.00105 0.00000 -0.00041
Se17 0.00145 0.00000 -0.00123
Se18 -0.00184 0.00002 0.00167

Se4 moved by 0.01455 -0.00365 0.00006
O1 0.00957 -0.00229 0.01623
O2 0.01961 -0.00223 -0.01527
Si1 0.00176 0.00000 0.00357
Si2 -0.00473 -0.00006 -0.00496
Si3 0.16321 -0.03210 0.03360
Si4 0.00153 0.00008 0.01539
Si5 -0.00151 0.00001 0.00151
Si6 -0.00024 -0.00001 -0.00015
Ti1 -0.00056 -0.00005 -0.00088
Ti2 0.00012 0.00002 0.00105
Ti3 0.00062 -0.00001 -0.00029
Ti4 -0.00008 -0.00002 0.00107
Se1 0.00247 0.00001 -0.00104
Se2 -0.00474 -0.00018 -0.00070
Se3 0.00484 -0.00149 -0.00305
Se4 -0.19528 0.03973 -0.03974
Se5 0.00280 -0.00104 -0.00107
Se6 -0.00133 -0.00033 -0.00144
Se7 0.00126 -0.00006 -0.00061
Se8 -0.00104 0.00000 0.00033
Se9 0.00120 -0.00001 -0.00114
Se10 -0.00064 0.00001 -0.00030
Se11 0.00175 -0.00001 -0.00123
Se12 -0.00037 0.00000 0.00047
Se13 0.00090 0.00000 0.00063
Se14 -0.00126 0.00000 -0.00009
Se15 0.00133 0.00001 -0.00119
Se16 -0.00102 0.00000 -0.00056
Se17 0.00182 0.00000 -0.00135
Se18 -0.00201 0.00002 0.00119

Se4 moved by -0.00097 0.00094 -0.01494
O1 -0.02798 0.00063 -0.01573
O2 0.01558 0.00060 -0.00128
Si1 0.00212 0.00000 0.00368
Si2 0.01089 0.00002 0.00392
Si3 -0.05044 0.00884 -0.03908
Si4 -0.00392 -0.00002 0.00802
Si5 -0.00147 0.00001 0.00154
Si6 -0.00027 -0.00001 -0.00009
Ti1 0.00019 0.00002 -0.00010
Ti2 0.00007 -0.00002 0.00077
Ti3 0.00057 -0.00001 -0.00028
Ti4 -0.00004 -0.00002 0.00118
Se1 0.00234 0.00000 -0.00114
Se2 -0.00684 0.00005 0.00026
Se3 0.00369 0.00038 -0.00528
Se4 0.05235 -0.01086 0.05577
Se5 0.00074 0.00026 -0.00296
Se6 0.00060 0.00008 -0.00463
Se7 0.00144 0.00002 -0.00097
Se8 -0.00105 0.00001 0.00060
Se9 0.00104 0.00000 -0.00132
Se10 -0.00067 0.00002 -0.00030
Se11 0.00176 -0.00001 -0.00123
Se12 -0.00038 0.00000 0.00045
Se13 0.00092 0.00000 0.00059
Se14 -0.00125 0.00000 -0.00011
Se15 0.00139 0.00001 -0.00121
Se16 -0.00104 0.00000 -0.00061
Se17 0.00193 0.00000 -0.00136
Se18 -0.00226 0.00002 0.00090

Se4 moved by 0.00097 -0.00094 0.01494
O1 0.02486 -0.00059 0.01778
O2 -0.01368 -0.00061 -0.00320
Si1 0.00058 0.00000 0.00177
Si2 -0.00841 -0.00002 -0.00576
Si3 0.05057 -0.00852 0.03872
Si4 0.00452 0.00002 -0.00472
Si5 -0.00168 0.00001 0.00128
Si6 -0.00012 -0.00001 -0.00046
Ti1 -0.00095 -0.00001 -0.00078
Ti2 0.00014 -0.00001 0.00095
Ti3 0.00079 -0.00001 -0.00046
Ti4 0.00008 -0.00002 0.00043
Se1 0.00272 0.00000 -0.00073
Se2 -0.00414 -0.00004 0.00111
Se3 0.00155 -0.00037 0.00365
Se4 -0.05746 0.01050 -0.05609
Se5 0.00135 -0.00027 0.00272
Se6 -0.00271 -0.00009 0.00534
Se7 0.00132 -0.00001 -0.00051
Se8 -0.00090 0.00000 0.00047
Se9 0.00123 -0.00001 -0.00103
Se10 -0.00057 0.00002 -0.00021
Se11 0.00180 -0.00001 -0.00112
Se12 -0.00027 0.00000 0.00068
Se13 0.00081 0.00000 0.00089
Se14 -0.00128 0.00000 0.00003
Se15 0.00111 0.00001 -0.00112
Se16 -0.00103 0.00000 -0.00037
Se17 0.00134 0.00000 -0.00121
Se18 -0.00158 0.00002 0.00197

Se5 moved by -0.01455 0.00365 -0.00006
O1 -0.00317 0.00010 -0.00065
O2 -0.00938 0.00225 0.00990
Si1 0.00219 0.00000 0.00413
Si2 0.00085 0.00002 0.00079
Si3 0.00386 0.00017 -0.00395
Si4 -0.15746 0.02842 0.02489
Si5 -0.00164 0.00002 0.00134
Si6 -0.00015 -0.00001 -0.00040
Ti1 -0.00290 0.00040 0.00271
Ti2 -0.00018 0.00008 0.00068
Ti3 0.00049 -0.00001 -0.00044
Ti4 -0.00031 -0.00002 0.00115
Se1 0.00236 0.00000 -0.00143
Se2 -0.00564 0.00000 -0.00057
Se3 0.00281 -0.00002 -0.00104
Se4 -0.00405 0.00104 0.00029
Se5 0.18421 -0.03284 -0.02193
Se6 -0.01424 0.00090 -0.00695
Se7 0.00102 -0.00061 -0.00469
Se8 -0.00078 0.00023 -0.00058
Se9 0.00119 -0.00014 -0.00110
Se10 -0.00059 0.00001 -0.00028
Se11 0.00182 -0.00001 -0.00113
Se12 -0.00028 0.00000 0.00063
Se13 0.00084 0.00000 0.00081
Se14 -0.00128 0.00000 -0.00001
Se15 0.00144 0.00001 -0.00119
Se16 -0.00097 0.00000 -0.00059
Se17 0.00212 0.00000 -0.00132
Se18 -0.00221 0.00002 0.00092

Se5 moved by 0.01455 -0.00365 0.00006
O1 0.00035 -0.00009 0.00292
O2 0.01117 -0.00244 -0.01436
Si1 0.00051 0.00000 0.00131
Si2 0.00166 -0.00002 -0.00263
Si3 -0.00450 -0.00020 0.00206
Si4 0.16191 -0.03167 -0.02275
Si5 -0.00151 0.00000 0.00149
Si6 -0.00023 -0.00001 -0.00016
Ti1 0.00221 -0.00041 -0.00358
Ti2 0.00040 -0.00011 0.00102
Ti3 0.00087 -0.00001 -0.00031
Ti4 0.00035 -0.00002 0.00046
Se1 0.00270 0.00000 -0.00044
Se2 -0.00534 0.00000 0.00194
Se3 0.00234 0.00002 -0.00058
Se4 -0.00052 -0.00101 0.00068
Se5 -0.18609 0.03632 0.02283
Se6 0.01235 -0.00096 0.00771
Se7 0.00168 0.00065 0.00318
Se8 -0.00119 -0.00023 0.00165
Se9 0.00107 0.00014 -0.00126
Se10 -0.00065 0.00002 -0.00023
Se11 0.00173 0.00000 -0.00121
Se12 -0.00038 0.00000 0.00049
Se13 0.00089 0.00000 0.00067
Se14 -0.00126 0.00000 -0.00007
Se15 0.00106 0.00001 -0.00114
Se16 -0.00110 0.00000 -0.00039
Se17 0.00115 0.00000 -0.00125
Se18 -0.00163 0.00002 0.00195

Se5 moved by -0.00097 0.00094 -0.01494
O1 -0.00167 0.00002 -0.00243
O2 0.02927 0.00062 -0.01876
Si1 0.00278 0.00000 0.00511
Si2 0.00107 0.00000 0.00306
Si3 -0.00884 0.00005 0.00465
Si4 0.00141 0.00776 -0.02273
Si5 -0.00155 0.00001 0.00163
Si6 -0.00029 -0.00001 0.00002
Ti1 -0.00431 0.00011 -0.00460
Ti2 0.00131 0.00001 0.00057
Ti3 0.00046 -0.00001 -0.00021
Ti4 -0.00034 -0.00002 0.00161
Se1 0.00223 0.00000 -0.00183
Se2 -0.00579 0.00000 -0.00144
Se3 0.00308 -0.00001 -0.00225
Se4 -0.00144 0.00027 -0.00246
Se5 -0.00934 -0.00895 0.04794
Se6 -0.00695 0.00023 0.00194
Se7 -0.00188 -0.00015 -0.00650
Se8 -0.00105 0.00006 0.00161
Se9 0.00111 -0.00004 -0.00126
Se10 -0.00068 0.00002 -0.00035
Se11 0.00170 -0.00001 -0.00114
Se12 -0.00042 0.00000 0.00038
Se13 0.00095 0.00000 0.00049
Se14 -0.00125 0.00000 -0.00015
Se15 0.00153 0.00001 -0.00125
Se16 -0.00099 0.00000 -0.00074
Se17 0.00229 0.00000 -0.00145
Se18 -0.00243 0.00002 0.00056

Se5 moved by 0.00097 -0.00094 0.01494
O1 -0.00109 -0.00003 0.00477
O2 -0.02717 -0.00059 0.01421
Si1 -0.00009 0.00000 0.00032
Si2 0.00140 -0.00001 -0.00493
Si3 0.00814 -0.00005 -0.00644
Si4 -0.00216 -0.00766 0.02668
Si5 -0.00159 0.00001 0.00120
Si6 -0.00010 -0.00001 -0.00057
Ti1 0.00370 -0.00010 0.00391
Ti2 -0.00115 -0.00004 0.00118
Ti3 0.00090 -0.00001 -0.00053
Ti4 0.00039 -0.00002 0.00000
Se1 0.00283 0.00000 -0.00003
Se2 -0.00519 0.00000 0.00281
Se3 0.00209 0.00001 0.00058
Se4 -0.00315 -0.00026 0.00337
Se5 0.01238 0.00880 -0.04893
Se6 0.00486 -0.00024 -0.00142
Se7 0.00473 0.00017 0.00523
Se8 -0.00093 -0.00006 -0.00062
Se9 0.00117 0.00003 -0.00109
Se10 -0.00056 0.00002 -0.00016
Se11 0.00185 0.00000 -0.00122
Se12 -0.00023 0.00000 0.00074
Se13 0.00078 0.00000 0.00098
Se14 -0.00129 0.00000 0.00007
Se15 0.00097 0.00001 -0.00108
Se16 -0.00108 0.00000 -0.00024
Se17 0.00098 0.00000 -0.00112
Se18 -0.00141 0.00002 0.00231

Se6 moved by -0.01455 0.00365 -0.00006
O1 -0.00436 0.00005 -0.00467
O2 0.00492 -0.00075 -0.00694
Si1 0.00339 0.00000 0.00636
Si2 0.00218 0.00000 0.00492
Si3 -0.00171 -0.00018 0.00458
Si4 -0.12238 0.00150 -0.05859
Si5 -0.00267 0.00000 0.00039
Si6 0.00045 0.00000 -0.00219
Ti1 -0.01784 0.00155 0.01244
Ti2 -0.00151 -0.00049 0.00127
Ti3 -0.00012 -0.00001 -0.00138
Ti4 -0.00147 -0.00002 0.00105
Se1 0.00215 0.00000 -0.00215
Se2 -0.00610 0.00000 -0.00234
Se3 0.00243 0.00000 -0.00195
Se4 -0.00195 0.00033 0.00204
Se5 -0.01243 0.00094 -0.00510
Se6 0.15769 -0.00661 0.04966
Se7 -0.00257 0.00225 0.00576
Se8 -0.00411 0.00108 -0.00743
Se9 0.00270 0.00031 0.00344
Se10 0.00020 0.00000 -0.00005
Se11 0.00187 0.00002 -0.00081
Se12 0.00021 0.00000 0.00165
Se13 0.00037 0.00000 0.00204
Se14 -0.00141 0.00000 0.00057
Se15 0.00192 0.00001 -0.00109
Se16 -0.00069 0.00000 -0.00053
Se17 0.00347 0.00000 -0.00106
Se18 -0.00263 0.00002 0.00010

Se6 moved by 0.01455 -0.00365 0.00006
O1 0.00158 -0.00005 0.00697
O2 -0.00307 0.00075 0.00244
Si1 -0.00068 0.00000 -0.00091
Si2 0.00031 0.00000 -0.00675
Si3 0.00097 0.00018 -0.00633
Si4 0.11778 -0.00192 0.05720
Si5 -0.00047 0.00001 0.00244
Si6 -0.00084 -0.00001 0.00165
Ti1 0.01767 -0.00168 -0.01346
Ti2 0.00175 0.00048 0.00043
Ti3 0.00149 -0.00001 0.00065
Ti4 0.00151 -0.00002 0.00056
Se1 0.00291 0.00000 0.00028
Se2 -0.00488 0.00000 0.00371
Se3 0.00274 -0.00001 0.00032
Se4 -0.00258 -0.00033 -0.00110
Se5 0.01419 -0.00091 0.00468
Se6 -0.15467 0.00703 -0.04417
Se7 0.00527 -0.00209 -0.00712
Se8 0.00219 -0.00113 0.00860
Se9 -0.00056 -0.00032 -0.00587
Se10 -0.00144 0.00003 -0.00047
Se11 0.00167 -0.00003 -0.00154
Se12 -0.00087 0.00000 -0.00053
Se13 0.00136 0.00000 -0.00057
Se14 -0.00113 0.00000 -0.00066
Se15 0.00058 0.00001 -0.00124
Se16 -0.00138 0.00000 -0.00045
Se17 -0.00019 0.00000 -0.00151
Se18 -0.00122 0.00002 0.00276

Se6 moved by -0.00097 0.00094 -0.01494
O1 -0.00243 0.00001 -0.00341
O2 -0.01105 -0.00020 -0.02827
Si1 0.00302 0.00000 0.00459
Si2 0.00231 0.00000 0.00381
Si3 -0.00678 -0.00005 0.00438
Si4 -0.05762 0.00042 -0.05803
Si5 0.00218 0.00001 0.00646
Si6 -0.00282 -0.00001 0.00650
Ti1 0.02736 0.00044 -0.06744
Ti2 0.00350 -0.00014 0.00344
Ti3 0.00179 -0.00001 0.00330
Ti4 0.00245 -0.00002 0.00421
Se1 0.00211 0.00000 -0.00193
Se2 -0.00601 0.00000 -0.00143
Se3 0.00216 0.00000 -0.00178
Se4 -0.00041 0.00009 -0.00458
Se5 -0.00746 0.00024 0.00176
Se6 0.05939 -0.00173 0.17949
Se7 0.00801 0.00055 -0.00716
Se8 -0.01144 0.00029 -0.01401
Se9 -0.00210 0.00008 -0.00821
Se10 -0.00264 0.00001 -0.00259
Se11 0.00068 0.00000 -0.00333
Se12 -0.00241 0.00000 -0.00367
Se13 0.00269 0.00000 -0.00411
Se14 -0.00073 0.00000 -0.00235
Se15 0.00080 0.00001 -0.00180
Se16 -0.00178 0.00000 -0.00165
Se17 -0.00015 0.00000 -0.00278
Se18 -0.00259 0.00002 0.00058

Se6 moved by 0.00097 -0.00094 0.01494
O1 -0.00031 -0.00001 0.00572
O2 0.01260 0.00018 0.02297
Si1 -0.00033 0.00000 0.00085
Si2 0.00018 0.00000 -0.00565
Si3 0.00593 0.00004 -0.00623
Si4 0.05479 -0.00046 0.05993
Si5 -0.00536 0.00001 -0.00368
Si6 0.00245 -0.00001 -0.00710
Ti1 -0.02963 -0.00039 0.07137
Ti2 -0.00334 0.00011 -0.00168
Ti3 -0.00043 -0.00001 -0.00406
Ti4 -0.00244 -0.00002 -0.00262
Se1 0.00295 0.00000 0.00007
Se2 -0.00496 0.00000 0.00281
Se3 0.00300 0.00000 0.00015
Se4 -0.00405 -0.00008 0.00541
Se5 0.00938 -0.00023 -0.00191
Se6 -0.05610 0.00177 -0.18172
Se7 -0.00546 -0.00056 0.00562
Se8 0.00978 -0.00028 0.01535
Se9 0.00440 -0.00008 0.00596
Se10 0.00143 0.00002 0.00207
Se11 0.00288 -0.00001 0.00100
Se12 0.00178 0.00000 0.00482
Se13 -0.00097 0.00000 0.00561
Se14 -0.00180 0.00000 0.00229
Se15 0.00170 0.00001 -0.00052
Se16 -0.00027 0.00000 0.00068
Se17 0.00344 0.00000 0.00021
Se18 -0.00125 0.00002 0.00229

Se7 moved by -0.01455 0.00365 -0.00006
O1 -0.00109 0.00000 0.00162
O2 0.00103 0.00014 -0.00184
Si1 0.00117 0.00000 0.00253
Si2 0.00112 0.00000 -0.00137
Si3 -0.00048 -0.00001 -0.00136
Si4 -0.00093 -0.00082 0.00227
Si5 -0.00387 0.00003 0.00215
Si6 0.00008 -0.00002 -0.00093
Ti1 -0.11821 0.01061 -0.00536
Ti2 -0.00346 -0.00025 0.00803
Ti3 0.00056 -0.00001 -0.00078
Ti4 -0.00026 -0.00002 0.00043
Se1 0.00257 0.00000 -0.00083
Se2 -0.00543 0.00000 0.00091
Se3 0.00262 0.00001 -0.00071
Se4 -0.00215 0.00006 0.00052
Se5 0.00068 -0.00063 -0.00338
Se6 -0.00498 0.00212 0.00707
Se7 0.15248 -0.01655 0.00287
Se8 -0.02079 0.00453 -0.00620
Se9 -0.00166 0.00087 -0.00621
Se10 0.00007 -0.00015 -0.00038
Se11 0.00130 0.00004 -0.00026
Se12 0.00001 0.00002 0.00087
Se13 0.00067 0.00001 0.00126
Se14 -0.00139 0.00000 0.00014
Se15 0.00129 0.00001 -0.00110
Se16 -0.00095 0.00000 -0.00037
Se17 0.00184 0.00000 -0.00112
Se18 -0.00185 0.00002 0.00153

Se7 moved by 0.01455 -0.00365 0.00006
O1 -0.00169 0.00000 0.00068
O2 0.00087 -0.00015 -0.00260
Si1 0.00154 0.00000 0.00293
Si2 0.00137 0.00000 -0.00046
Si3 -0.00023 0.00001 -0.00041
Si4 0.00152 0.00084 0.00103
Si5 0.00068 -0.00002 0.00071
Si6 -0.00045 0.00001 0.00035
Ti1 0.12165 -0.01337 0.00493
Ti2 0.00365 0.00025 -0.00623
Ti3 0.00080 -0.00001 0.00002
Ti4 0.00029 -0.00002 0.00117
Se1 0.00248 0.00000 -0.00104
Se2 -0.00556 0.00000 0.00045
Se3 0.00254 -0.00001 -0.00093
Se4 -0.00238 -0.00006 0.00043
Se5 0.00135 0.00062 0.00306
Se6 0.00286 -0.00221 -0.00651
Se7 -0.15372 0.01946 -0.00479
Se8 0.01878 -0.00451 0.00728
Se9 0.00387 -0.00095 0.00383
Se10 -0.00126 0.00018 -0.00020
Se11 0.00225 -0.00006 -0.00207
Se12 -0.00066 -0.00001 0.00028
Se13 0.00105 0.00000 0.00024
Se14 -0.00115 0.00000 -0.00021
Se15 0.00122 0.00001 -0.00123
Se16 -0.00111 0.00000 -0.00060
Se17 0.00144 0.00000 -0.00144
Se18 -0.00200 0.00002 0.00134

Se7 moved by -0.00097 0.00094 -0.01494
O1 -0.00100 0.00000 0.00192
O2 -0.00053 0.00004 -0.00150
Si1 0.00107 0.00000 0.00218
Si2 0.00120 0.00000 -0.00172
Si3 -0.00010 0.00000 -0.00123
Si4 0.00728 -0.00021 -0.00080
Si5 0.00010 0.00002 0.00008
Si6 -0.00042 -0.00001 0.00022
Ti1 -0.01829 0.00303 -0.00986
Ti2 0.00102 -0.00007 -0.00017
Ti3 0.00084 -0.00001 -0.00009
Ti4 0.00035 -0.00002 0.00087
Se1 0.00258 0.00000 -0.00076
Se2 -0.00541 0.00000 0.00111
Se3 0.00254 0.00000 -0.00062
Se4 -0.00241 0.00002 0.00026
Se5 -0.00310 -0.00016 -0.00609
Se6 0.00540 0.00056 -0.00617
Se7 0.01581 -0.00457 0.04047
Se8 -0.00309 0.00116 0.00079
Se9 -0.00654 0.00022 -0.00991
Se10 0.00228 -0.00002 -0.00649
Se11 0.00176 0.00001 -0.00160
Se12 -0.00062 0.00000 0.00035
Se13 0.00101 0.00000 0.00040
Se14 -0.00121 0.00000 -0.00019
Se15 0.00113 0.00001 -0.00119
Se16 -0.00111 0.00000 -0.00052
Se17 0.00128 0.00000 -0.00137
Se18 -0.00183 0.00002 0.00162

Se7 moved by 0.00097 -0.00094 0.01494
O1 -0.00175 0.00000 0.00044
O2 0.00237 -0.00004 -0.00289
Si1 0.00161 0.00000 0.00323
Si2 0.00128 0.00000 -0.00017
Si3 -0.00061 0.00000 -0.00058
Si4 -0.00643 0.00021 0.00397
Si5 -0.00329 0.00000 0.00281
Si6 0.00003 0.00000 -0.00076
Ti1 0.01658 -0.00311 0.00873
Ti2 -0.00082 0.00006 0.00205
Ti3 0.00053 -0.00001 -0.00064
Ti4 -0.00029 -0.00002 0.00073
Se1 0.00248 0.00000 -0.00110
Se2 -0.00557 0.00000 0.00028
Se3 0.00263 0.00000 -0.00101
Se4 -0.00213 -0.00002 0.00070
Se5 0.00499 0.00016 0.00554
Se6 -0.00736 -0.00055 0.00656
Se7 -0.01206 0.00467 -0.04162
Se8 0.00097 -0.00116 0.00009
Se9 0.00899 -0.00025 0.00782
Se10 -0.00369 0.00006 0.00618
Se11 0.00179 -0.00002 -0.00074
Se12 -0.00004 0.00000 0.00076
Se13 0.00073 0.00000 0.00107
Se14 -0.00133 0.00000 0.00010
Se15 0.00137 0.00001 -0.00114
Se16 -0.00096 0.00000 -0.00046
Se17 0.00198 0.00000 -0.00120
Se18 -0.00201 0.00002 0.00126

Se8 moved by -0.01455 0.00365 -0.00006
O1 -0.00171 0.00001 0.00050
O2 0.00113 -0.00013 -0.00324
Si1 0.00160 0.00000 0.00307
Si2 0.00136 0.00000 -0.00025
Si3 -0.00051 -0.00001 -0.00019
Si4 0.00079 0.00051 0.00178
Si5 -0.00422 0.00026 0.00479
Si6 -0.00107 0.00000 0.00073
Ti1 -0.04888 0.00047 0.00408
Ti2 -0.02039 0.00505 0.02992
Ti3 0.00079 -0.00001 -0.00012
Ti4 0.00019 -0.00002 0.00117
Se1 0.00247 0.00000 -0.00109
Se2 -0.00557 0.00000 0.00034
Se3 0.00254 0.00000 -0.00095
Se4 -0.00220 0.00001 0.00040
Se5 0.00122 0.00023 -0.00022
Se6 -0.00416 0.00113 -0.00995
Se7 -0.01865 0.00462 -0.00145
Se8 0.09147 -0.01223 -0.02714
Se9 0.00008 0.00002 0.00991
Se10 0.00082 0.00016 -0.00951
Se11 0.00339 -0.00007 0.00062
Se12 -0.00010 -0.00001 -0.00114
Se13 0.00115 0.00000 0.00050
Se14 -0.00121 0.00001 -0.00059
Se15 0.00119 0.00001 -0.00123
Se16 -0.00108 0.00000 -0.00058
Se17 0.00154 0.00000 -0.00143
Se18 -0.00202 0.00002 0.00129

Se8 moved by 0.01455 -0.00365 0.00006
O1 -0.00107 -0.00001 0.00180
O2 0.00078 0.00012 -0.00120
Si1 0.00110 0.00000 0.00239
Si2 0.00113 0.00000 -0.00157
Si3 -0.00021 0.00001 -0.00156
Si4 -0.00021 -0.00049 0.00152
Si5 0.00109 -0.00025 -0.00195
Si6 0.00070 -0.00001 -0.00129
Ti1 0.04613 0.00018 -0.00507
Ti2 0.02130 -0.00519 -0.02889
Ti3 0.00056 -0.00001 -0.00063
Ti4 -0.00015 -0.00002 0.00044
Se1 0.00259 0.00000 -0.00078
Se2 -0.00542 0.00000 0.00102
Se3 0.00262 0.00000 -0.00069
Se4 -0.00233 -0.00001 0.00055
Se5 0.00082 -0.00023 -0.00009
Se6 0.00212 -0.00108 0.01044
Se7 0.02098 -0.00442 -0.00007
Se8 -0.09164 0.01140 0.02898
Se9 0.00216 0.00005 -0.01215
Se10 -0.00209 -0.00013 0.00908
Se11 0.00013 0.00005 -0.00299
Se12 -0.00055 0.00002 0.00228
Se13 0.00058 0.00000 0.00098
Se14 -0.00133 0.00000 0.00052
Se15 0.00131 0.00001 -0.00110
Se16 -0.00099 0.00001 -0.00040
Se17 0.00173 0.00000 -0.00114
Se18 -0.00183 0.00002 0.00157

Se8 moved by -0.00097 0.00094 -0.01494
O1 -0.00140 0.00000 0.00074
O2 0.00141 -0.00004 -0.00459
Si1 0.00156 0.00000 0.00254
Si2 0.00135 0.00000 -0.00059
Si3 -0.00131 0.00000 -0.00051
Si4 -0.00047 0.00013 -0.00009
Si5 0.00059 0.00008 0.00240
Si6 -0.00157 0.00000 0.00328
Ti1 0.01334 0.00003 -0.01373
Ti2 0.02184 0.00134 -0.14217
Ti3 0.00143 -0.00001 0.00179
Ti4 0.00167 -0.00002 0.00241
Se1 0.00244 0.00000 -0.00106
Se2 -0.00554 0.00000 0.00055
Se3 0.00254 0.00000 -0.00088
Se4 -0.00206 0.00000 0.00053
Se5 -0.00012 0.00006 0.00104
Se6 -0.00946 0.00029 -0.01461
Se7 -0.00681 0.00118 -0.00006
Se8 -0.02368 -0.00308 0.19248
Se9 0.01260 -0.00001 -0.00443
Se10 -0.00523 0.00005 -0.01173
Se11 -0.00014 -0.00002 -0.00520
Se12 -0.00130 0.00000 -0.00152
Se13 0.00182 0.00000 -0.00213
Se14 -0.00098 0.00000 -0.00123
Se15 0.00084 0.00001 -0.00150
Se16 -0.00152 0.00000 -0.00107
Se17 0.00020 0.00000 -0.00208
Se18 -0.00204 0.00002 0.00142

Se8 moved by 0.00097 -0.00094 0.01494
O1 -0.00132 0.00000 0.00167
O2 0.00045 0.00003 0.00022
Si1 0.00110 0.00000 0.00284
Si2 0.00113 0.00000 -0.00134
Si3 0.00058 0.00000 -0.00137
Si4 0.00099 -0.00013 0.00322
Si5 -0.00376 -0.00006 0.00046
Si6 0.00118 -0.00001 -0.00381
Ti1 -0.01405 -0.00003 0.01310
Ti2 -0.02326 -0.00128 0.15410
Ti3 -0.00005 -0.00001 -0.00252
Ti4 -0.00161 -0.00002 -0.00081
Se1 0.00263 0.00000 -0.00079
Se2 -0.00543 0.00000 0.00088
Se3 0.00263 0.00000 -0.00074
Se4 -0.00248 0.00000 0.00044
Se5 0.00215 -0.00006 -0.00132
Se6 0.00729 -0.00028 0.01504
Se7 0.00967 -0.00115 -0.00156
Se8 0.02350 0.00298 -0.20146
Se9 -0.01056 0.00000 0.00188
Se10 0.00413 -0.00002 0.01140
Se11 0.00372 0.00001 0.00289
Se12 0.00065 0.00000 0.00263
Se13 -0.00009 0.00000 0.00359
Se14 -0.00156 0.00000 0.00114
Se15 0.00165 0.00001 -0.00082
Se16 -0.00055 0.00000 0.00010
Se17 0.00305 0.00000 -0.00049
Se18 -0.00179 0.00002 0.00147

Se9 moved by -0.01455 0.00365 -0.00006
O1 -0.00135 0.00000 0.00132
O2 0.00049 0.00000 -0.00177
Si1 0.00134 0.00000 0.00251
Si2 0.00123 0.00000 -0.00108
Si3 -0.00006 0.00000 -0.00095
Si4 0.00094 -0.00008 0.00151
Si5 -0.00280 0.00032 0.00746
Si6 -0.00157 -0.00002 0.00090
Ti1 -0.01451 0.00342 0.00887
Ti2 -0.09932 0.01013 0.02171
Ti3 0.00091 -0.00001 0.00032
Ti4 0.00062 -0.00002 0.00138
Se1 0.00252 0.00000 -0.00093
Se2 -0.00548 0.00000 0.00076
Se3 0.00257 0.00000 -0.00078
Se4 -0.00234 0.00001 0.00039
Se5 0.00108 -0.00014 -0.00018
Se6 0.00059 0.00032 -0.00298
Se7 -0.00139 0.00094 -0.00820
Se8 -0.00205 -0.00003 0.01180
Se9 0.14385 -0.02041 -0.02536
Se10 -0.02449 0.00481 -0.00811
Se11 0.00047 0.00058 -0.00609
Se12 -0.00029 0.00018 0.00019
Se13 0.00122 0.00001 0.00009
Se14 -0.00120 -0.00002 -0.00074
Se15 0.00104 0.00001 -0.00128
Se16 -0.00121 0.00001 -0.00069
Se17 0.00110 0.00000 -0.00155
Se18 -0.00193 0.00002 0.00148

Se9 moved by 0.01455 -0.00365 0.00006
O1 -0.00142 0.00000 0.00100
O2 0.00140 0.00000 -0.00266
Si1 0.00136 0.00000 0.00293
Si2 0.00126 0.00000 -0.00076
Si3 -0.00067 0.00000 -0.00082
Si4 -0.00032 0.00008 0.00177
Si5 -0.00030 -0.00030 -0.00461
Si6 0.00117 0.00002 -0.00144
Ti1 0.01374 -0.00346 -0.00969
Ti2 0.10282 -0.01266 -0.02033
Ti3 0.00045 -0.00001 -0.00106
Ti4 -0.00058 -0.00002 0.00024
Se1 0.00254 0.00000 -0.00094
Se2 -0.00550 0.00000 0.00061
Se3 0.00259 0.00000 -0.00086
Se4 -0.00220 -0.00001 0.00057
Se5 0.00095 0.00014 -0.00011
Se6 -0.00273 -0.00032 0.00362
Se7 0.00413 -0.00089 0.00664
Se8 0.00003 0.00000 -0.01086
Se9 -0.14492 0.02291 0.02348
Se10 0.02341 -0.00472 0.00752
Se11 0.00308 -0.00060 0.00377
Se12 -0.00035 -0.00018 0.00093
Se13 0.00051 0.00000 0.00139
Se14 -0.00133 0.00003 0.00065
Se15 0.00146 0.00001 -0.00105
Se16 -0.00086 0.00000 -0.00028
Se17 0.00217 0.00000 -0.00102
Se18 -0.00191 0.00002 0.00139

Se9 moved by -0.00097 0.00094 -0.01494
O1 -0.00163 0.00000 0.00079
O2 0.00073 0.00000 -0.00243
Si1 0.00157 0.00000 0.00270
Si2 0.00133 0.00000 -0.00055
Si3 -0.00007 0.00000 -0.00043
Si4 0.00044 -0.00002 0.00190
Si5 0.00161 0.00009 -0.00116
Si6 -0.00057 -0.00001 0.00236
Ti1 -0.00551 0.00089 -0.02716
Ti2 0.01404 0.00293 -0.02922
Ti3 0.00122 -0.00001 0.00122
Ti4 0.00119 -0.00002 0.00195
Se1 0.00245 0.00000 -0.00107
Se2 -0.00555 0.00000 0.00048
Se3 0.00254 0.00000 -0.00089
Se4 -0.00231 0.00000 0.00033
Se5 0.00110 -0.00004 -0.00024
Se6 0.00391 0.00008 -0.00741
Se7 -0.00399 0.00024 -0.00988
Se8 0.01036 0.00001 -0.00266
Se9 -0.01433 -0.00558 0.07967
Se10 -0.00215 0.00125 0.00285
Se11 -0.00406 0.00014 -0.00343
Se12 -0.00108 0.00005 -0.00272
Se13 0.00157 0.00001 -0.00153
Se14 -0.00106 0.00000 -0.00070
Se15 0.00102 0.00001 -0.00140
Se16 -0.00138 0.00001 -0.00092
Se17 0.00064 0.00000 -0.00187
Se18 -0.00203 0.00002 0.00139

Se9 moved by 0.00097 -0.00094 0.01494
O1 -0.00114 0.00000 0.00154
O2 0.00115 0.00000 -0.00199
Si1 0.00112 0.00000 0.00273
Si2 0.00116 0.00000 -0.00130
Si3 -0.00064 0.00000 -0.00135
Si4 0.00020 0.00002 0.00139
Si5 -0.00476 -0.00007 0.00410
Si6 0.00016 0.00000 -0.00285
Ti1 0.00473 -0.00088 0.02336
Ti2 -0.01447 -0.00292 0.03148
Ti3 0.00015 -0.00001 -0.00194
Ti4 -0.00112 -0.00002 -0.00033
Se1 0.00261 0.00000 -0.00080
Se2 -0.00543 0.00000 0.00090
Se3 0.00262 0.00000 -0.00075
Se4 -0.00223 0.00000 0.00062
Se5 0.00092 0.00004 -0.00005
Se6 -0.00594 -0.00008 0.00781
Se7 0.00661 -0.00023 0.00817
Se8 -0.01219 0.00001 0.00362
Se9 0.01729 0.00553 -0.07927
Se10 0.00078 -0.00120 -0.00347
Se11 0.00772 -0.00016 0.00115
Se12 0.00038 -0.00005 0.00389
Se13 0.00018 0.00000 0.00297
Se14 -0.00147 0.00001 0.00060
Se15 0.00148 0.00001 -0.00094
Se16 -0.00069 0.00000 -0.00006
Se17 0.00261 0.00000 -0.00071
Se18 -0.00181 0.00002 0.00149

Se10 moved by -0.01455 0.00365 -0.00006
O1 -0.00162 0.00000 0.00072
O2 0.00115 0.00000 -0.00261
Si1 0.00160 0.00000 0.00275
Si2 0.00132 0.00000 -0.00047
Si3 -0.00036 0.00000 -0.00045
Si4 -0.00009 -0.00001 0.00181
Si5 -0.02067 0.00243 0.03439
Si6 -0.00465 -0.00036 0.00485
Ti1 -0.00456 0.00033 0.00383
Ti2 -0.07364 0.00432 -0.01182
Ti3 0.00144 -0.00002 0.00091
Ti4 0.00119 -0.00002 0.00207
Se1 0.00245 0.00000 -0.00108
Se2 -0.00555 0.00000 0.00044
Se3 0.00256 0.00000 -0.00091
Se4 -0.00224 0.00000 0.00042
Se5 0.00105 0.00000 -0.00021
Se6 -0.00020 -0.00002 -0.00175
Se7 0.00199 -0.00017 0.00211
Se8 0.00043 0.00013 -0.00419
Se9 -0.02309 0.00478 -0.00106
Se10 0.11995 -0.01343 -0.01468
Se11 0.00252 0.00242 0.00740
Se12 0.00079 -0.00028 -0.01586
Se13 0.00202 0.00005 -0.00077
Se14 -0.00175 -0.00017 -0.00298
Se15 0.00074 0.00001 -0.00149
Se16 -0.00139 0.00001 -0.00082
Se17 0.00065 0.00000 -0.00191
Se18 -0.00204 0.00002 0.00136

Se10 moved by 0.01455 -0.00365 0.00006
O1 -0.00115 0.00000 0.00159
O2 0.00075 0.00000 -0.00182
Si1 0.00110 0.00000 0.00270
Si2 0.00117 0.00000 -0.00136
Si3 -0.00036 0.00000 -0.00132
Si4 0.00068 0.00001 0.00149
Si5 0.01809 -0.00252 -0.03212
Si6 0.00426 0.00036 -0.00534
Ti1 0.00386 -0.00030 -0.00472
Ti2 0.07154 -0.00316 0.01284
Ti3 -0.00007 0.00000 -0.00164
Ti4 -0.00114 -0.00001 -0.00045
Se1 0.00261 0.00000 -0.00079
Se2 -0.00543 0.00000 0.00093
Se3 0.00261 0.00000 -0.00073
Se4 -0.00229 0.00000 0.00053
Se5 0.00098 0.00000 -0.00008
Se6 -0.00185 0.00001 0.00234
Se7 0.00069 0.00017 -0.00356
Se8 -0.00244 -0.00015 0.00520
Se9 0.02488 -0.00475 -0.00134
Se10 -0.11893 0.01222 0.01539
Se11 0.00105 -0.00232 -0.00973
Se12 -0.00143 0.00029 0.01703
Se13 -0.00029 -0.00004 0.00223
Se14 -0.00077 0.00019 0.00290
Se15 0.00176 0.00001 -0.00084
Se16 -0.00068 0.00000 -0.00016
Se17 0.00262 -0.00001 -0.00066
Se18 -0.00181 0.00002 0.00150

Se10 moved by -0.00097 0.00094 -0.01494
O1 -0.00166 0.00000 0.00062
O2 0.00121 0.00000 -0.00287
Si1 0.00170 0.00000 0.00261
Si2 0.00134 0.00000 -0.00039
Si3 -0.00046 0.00000 -0.00034
Si4 0.00000 0.00000 0.00157
Si5 0.02232 0.00069 -0.14187
Si6 -0.00540 -0.00010 0.00479
Ti1 0.00343 0.00009 0.00429
Ti2 -0.00277 0.00095 -0.01842
Ti3 0.00164 -0.00001 0.00209
Ti4 0.00204 -0.00002 0.00299
Se1 0.00240 0.00000 -0.00116
Se2 -0.00557 0.00000 0.00039
Se3 0.00255 0.00000 -0.00093
Se4 -0.00222 0.00000 0.00043
Se5 0.00099 0.00000 -0.00025
Se6 -0.00076 -0.00001 -0.00215
Se7 0.00133 -0.00004 -0.00695
Se8 -0.01052 0.00004 -0.01091
Se9 -0.00849 0.00124 0.00251
Se10 -0.00811 -0.00334 0.19897
Se11 0.00843 0.00060 -0.01143
Se12 -0.00216 -0.00007 -0.01543
Se13 0.00242 0.00002 -0.00173
Se14 -0.00046 -0.00004 -0.00266
Se15 0.00055 0.00001 -0.00162
Se16 -0.00159 0.00001 -0.00123
Se17 -0.00009 0.00000 -0.00229
Se18 -0.00210 0.00002 0.00137

Se10 moved by 0.00097 -0.00094 0.01494
O1 -0.00110 0.00000 0.00173
O2 0.00067 0.00000 -0.00152
Si1 0.00099 0.00000 0.00282
Si2 0.00115 0.00000 -0.00148
Si3 -0.00026 0.00000 -0.00146
Si4 0.00061 0.00000 0.00170
Si5 -0.02751 -0.00058 0.15497
Si6 0.00510 0.00009 -0.00536
Ti1 -0.00404 -0.00008 -0.00519
Ti2 0.00340 -0.00096 0.02053
Ti3 -0.00028 -0.00001 -0.00286
Ti4 -0.00203 -0.00002 -0.00142
Se1 0.00266 0.00000 -0.00070
Se2 -0.00541 0.00000 0.00099
Se3 0.00262 0.00000 -0.00070
Se4 -0.00232 0.00000 0.00053
Se5 0.00104 0.00000 -0.00005
Se6 -0.00132 0.00000 0.00282
Se7 0.00138 0.00005 0.00533
Se8 0.00829 -0.00003 0.01160
Se9 0.01077 -0.00120 -0.00487
Se10 0.00870 0.00323 -0.21043
Se11 -0.00513 -0.00062 0.00945
Se12 0.00167 0.00008 0.01694
Se13 -0.00071 -0.00001 0.00323
Se14 -0.00208 0.00005 0.00261
Se15 0.00195 0.00001 -0.00071
Se16 -0.00046 0.00000 0.00026
Se17 0.00338 0.00000 -0.00027
Se18 -0.00174 0.00002 0.00150

Se11 moved by -0.01455 0.00365 -0.00006
O1 -0.00150 0.00000 0.00094
O2 0.00104 -0.00001 -0.00247
Si1 0.00149 0.00000 0.00271
Si2 0.00128 0.00000 -0.00070
Si3 -0.00039 0.00000 -0.00066
Si4 0.00014 0.00001 0.00156
Si5 -0.14043 0.02728 0.04672
Si6 -0.00170 -0.00031 0.00911
Ti1 -0.00066 0.00009 0.00205
Ti2 -0.00666 0.00054 0.01105
Ti3 0.00140 0.00000 0.00024
Ti4 0.00071 -0.00003 0.00146
Se1 0.00249 0.00000 -0.00101
Se2 -0.00552 0.00000 0.00057
Se3 0.00257 0.00000 -0.00086
Se4 -0.00224 0.00000 0.00045
Se5 0.00106 -0.00001 -0.00022
Se6 -0.00092 0.00002 -0.00078
Se7 0.00089 0.00006 -0.00072
Se8 0.00067 -0.00005 -0.00147
Se9 -0.00016 0.00060 -0.00688
Se10 0.00009 0.00233 0.00625
Se11 0.16527 -0.03182 -0.05939
Se12 -0.01708 0.00048 -0.00186
Se13 0.00136 0.00023 -0.00229
Se14 -0.00200 0.00053 -0.00143
Se15 0.00094 0.00000 -0.00143
Se16 -0.00116 0.00003 -0.00067
Se17 0.00101 0.00000 -0.00167
Se18 -0.00199 0.00002 0.00141

Se11 moved by 0.01455 -0.00365 0.00006
O1 -0.00128 0.00000 0.00138
O2 0.00086 0.00000 -0.00195
Si1 0.00121 0.00000 0.00274
Si2 0.00121 0.00000 -0.00114
Si3 -0.00033 0.00000 -0.00112
Si4 0.00046 -0.00001 0.00173
Si5 0.14003 -0.03017 -0.04585
Si6 0.00138 0.00031 -0.00963
Ti1 -0.00008 -0.00008 -0.00294
Ti2 0.00671 -0.00055 -0.00937
Ti3 -0.00004 -0.00002 -0.00099
Ti4 -0.00068 -0.00001 0.00014
Se1 0.00257 0.00000 -0.00086
Se2 -0.00546 0.00000 0.00081
Se3 0.00260 0.00000 -0.00077
Se4 -0.00229 0.00000 0.00050
Se5 0.00097 0.00000 -0.00007
Se6 -0.00114 -0.00003 0.00140
Se7 0.00183 -0.00004 -0.00074
Se8 -0.00263 0.00006 0.00254
Se9 0.00245 -0.00058 0.00444
Se10 -0.00140 -0.00240 -0.00677
Se11 -0.16449 0.03478 0.05902
Se12 0.01669 -0.00049 0.00301
Se13 0.00035 -0.00023 0.00378
Se14 -0.00058 -0.00052 0.00138
Se15 0.00157 0.00002 -0.00090
Se16 -0.00091 -0.00002 -0.00031
Se17 0.00227 -0.00001 -0.00089
Se18 -0.00185 0.00002 0.00146

Se11 moved by -0.00097 0.00094 -0.01494
O1 -0.00167 0.00000 0.00059
O2 0.00125 0.00000 -0.00293
Si1 0.00170 0.00000 0.00271
Si2 0.00134 0.00000 -0.00034
Si3 -0.00047 0.00000 -0.00030
Si4 -0.00009 0.00000 0.00158
Si5 0.04664 0.00752 -0.04248
Si6 0.00261 -0.00008 0.00485
Ti1 -0.00044 0.00003 0.00278
Ti2 0.00372 0.00013 0.00442
Ti3 0.00099 -0.00001 0.00245
Ti4 0.00174 -0.00002 0.00250
Se1 0.00240 0.00000 -0.00114
Se2 -0.00558 0.00000 0.00037
Se3 0.00255 0.00000 -0.00093
Se4 -0.00221 0.00000 0.00042
Se5 0.00106 0.00000 -0.00011
Se6 -0.00064 0.00000 -0.00196
Se7 0.00227 0.00002 -0.00122
Se8 0.00103 -0.00001 -0.00384
Se9 -0.00406 0.00015 -0.00348
Se10 0.00834 0.00064 -0.01097
Se11 -0.04808 -0.00870 0.05463
Se12 -0.01009 0.00012 0.00444
Se13 -0.00033 0.00006 -0.00636
Se14 -0.00156 0.00014 -0.00203
Se15 0.00118 0.00001 -0.00152
Se16 -0.00166 0.00001 -0.00139
Se17 0.00015 0.00000 -0.00208
Se18 -0.00209 0.00002 0.00138

Se11 moved by 0.00097 -0.00094 0.01494
O1 -0.00110 0.00000 0.00174
O2 0.00065 0.00000 -0.00148
Si1 0.00099 0.00000 0.00273
Si2 0.00115 0.00000 -0.00150
Si3 -0.00024 0.00000 -0.00148
Si4 0.00069 0.00000 0.00170
Si5 -0.05036 -0.00723 0.04667
Si6 -0.00302 0.00007 -0.00542
Ti1 -0.00026 -0.00002 -0.00366
Ti2 -0.00346 -0.00015 -0.00305
Ti3 0.00038 -0.00001 -0.00318
Ti4 -0.00170 -0.00001 -0.00088
Se1 0.00266 0.00000 -0.00073
Se2 -0.00540 0.00000 0.00100
Se3 0.00262 0.00000 -0.00070
Se4 -0.00233 0.00000 0.00054
Se5 0.00097 0.00000 -0.00018
Se6 -0.00142 -0.00001 0.00257
Se7 0.00047 -0.00001 -0.00024
Se8 -0.00294 0.00002 0.00476
Se9 0.00622 -0.00015 0.00120
Se10 -0.00944 -0.00058 0.01018
Se11 0.05202 0.00839 -0.05772
Se12 0.00942 -0.00013 -0.00338
Se13 0.00213 -0.00006 0.00794
Se14 -0.00099 -0.00013 0.00199
Se15 0.00130 0.00001 -0.00081
Se16 -0.00040 0.00000 0.00042
Se17 0.00312 0.00000 -0.00050
Se18 -0.00175 0.00002 0.00149

Se12 moved by -0.01455 0.00365 -0.00006
O1 -0.00164 0.00000 0.00068
O2 0.00116 0.00000 -0.00272
Si1 0.00160 0.00000 0.00275
Si2 0.00133 0.00000 -0.00045
Si3 -0.00040 0.00000 -0.00040
Si4 -0.00005 0.00000 0.00166
Si5 -0.16892 0.00033 -0.03353
Si6 -0.02277 0.00167 0.01145
Ti1 -0.00135 0.00002 0.00261
Ti2 -0.00101 0.00004 0.00560
Ti3 0.00089 -0.00002 -0.00142
Ti4 0.00107 0.00004 0.00303
Se1 0.00248 -0.00001 -0.00119
Se2 -0.00553 0.00000 0.00042
Se3 0.00255 0.00000 -0.00092
Se4 -0.00223 0.00000 0.00042
Se5 0.00106 0.00000 -0.00025
Se6 -0.00046 0.00000 -0.00182
Se7 0.00172 0.00002 -0.00105
Se8 -0.00075 -0.00001 -0.00046
Se9 0.00114 0.00018 -0.00192
Se10 0.00038 -0.00026 -0.00236
Se11 -0.01526 0.00050 -0.00965
Se12 0.21146 -0.00240 0.04119
Se13 0.00173 -0.00040 0.01083
Se14 -0.00512 0.00047 -0.02016
Se15 -0.00033 -0.00008 -0.00155
Se16 -0.00156 -0.00003 -0.00056
Se17 0.00084 -0.00005 -0.00157
Se18 -0.00204 0.00002 0.00133

Se12 moved by 0.01455 -0.00365 0.00006
O1 -0.00114 0.00000 0.00163
O2 0.00074 0.00000 -0.00171
Si1 0.00111 0.00000 0.00270
Si2 0.00117 0.00000 -0.00138
Si3 -0.00032 0.00000 -0.00136
Si4 0.00064 0.00000 0.00163
Si5 0.15633 -0.00081 0.03273
Si6 0.02260 -0.00172 -0.01249
Ti1 0.00058 -0.00001 -0.00340
Ti2 0.00125 -0.00007 -0.00376
Ti3 0.00053 0.00000 0.00077
Ti4 -0.00098 -0.00007 -0.00138
Se1 0.00258 0.00001 -0.00069
Se2 -0.00545 0.00000 0.00095
Se3 0.00261 0.00000 -0.00072
Se4 -0.00231 0.00000 0.00053
Se5 0.00097 0.00000 -0.00005
Se6 -0.00157 0.00000 0.00237
Se7 0.00104 -0.00001 -0.00044
Se8 -0.00119 0.00002 0.00148
Se9 0.00108 -0.00018 -0.00046
Se10 -0.00171 0.00031 0.00165
Se11 0.01845 -0.00047 0.00714
Se12 -0.20238 0.00289 -0.03575
Se13 0.00001 0.00039 -0.00940
Se14 0.00251 -0.00045 0.02018
Se15 0.00280 0.00010 -0.00082
Se16 -0.00052 0.00004 -0.00045
Se17 0.00239 0.00005 -0.00102
Se18 -0.00180 0.00002 0.00154

Se12 moved by -0.00097 0.00094 -0.01494
O1 -0.00193 0.00000 0.00011
O2 0.00145 0.00000 -0.00334
Si1 0.00198 0.00000 0.00267
Si2 0.00142 0.00000 0.00015
Si3 -0.00046 0.00000 0.00017
Si4 -0.00051 0.00000 0.00172
Si5 -0.04039 0.00016 -0.02460
Si6 0.00464 0.00048 -0.12305
Ti1 -0.00083 0.00001 0.00500
Ti2 0.00745 0.00000 0.00032
Ti3 0.00443 -0.00001 0.00465
Ti4 0.00357 0.00000 0.00376
Se1 0.00230 0.00000 -0.00119
Se2 -0.00565 0.00000 0.00010
Se3 0.00253 0.00000 -0.00103
Se4 -0.00218 0.00000 0.00036
Se5 0.00109 0.00000 -0.00034
Se6 0.00015 0.00000 -0.00413
Se7 0.00170 0.00001 -0.00099
Se8 -0.00271 0.00000 -0.00150
Se9 0.00079 0.00005 -0.00454
Se10 -0.01749 -0.00006 -0.01572
Se11 -0.00183 0.00012 0.00239
Se12 0.05235 -0.00074 0.19055
Se13 0.00405 -0.00009 -0.01236
Se14 -0.00991 0.00014 -0.01379
Se15 0.00007 -0.00001 -0.00263
Se16 -0.00232 -0.00001 -0.00069
Se17 -0.00153 -0.00002 -0.00336
Se18 -0.00224 0.00002 0.00131

Se12 moved by 0.00097 -0.00094 0.01494
O1 -0.00083 0.00000 0.00224
O2 0.00044 0.00000 -0.00105
Si1 0.00071 0.00000 0.00276
Si2 0.00107 0.00000 -0.00203
Si3 -0.00025 0.00000 -0.00198
Si4 0.00110 0.00000 0.00154
Si5 0.03621 -0.00014 0.02758
Si6 -0.00466 -0.00039 0.13182
Ti1 0.00010 0.00000 -0.00592
Ti2 -0.00716 -0.00003 0.00141
Ti3 -0.00308 -0.00001 -0.00540
Ti4 -0.00356 -0.00003 -0.00218
Se1 0.00276 0.00001 -0.00067
Se2 -0.00532 0.00000 0.00129
Se3 0.00264 0.00000 -0.00060
Se4 -0.00236 0.00000 0.00060
Se5 0.00094 0.00000 0.00005
Se6 -0.00220 0.00000 0.00478
Se7 0.00105 0.00000 -0.00050
Se8 0.00076 0.00001 0.00255
Se9 0.00151 -0.00005 0.00212
Se10 0.01600 0.00009 0.01473
Se11 0.00545 -0.00013 -0.00464
Se12 -0.05241 0.00062 -0.19913
Se13 -0.00244 0.00011 0.01408
Se14 0.00764 -0.00010 0.01417
Se15 0.00241 0.00003 0.00030
Se16 0.00027 0.00001 -0.00029
Se17 0.00483 0.00001 0.00079
Se18 -0.00160 0.00002 0.00156

Se13 moved by -0.01455 0.00365 -0.00006
O1 -0.00116 0.00000 0.00162
O2 0.00073 0.00000 -0.00172
Si1 0.00084 0.00003 0.00300
Si2 0.00115 0.00000 -0.00146
Si3 -0.00031 0.00000 -0.00136
Si4 0.00060 0.00000 0.00157
Si5 -0.00469 -0.00005 -0.00042
Si6 -0.14116 0.00108 0.04163
Ti1 0.00001 0.00000 -0.00291
Ti2 -0.00120 -0.00001 -0.00067
Ti3 -0.01111 0.00358 -0.00410
Ti4 -0.00352 -0.00040 0.00476
Se1 0.00264 0.00004 -0.00141
Se2 -0.00533 0.00000 0.00087
Se3 0.00258 0.00000 -0.00073
Se4 -0.00231 0.00000 0.00053
Se5 0.00099 0.00000 -0.00006
Se6 -0.00152 0.00000 0.00208
Se7 0.00119 0.00001 -0.00060
Se8 -0.00070 0.00000 0.00142
Se9 0.00148 0.00000 -0.00053
Se10 0.00052 0.00006 0.00118
Se11 0.00227 0.00023 -0.00243
Se12 0.00060 -0.00039 0.00350
Se13 0.17887 -0.00526 -0.05283
Se14 -0.01870 0.00060 0.00508
Se15 -0.00421 -0.00093 0.00771
Se16 -0.00260 0.00156 -0.00822
Se17 0.00549 -0.00014 0.00341
Se18 -0.00144 0.00001 0.00112

Se13 moved by 0.01455 -0.00365 0.00006
O1 -0.00162 0.00000 0.00069
O2 0.00117 0.00000 -0.00272
Si1 0.00187 -0.00003 0.00244
Si2 0.00134 0.00000 -0.00037
Si3 -0.00040 0.00000 -0.00040
Si4 -0.00001 0.00000 0.00173
Si5 0.00160 0.00007 0.00326
Si6 0.14904 -0.00065 -0.04635
Ti1 -0.00077 0.00001 0.00208
Ti2 0.00143 -0.00001 0.00242
Ti3 0.01248 -0.00356 0.00303
Ti4 0.00362 0.00036 -0.00306
Se1 0.00240 -0.00004 -0.00047
Se2 -0.00566 0.00000 0.00049
Se3 0.00259 0.00000 -0.00091
Se4 -0.00223 0.00000 0.00042
Se5 0.00104 0.00000 -0.00024
Se6 -0.00052 0.00000 -0.00151
Se7 0.00157 0.00001 -0.00089
Se8 -0.00126 0.00000 -0.00038
Se9 0.00078 -0.00001 -0.00182
Se10 -0.00177 -0.00003 -0.00171
Se11 0.00127 -0.00023 0.00008
Se12 -0.00118 0.00040 -0.00259
Se13 -0.18583 0.00485 0.05898
Se14 0.01655 -0.00063 -0.00527
Se15 0.00668 0.00095 -0.00988
Se16 0.00054 -0.00160 0.00724
Se17 -0.00232 0.00014 -0.00604
Se18 -0.00241 0.00003 0.00174

Se13 moved by -0.00097 0.00094 -0.01494
O1 -0.00204 0.00000 -0.00011
O2 0.00153 0.00000 -0.00358
Si1 0.00221 0.00001 0.00246
Si2 0.00146 0.00000 0.00038
Si3 -0.00047 0.00000 0.00042
Si4 -0.00053 0.00000 0.00188
Si5 0.00316 -0.00001 0.00909
Si6 0.02594 0.00021 -0.02839
Ti1 -0.00137 0.00000 0.00643
Ti2 0.00176 -0.00001 0.00678
Ti3 0.00507 0.00091 -0.06732
Ti4 0.00498 -0.00012 0.00683
Se1 0.00190 0.00001 -0.00151
Se2 -0.00572 0.00000 -0.00002
Se3 0.00250 0.00000 -0.00107
Se4 -0.00216 0.00000 0.00033
Se5 0.00109 0.00000 -0.00039
Se6 0.00031 0.00000 -0.00451
Se7 0.00189 0.00001 -0.00111
Se8 -0.00119 0.00000 -0.00226
Se9 0.00050 0.00000 -0.00333
Se10 -0.00206 0.00003 -0.00254
Se11 -0.00130 0.00005 -0.00826
Se12 0.01029 -0.00010 -0.01328
Se13 -0.04485 -0.00131 0.13072
Se14 0.00240 0.00016 0.00252
Se15 0.00893 -0.00022 -0.00797
Se16 -0.00974 0.00040 -0.01588
Se17 -0.00214 -0.00004 -0.00779
Se18 -0.00234 0.00002 0.00149

Se13 moved by 0.00097 -0.00094 0.01494
O1 -0.00072 0.00000 0.00247
O2 0.00035 0.00000 -0.00080
Si1 0.00047 -0.00001 0.00296
Si2 0.00102 0.00000 -0.00226
Si3 -0.00024 0.00000 -0.00223
Si4 0.00112 0.00000 0.00138
Si5 -0.00632 0.00003 -0.00635
Si6 -0.02572 -0.00024 0.02783
Ti1 0.00063 0.00000 -0.00731
Ti2 -0.00157 -0.00001 -0.00506
Ti3 -0.00452 -0.00092 0.07163
Ti4 -0.00499 0.00008 -0.00524
Se1 0.00316 -0.00001 -0.00035
Se2 -0.00526 0.00000 0.00141
Se3 0.00267 0.00000 -0.00056
Se4 -0.00237 0.00000 0.00063
Se5 0.00094 0.00000 0.00010
Se6 -0.00235 0.00000 0.00515
Se7 0.00086 0.00001 -0.00038
Se8 -0.00076 0.00000 0.00330
Se9 0.00176 0.00000 0.00100
Se10 0.00084 0.00000 0.00204
Se11 0.00480 -0.00006 0.00580
Se12 -0.01072 0.00010 0.01411
Se13 0.04676 0.00129 -0.13443
Se14 -0.00503 -0.00015 -0.00245
Se15 -0.00666 0.00027 0.00580
Se16 0.00789 -0.00041 0.01517
Se17 0.00542 0.00004 0.00528
Se18 -0.00149 0.00002 0.00137

Se14 moved by -0.01455 0.00365 -0.00006
O1 -0.00133 0.00000 0.00127
O2 0.00089 0.00000 -0.00208
Si1 0.00112 0.00000 0.00280
Si2 0.00121 0.00000 -0.00103
Si3 -0.00034 0.00000 -0.00101
Si4 0.00038 0.00000 0.00164
Si5 0.00142 0.00078 0.00178
Si6 -0.14195 0.03040 -0.04856
Ti1 -0.00019 0.00001 -0.00108
Ti2 -0.00058 0.00001 -0.00019
Ti3 -0.00097 -0.00060 -0.00816
Ti4 -0.00093 -0.00001 0.00151
Se1 0.00259 0.00001 -0.00079
Se2 -0.00546 0.00000 0.00073
Se3 0.00260 0.00000 -0.00080
Se4 -0.00228 0.00000 0.00049
Se5 0.00101 0.00000 -0.00013
Se6 -0.00117 0.00000 0.00083
Se7 0.00126 0.00001 -0.00067
Se8 -0.00092 0.00001 0.00081
Se9 0.00120 -0.00003 -0.00098
Se10 -0.00111 -0.00017 0.00056
Se11 0.00108 0.00051 -0.00140
Se12 -0.00409 0.00048 -0.00779
Se13 -0.01683 0.00065 0.00554
Se14 0.16678 -0.03298 0.05328
Se15 -0.00075 0.00123 -0.00216
Se16 -0.00333 -0.00024 0.00525
Se17 0.00239 -0.00004 -0.00099
Se18 -0.00171 0.00002 0.00134

Se14 moved by 0.01455 -0.00365 0.00006
O1 -0.00145 0.00000 0.00105
O2 0.00100 0.00000 -0.00234
Si1 0.00158 0.00000 0.00264
Si2 0.00128 0.00000 -0.00081
Si3 -0.00037 0.00000 -0.00076
Si4 0.00022 0.00000 0.00166
Si5 -0.00467 -0.00073 0.00099
Si6 0.13861 -0.02743 0.04593
Ti1 -0.00056 0.00000 0.00017
Ti2 0.00077 -0.00004 0.00190
Ti3 0.00228 0.00057 0.00746
Ti4 0.00094 -0.00002 0.00011
Se1 0.00247 0.00000 -0.00109
Se2 -0.00553 0.00000 0.00064
Se3 0.00257 0.00000 -0.00084
Se4 -0.00226 0.00000 0.00046
Se5 0.00102 0.00000 -0.00016
Se6 -0.00089 0.00000 -0.00021
Se7 0.00150 0.00001 -0.00081
Se8 -0.00104 0.00000 0.00026
Se9 0.00108 0.00002 -0.00136
Se10 -0.00010 0.00019 -0.00107
Se11 0.00251 -0.00054 -0.00092
Se12 0.00364 -0.00044 0.00891
Se13 0.01842 -0.00059 -0.00400
Se14 -0.16636 0.02993 -0.05146
Se15 0.00328 -0.00121 -0.00012
Se16 0.00130 0.00024 -0.00617
Se17 0.00089 0.00004 -0.00158
Se18 -0.00213 0.00002 0.00153

Se14 moved by -0.00097 0.00094 -0.01494
O1 -0.00171 0.00000 0.00059
O2 0.00123 0.00000 -0.00287
Si1 0.00189 0.00000 0.00252
Si2 0.00142 0.00000 -0.00040
Si3 -0.00041 0.00000 -0.00027
Si4 -0.00009 0.00000 0.00177
Si5 0.00857 0.00021 0.00172
Si6 -0.05697 0.00760 -0.04418
Ti1 -0.00078 0.00000 0.00273
Ti2 0.00222 -0.00001 0.00202
Ti3 -0.00403 -0.00016 0.00013
Ti4 0.00102 -0.00002 0.00253
Se1 0.00239 0.00000 -0.00169
Se2 -0.00558 0.00000 0.00046
Se3 0.00251 0.00000 -0.00096
Se4 -0.00222 0.00000 0.00041
Se5 0.00105 0.00000 -0.00026
Se6 -0.00040 0.00000 -0.00202
Se7 0.00155 0.00001 -0.00089
Se8 -0.00154 0.00000 -0.00060
Se9 0.00043 -0.00001 -0.00176
Se10 -0.00367 -0.00003 -0.00265
Se11 0.00029 0.00013 -0.00312
Se12 -0.02139 0.00012 -0.01282
Se13 0.00504 0.00016 0.00316
Se14 0.06344 -0.00826 0.06759
Se15 0.00042 0.00032 -0.00387
Se16 0.00670 -0.00005 -0.00673
Se17 0.00080 -0.00001 -0.00173
Se18 -0.00217 0.00002 0.00119

Se14 moved by 0.00097 -0.00094 0.01494
O1 -0.00106 0.00000 0.00174
O2 0.00067 0.00000 -0.00154
Si1 0.00080 0.00000 0.00293
Si2 0.00107 0.00000 -0.00145
Si3 -0.00030 0.00000 -0.00152
Si4 0.00069 0.00000 0.00152
Si5 -0.01166 -0.00018 0.00108
Si6 0.05655 -0.00725 0.04494
Ti1 0.00003 0.00000 -0.00362
Ti2 -0.00202 -0.00002 -0.00031
Ti3 0.00553 0.00014 -0.00076
Ti4 -0.00095 -0.00002 -0.00088
Se1 0.00267 0.00000 -0.00016
Se2 -0.00540 0.00000 0.00091
Se3 0.00266 0.00000 -0.00068
Se4 -0.00232 0.00000 0.00055
Se5 0.00098 0.00000 -0.00003
Se6 -0.00166 0.00000 0.00263
Se7 0.00120 0.00001 -0.00059
Se8 -0.00042 0.00000 0.00166
Se9 0.00184 0.00000 -0.00058
Se10 0.00241 0.00006 0.00212
Se11 0.00326 -0.00014 0.00075
Se12 0.02043 -0.00011 0.01356
Se13 -0.00322 -0.00015 -0.00175
Se14 -0.06565 0.00788 -0.06874
Se15 0.00207 -0.00031 0.00157
Se16 -0.00903 0.00007 0.00585
Se17 0.00246 0.00001 -0.00086
Se18 -0.00167 0.00002 0.00169

Se15 moved by -0.01455 0.00365 -0.00006
O1 -0.00070 0.00000 0.00254
O2 0.00042 0.00000 -0.00073
Si1 -0.00108 -0.00001 0.00294
Si2 0.00099 0.00000 -0.00240
Si3 -0.00025 0.00000 -0.00243
Si4 -0.00024 0.00000 0.00006
Si5 -0.00032 0.00001 0.00210
Si6 0.00258 0.00097 -0.00035
Ti1 -0.00059 0.00000 0.00081
Ti2 0.00066 -0.00002 0.00158
Ti3 -0.10952 0.00979 -0.00511
Ti4 -0.00244 -0.00012 0.00804
Se1 0.00161 0.00012 0.00008
Se2 -0.00520 0.00003 0.00135
Se3 0.00262 0.00000 -0.00064
Se4 -0.00235 0.00000 0.00062
Se5 0.00121 0.00000 0.00012
Se6 -0.00034 0.00000 -0.00020
Se7 0.00142 0.00001 -0.00086
Se8 -0.00104 0.00001 0.00013
Se9 0.00093 0.00000 -0.00139
Se10 -0.00113 0.00001 -0.00092
Se11 0.00145 -0.00001 -0.00122
Se12 -0.00190 -0.00008 -0.00050
Se13 -0.00461 -0.00094 0.00861
Se14 -0.00330 0.00122 -0.00073
Se15 0.14551 -0.01699 0.00368
Se16 -0.02292 0.00523 -0.00834
Se17 -0.00106 0.00094 -0.00729
Se18 -0.00044 -0.00013 0.00045

Se15 moved by 0.01455 -0.00365 0.00006
O1 -0.00204 0.00000 -0.00017
O2 0.00145 0.00000 -0.00362
Si1 0.00373 0.00001 0.00253
Si2 0.00149 0.00000 0.00050
Si3 -0.00046 0.00000 0.00059
Si4 0.00082 0.00000 0.00317
Si5 -0.00279 0.00002 0.00076
Si6 -0.00295 -0.00101 -0.00020
Ti1 -0.00018 0.00000 -0.00164
Ti2 -0.00044 -0.00001 0.00018
Ti3 0.11503 -0.01249 0.00475
Ti4 0.00248 0.00013 -0.00643
Se1 0.00343 -0.00012 -0.00192
Se2 -0.00577 -0.00003 0.00006
Se3 0.00254 0.00000 -0.00099
Se4 -0.00219 0.00000 0.00034
Se5 0.00083 0.00000 -0.00040
Se6 -0.00168 0.00000 0.00077
Se7 0.00134 0.00001 -0.00063
Se8 -0.00092 0.00000 0.00092
Se9 0.00134 0.00000 -0.00097
Se10 -0.00012 0.00002 0.00038
Se11 0.00209 0.00000 -0.00114
Se12 0.00122 0.00009 0.00159
Se13 0.00626 0.00094 -0.00722
Se14 0.00073 -0.00122 0.00064
Se15 -0.14699 0.01978 -0.00633
Se16 0.02083 -0.00525 0.00743
Se17 0.00429 -0.00101 0.00471
Se18 -0.00337 0.00017 0.00234

Se15 moved by -0.00097 0.00094 -0.01494
O1 -0.00154 0.00000 0.00081
O2 0.00110 0.00000 -0.00258
Si1 0.00285 0.00000 0.00124
Si2 0.00129 0.00000 -0.00053
Si3 -0.00039 0.00000 -0.00051
Si4 0.00023 0.00000 0.00186
Si5 -0.00060 0.00001 0.00229
Si6 -0.00106 0.00025 -0.00067
Ti1 -0.00050 0.00000 0.00045
Ti2 0.00049 -0.00001 0.00157
Ti3 -0.01529 0.00280 -0.01032
Ti4 0.00268 -0.00004 -0.00096
Se1 0.00252 0.00003 -0.00104
Se2 -0.00571 0.00001 0.00054
Se3 0.00258 0.00000 -0.00083
Se4 -0.00225 0.00000 0.00044
Se5 0.00100 0.00000 -0.00021
Se6 -0.00090 0.00000 -0.00038
Se7 0.00145 0.00001 -0.00078
Se8 -0.00104 0.00000 0.00017
Se9 0.00100 0.00000 -0.00141
Se10 -0.00099 0.00002 -0.00074
Se11 0.00148 -0.00001 -0.00152
Se12 -0.00080 -0.00002 -0.00096
Se13 0.00963 -0.00023 -0.00629
Se14 -0.00246 0.00032 -0.00279
Se15 0.01640 -0.00466 0.03614
Se16 -0.00398 0.00135 0.00159
Se17 -0.00708 0.00024 -0.01140
Se18 -0.00012 -0.00002 -0.00317

Se15 moved by 0.00097 -0.00094 0.01494
O1 -0.00123 0.00000 0.00151
O2 0.00080 0.00000 -0.00183
Si1 -0.00021 0.00000 0.00424
Si2 0.00120 0.00000 -0.00131
Si3 -0.00033 0.00000 -0.00127
Si4 0.00037 0.00000 0.00144
Si5 -0.00253 0.00001 0.00054
Si6 0.00068 -0.00026 0.00011
Ti1 -0.00026 0.00000 -0.00132
Ti2 -0.00028 -0.00001 0.00016
Ti3 0.01584 -0.00291 0.00945
Ti4 -0.00262 0.00002 0.00274
Se1 0.00253 -0.00003 -0.00082
Se2 -0.00527 -0.00001 0.00082
Se3 0.00259 0.00000 -0.00081
Se4 -0.00229 0.00000 0.00052
Se5 0.00102 0.00000 -0.00008
Se6 -0.00115 0.00000 0.00097
Se7 0.00131 0.00001 -0.00070
Se8 -0.00091 0.00000 0.00089
Se9 0.00127 0.00000 -0.00094
Se10 -0.00026 0.00002 0.00022
Se11 0.00207 0.00000 -0.00083
Se12 0.00013 0.00002 0.00206
Se13 -0.00777 0.00025 0.00759
Se14 -0.00012 -0.00031 0.00260
Se15 -0.01301 0.00476 -0.03848
Se16 0.00174 -0.00134 -0.00276
Se17 0.01052 -0.00026 0.00908
Se18 -0.00385 0.00006 0.00621

Se16 moved by -0.01455 0.00365 -0.00006
O1 -0.00134 0.00000 0.00088
O2 0.00094 0.00000 -0.00205
Si1 -0.00174 0.00023 0.00497
Si2 0.00048 0.00000 -0.00058
Si3 -0.00035 0.00000 -0.00100
Si4 0.00005 0.00000 0.00127
Si5 -0.00072 -0.00001 0.00270
Si6 -0.00223 0.00005 0.00155
Ti1 -0.00057 0.00000 0.00078
Ti2 0.00054 -0.00001 0.00186
Ti3 -0.05380 0.00058 0.00235
Ti4 -0.01766 0.00417 0.02874
Se1 0.00348 0.00002 0.00068
Se2 -0.00489 0.00000 -0.00059
Se3 0.00285 0.00001 -0.00066
Se4 -0.00228 0.00000 0.00047
Se5 0.00108 0.00000 -0.00011
Se6 -0.00068 0.00000 -0.00047
Se7 0.00147 0.00001 -0.00082
Se8 -0.00102 0.00000 0.00006
Se9 0.00096 0.00000 -0.00150
Se10 -0.00098 0.00003 -0.00079
Se11 0.00165 0.00002 -0.00178
Se12 -0.00085 -0.00004 -0.00067
Se13 -0.00073 0.00162 -0.00785
Se14 -0.00359 -0.00022 0.00768
Se15 -0.02090 0.00533 -0.00256
Se16 0.10211 -0.01275 -0.03527
Se17 -0.00113 0.00085 0.00983
Se18 -0.00014 0.00014 -0.00712

Se16 moved by 0.01455 -0.00365 0.00006
O1 -0.00144 0.00000 0.00144
O2 0.00096 0.00000 -0.00238
Si1 0.00448 -0.00023 0.00049
Si2 0.00202 -0.00001 -0.00126
Si3 -0.00037 0.00000 -0.00076
Si4 0.00055 0.00000 0.00204
Si5 -0.00242 0.00003 0.00013
Si6 0.00190 -0.00007 -0.00208
Ti1 -0.00019 0.00000 -0.00165
Ti2 -0.00033 -0.00002 -0.00013
Ti3 0.05302 0.00022 -0.00337
Ti4 0.01840 -0.00434 -0.02762
Se1 0.00154 -0.00002 -0.00260
Se2 -0.00610 0.00001 0.00197
Se3 0.00231 -0.00001 -0.00098
Se4 -0.00225 0.00000 0.00048
Se5 0.00095 0.00000 -0.00019
Se6 -0.00138 0.00000 0.00106
Se7 0.00130 0.00001 -0.00066
Se8 -0.00093 0.00000 0.00100
Se9 0.00131 0.00000 -0.00085
Se10 -0.00026 0.00001 0.00027
Se11 0.00190 -0.00003 -0.00056
Se12 0.00018 0.00004 0.00178
Se13 0.00241 -0.00155 0.00924
Se14 0.00105 0.00026 -0.00789
Se15 0.02291 -0.00515 0.00017
Se16 -0.10217 0.01174 0.03524
Se17 0.00438 -0.00075 -0.01234
Se18 -0.00375 -0.00011 0.01003

Se16 moved by -0.00097 0.00094 -0.01494
O1 -0.00205 0.00000 0.00012
O2 0.00141 0.00000 -0.00353
Si1 0.00195 0.00006 0.00129
Si2 0.00177 0.00000 -0.00025
Si3 -0.00043 0.00000 0.00040
Si4 0.00038 0.00000 0.00270
Si5 -0.00137 0.00001 0.00325
Si6 -0.00405 0.00001 -0.00189
Ti1 -0.00057 0.00000 0.00087
Ti2 0.00066 -0.00001 0.00225
Ti3 0.01685 0.00002 -0.01734
Ti4 0.02312 0.00112 -0.14057
Se1 0.00107 0.00001 -0.00503
Se2 -0.00541 0.00000 0.00049
Se3 0.00221 0.00000 -0.00116
Se4 -0.00219 0.00000 0.00035
Se5 0.00092 0.00000 -0.00038
Se6 -0.00104 0.00000 -0.00089
Se7 0.00151 0.00001 -0.00078
Se8 -0.00107 0.00000 -0.00007
Se9 0.00092 0.00000 -0.00160
Se10 -0.00097 0.00002 -0.00100
Se11 0.00159 0.00000 -0.00210
Se12 -0.00039 -0.00001 0.00032
Se13 -0.00722 0.00042 -0.01502
Se14 0.00456 -0.00006 -0.00627
Se15 -0.00829 0.00137 0.00141
Se16 -0.03049 -0.00319 0.19643
Se17 0.01211 0.00020 -0.00325
Se18 -0.00549 0.00005 -0.00874

Se16 moved by 0.00097 -0.00094 0.01494
O1 -0.00071 0.00000 0.00223
O2 0.00047 0.00000 -0.00085
Si1 0.00068 -0.00006 0.00419
Si2 0.00071 0.00000 -0.00162
Si3 -0.00029 0.00000 -0.00222
Si4 0.00022 0.00000 0.00056
Si5 -0.00183 0.00001 -0.00048
Si6 0.00363 -0.00002 0.00109
Ti1 -0.00018 0.00000 -0.00180
Ti2 -0.00048 -0.00001 -0.00057
Ti3 -0.01524 -0.00006 0.01686
Ti4 -0.02494 -0.00106 0.15191
Se1 0.00403 0.00000 0.00325
Se2 -0.00556 0.00000 0.00088
Se3 0.00296 0.00000 -0.00046
Se4 -0.00234 0.00000 0.00060
Se5 0.00112 0.00000 0.00010
Se6 -0.00101 0.00000 0.00153
Se7 0.00125 0.00001 -0.00070
Se8 -0.00088 0.00000 0.00116
Se9 0.00136 0.00000 -0.00073
Se10 -0.00025 0.00001 0.00051
Se11 0.00197 -0.00001 -0.00023
Se12 -0.00022 0.00001 0.00087
Se13 0.00874 -0.00039 0.01613
Se14 -0.00692 0.00006 0.00604
Se15 0.01083 -0.00132 -0.00381
Se16 0.03010 0.00309 -0.20672
Se17 -0.00901 -0.00021 0.00051
Se18 0.00180 -0.00002 0.01178

Se17 moved by -0.01455 0.00365 -0.00006
O1 0.00014 0.00000 0.00408
O2 -0.00019 0.00000 0.00106
Si1 -0.00241 0.00020 0.00512
Si2 0.00024 -0.00004 -0.00450
Si3 -0.00014 0.00000 -0.00425
Si4 -0.00109 0.00000 -0.00207
Si5 0.00068 0.00001 0.00481
Si6 -0.00351 0.00014 0.00278
Ti1 -0.00104 0.00000 0.00348
Ti2 0.00144 -0.00002 0.00371
Ti3 -0.01322 0.00306 0.01128
Ti4 -0.10046 0.00996 0.02013
Se1 0.00133 0.00098 -0.00654
Se2 -0.00404 0.00008 0.00187
Se3 0.00272 0.00000 -0.00009
Se4 -0.00245 0.00000 0.00077
Se5 0.00149 0.00000 0.00045
Se6 0.00077 0.00000 -0.00154
Se7 0.00158 0.00001 -0.00109
Se8 -0.00107 0.00000 -0.00083
Se9 0.00061 0.00000 -0.00208
Se10 -0.00158 0.00002 -0.00186
Se11 0.00116 0.00000 -0.00256
Se12 -0.00107 -0.00005 -0.00245
Se13 0.00475 -0.00013 -0.00317
Se14 -0.00051 -0.00004 -0.00087
Se15 -0.00140 0.00100 -0.00964
Se16 -0.00379 0.00077 0.00990
Se17 0.14450 -0.02042 -0.02091
Se18 -0.02345 0.00448 -0.00499

Se17 moved by 0.01455 -0.00365 0.00006
O1 -0.00299 0.00000 -0.00191
O2 0.00213 0.00000 -0.00563
Si1 0.00521 -0.00019 0.00044
Si2 0.00227 0.00004 0.00281
Si3 -0.00058 0.00000 0.00263
Si4 0.00175 0.00000 0.00553
Si5 -0.00391 0.00001 -0.00210
Si6 0.00320 -0.00016 -0.00347
Ti1 0.00030 0.00000 -0.00450
Ti2 -0.00129 -0.00001 -0.00208
Ti3 0.01449 -0.00313 -0.01211
Ti4 0.10351 -0.01229 -0.01873
Se1 0.00371 -0.00100 0.00469
Se2 -0.00695 -0.00008 -0.00058
Se3 0.00244 0.00000 -0.00158
Se4 -0.00208 0.00000 0.00017
Se5 0.00052 0.00000 -0.00077
Se6 -0.00290 0.00000 0.00221
Se7 0.00118 0.00001 -0.00038
Se8 -0.00089 0.00000 0.00193
Se9 0.00168 0.00000 -0.00023
Se10 0.00038 0.00001 0.00141
Se11 0.00241 -0.00001 0.00026
Se12 0.00046 0.00005 0.00366
Se13 -0.00314 0.00015 0.00476
Se14 -0.00203 0.00005 0.00084
Se15 0.00392 -0.00094 0.00724
Se16 0.00171 -0.00082 -0.01100
Se17 -0.14430 0.02281 0.01873
Se18 0.01979 -0.00445 0.00776

Se17 moved by -0.00097 0.00094 -0.01494
O1 -0.00162 0.00000 0.00075
O2 0.00122 0.00000 -0.00290
Si1 0.00322 0.00005 -0.00383
Si2 0.00179 -0.00001 0.00007
Si3 -0.00041 0.00000 -0.00024
Si4 0.00009 0.00000 0.00197
Si5 0.00012 0.00001 0.00373
Si6 -0.00310 0.00003 0.00145
Ti1 -0.00072 0.00000 0.00177
Ti2 0.00100 -0.00001 0.00269
Ti3 -0.00081 0.00078 -0.02345
Ti4 0.01169 0.00285 -0.02992
Se1 -0.00545 0.00025 -0.00205
Se2 -0.00701 0.00002 0.00082
Se3 0.00258 0.00000 -0.00103
Se4 -0.00222 0.00000 0.00042
Se5 0.00101 0.00000 -0.00027
Se6 -0.00066 0.00000 -0.00134
Se7 0.00156 0.00001 -0.00086
Se8 -0.00113 0.00000 -0.00035
Se9 0.00083 0.00000 -0.00180
Se10 -0.00133 0.00002 -0.00134
Se11 0.00134 0.00000 -0.00204
Se12 -0.00065 -0.00001 -0.00172
Se13 0.00605 -0.00003 -0.00649
Se14 -0.00090 -0.00001 -0.00055
Se15 -0.00513 0.00026 -0.01170
Se16 0.01024 0.00022 -0.00246
Se17 -0.00917 -0.00556 0.07529
Se18 -0.00242 0.00117 0.00538

Se17 moved by 0.00097 -0.00094 0.01494
O1 -0.00114 0.00000 0.00158
O2 0.00067 0.00000 -0.00150
Si1 -0.00052 -0.00005 0.00934
Si2 0.00070 0.00001 -0.00194
Si3 -0.00030 0.00000 -0.00155
Si4 0.00050 0.00000 0.00131
Si5 -0.00325 0.00001 -0.00087
Si6 0.00264 -0.00004 -0.00196
Ti1 -0.00005 0.00000 -0.00261
Ti2 -0.00078 -0.00001 -0.00094
Ti3 0.00230 -0.00081 0.01999
Ti4 -0.01232 -0.00286 0.03198
Se1 0.01065 -0.00026 0.00028
Se2 -0.00395 -0.00002 0.00059
Se3 0.00259 0.00000 -0.00061
Se4 -0.00232 0.00000 0.00054
Se5 0.00102 0.00000 -0.00002
Se6 -0.00138 0.00000 0.00193
Se7 0.00120 0.00001 -0.00063
Se8 -0.00083 0.00000 0.00140
Se9 0.00143 0.00000 -0.00055
Se10 0.00008 0.00001 0.00081
Se11 0.00221 -0.00001 -0.00032
Se12 0.00000 0.00001 0.00280
Se13 -0.00424 0.00004 0.00774
Se14 -0.00162 0.00001 0.00047
Se15 0.00746 -0.00024 0.00911
Se16 -0.01218 -0.00019 0.00139
Se17 0.01295 0.00553 -0.07517
Se18 -0.00153 -0.00112 -0.00258

Se18 moved by -0.01455 0.00365 -0.00006
O1 -0.00372 0.00006 -0.00425
O2 0.00210 -0.00001 -0.00511
Si1 -0.02598 0.00249 0.04679
Si2 -0.00223 -0.00036 0.00392
Si3 -0.00042 0.00002 0.00225
Si4 0.00093 0.00000 0.00425
Si5 -0.00135 0.00001 0.00175
Si6 -0.00039 -0.00001 0.00010
Ti1 -0.00033 0.00000 -0.00053
Ti2 0.00023 -0.00001 0.00110
Ti3 -0.00331 0.00021 0.00145
Ti4 -0.07014 0.00371 -0.01054
Se1 0.00159 0.00248 0.00873
Se2 -0.00019 -0.00047 -0.01190
Se3 0.00357 -0.00011 -0.00152
Se4 -0.00218 0.00000 0.00013
Se5 0.00072 0.00000 -0.00063
Se6 -0.00175 0.00000 -0.00030
Se7 0.00145 0.00001 -0.00066
Se8 -0.00107 0.00000 0.00043
Se9 0.00113 0.00000 -0.00128
Se10 -0.00073 0.00002 -0.00041
Se11 0.00171 -0.00001 -0.00132
Se12 -0.00044 0.00000 0.00027
Se13 0.00134 -0.00001 0.00031
Se14 -0.00106 0.00000 -0.00029
Se15 0.00268 -0.00015 0.00056
Se16 0.00074 0.00012 -0.00421
Se17 -0.02019 0.00449 -0.00033
Se18 0.11729 -0.01244 -0.02877

Se18 moved by 0.01455 -0.00365 0.00006
O1 0.00092 -0.00006 0.00652
O2 -0.00018 0.00000 0.00062
Si1 0.02940 -0.00263 -0.04163
Si2 0.00473 0.00037 -0.00567
Si3 -0.00030 -0.00002 -0.00395
Si4 -0.00030 0.00000 -0.00088
Si5 -0.00182 0.00001 0.00104
Si6 0.00003 0.00000 -0.00070
Ti1 -0.00042 0.00000 -0.00041
Ti2 -0.00004 -0.00001 0.00058
Ti3 0.00471 -0.00021 -0.00223
Ti4 0.06782 -0.00270 0.01148
Se1 0.00347 -0.00235 -0.01057
Se2 -0.01079 0.00049 0.01327
Se3 0.00158 0.00010 -0.00012
Se4 -0.00235 0.00000 0.00081
Se5 0.00130 0.00000 0.00033
Se6 -0.00033 0.00000 0.00092
Se7 0.00131 0.00001 -0.00082
Se8 -0.00088 0.00000 0.00065
Se9 0.00115 0.00000 -0.00106
Se10 -0.00050 0.00002 -0.00008
Se11 0.00185 -0.00001 -0.00101
Se12 -0.00020 0.00000 0.00088
Se13 0.00037 0.00002 0.00120
Se14 -0.00148 0.00000 0.00022
Se15 -0.00023 0.00015 -0.00284
Se16 -0.00283 -0.00013 0.00321
Se17 0.02312 -0.00444 -0.00229
Se18 -0.11911 0.01141 0.03253

Se18 moved by -0.00097 0.00094 -0.01494
O1 -0.00393 0.00001 -0.00522
O2 0.00288 0.00000 -0.00730
Si1 0.03482 0.00071 -0.14937
Si2 -0.00123 -0.00009 0.00495
Si3 -0.00060 0.00000 0.00477
Si4 0.00147 0.00000 0.00639
Si5 -0.00145 0.00001 0.00159
Si6 -0.00022 -0.00001 0.00005
Ti1 -0.00023 0.00000 -0.00102
Ti2 0.00016 -0.00001 0.00092
Ti3 0.00428 0.00005 0.00053
Ti4 -0.00453 0.00080 -0.02135
Se1 0.01134 0.00062 -0.01141
Se2 -0.00239 -0.00012 -0.01120
Se3 0.00304 -0.00003 -0.00105
Se4 -0.00201 0.00000 -0.00009
Se5 0.00048 0.00000 -0.00101
Se6 -0.00242 0.00000 -0.00050
Se7 0.00148 0.00001 -0.00056
Se8 -0.00113 0.00000 0.00051
Se9 0.00118 0.00000 -0.00123
Se10 -0.00070 0.00002 -0.00033
Se11 0.00175 -0.00001 -0.00124
Se12 -0.00045 0.00000 0.00043
Se13 0.00056 0.00000 0.00079
Se14 -0.00136 0.00000 -0.00031
Se15 0.00035 -0.00003 -0.00573
Se16 -0.00980 0.00004 -0.01062
Se17 -0.00636 0.00117 0.00317
Se18 -0.02501 -0.00311 0.20544

Se18 moved by 0.00097 -0.00094 0.01494
O1 0.00123 -0.00002 0.00771
O2 -0.00104 0.00000 0.00301
Si1 -0.03494 -0.00060 0.16522
Si2 0.00378 0.00009 -0.00691
Si3 -0.00011 0.00000 -0.00668
Si4 -0.00090 0.00000 -0.00321
Si5 -0.00170 0.00001 0.00123
Si6 -0.00016 0.00000 -0.00061
Ti1 -0.00053 0.00000 0.00015
Ti2 0.00004 -0.00001 0.00079
Ti3 -0.00278 -0.00006 -0.00125
Ti4 0.00489 -0.00083 0.02335
Se1 -0.00660 -0.00062 0.00987
Se2 -0.00856 0.00013 0.01298
Se3 0.00211 0.00003 -0.00058
Se4 -0.00253 0.00000 0.00106
Se5 0.00156 0.00000 0.00074
Se6 0.00040 0.00000 0.00112
Se7 0.00128 0.00001 -0.00093
Se8 -0.00083 0.00000 0.00055
Se9 0.00109 0.00000 -0.00111
Se10 -0.00054 0.00002 -0.00018
Se11 0.00181 -0.00001 -0.00110
Se12 -0.00021 0.00000 0.00070
Se13 0.00114 0.00001 0.00070
Se14 -0.00119 0.00000 0.00022
Se15 0.00206 0.00005 0.00330
Se16 0.00748 -0.00003 0.00925
Se17 0.00964 -0.00113 -0.00576
Se18 0.02409 0.00300 -0.21362
```

### The stretched cell

Its vectors, as rows in Å, are:

```
  0.0000   -3.5495    0.0000
 -7.1489    1.7747    0.0125
 -1.6800    1.7747  -28.4428
```

It returned this stress in GPa, positive in tension:

```
0.2432  0.0000  0.0021
0.0000  0.2478  0.0000
0.0021  0.0000  0.2483
```

So its pressure is -0.2457 GPa from the relaxed cell's -0.0007, at a volume +1.20% from it. The largest force left on an atom is 5.3 meV/Å. Its displaced cells returned these forces in eV/Å, with the shifts in Å:

```
at rest
O1 -0.00150 0.00000 0.00126
O2 0.00079 0.00000 -0.00210
Si1 0.00131 0.00000 0.00274
Si2 0.00147 0.00000 -0.00078
Si3 -0.00022 0.00000 -0.00106
Si4 0.00027 0.00000 0.00146
Si5 -0.00171 0.00001 0.00148
Si6 -0.00007 0.00000 -0.00011
Ti1 -0.00051 0.00000 -0.00042
Ti2 0.00001 -0.00002 0.00095
Ti3 0.00056 0.00000 -0.00037
Ti4 -0.00016 -0.00002 0.00076
Se1 0.00245 0.00000 -0.00085
Se2 -0.00529 0.00000 0.00051
Se3 0.00257 0.00000 -0.00072
Se4 -0.00223 0.00000 0.00052
Se5 0.00097 0.00000 -0.00007
Se6 -0.00098 0.00000 0.00020
Se7 0.00135 0.00000 -0.00072
Se8 -0.00078 0.00000 0.00032
Se9 0.00111 0.00000 -0.00103
Se10 -0.00058 0.00001 -0.00039
Se11 0.00171 0.00000 -0.00113
Se12 -0.00016 0.00000 0.00044
Se13 0.00076 0.00000 0.00063
Se14 -0.00117 0.00000 -0.00014
Se15 0.00117 0.00000 -0.00106
Se16 -0.00091 0.00000 -0.00054
Se17 0.00158 0.00000 -0.00106
Se18 -0.00179 0.00001 0.00128

O1 moved by -0.01456 0.00361 0.00003
O1 0.41638 -0.01088 0.28433
O2 0.01000 -0.00127 0.00613
Si1 0.00760 -0.00033 0.00861
Si2 -0.31683 0.00293 -0.15218
Si3 -0.07805 0.00516 -0.09195
Si4 0.00465 -0.00031 0.00507
Si5 -0.00128 0.00001 0.00212
Si6 -0.00041 0.00000 0.00074
Ti1 0.00003 0.00001 -0.00117
Ti2 0.00025 -0.00002 0.00124
Ti3 0.00008 -0.00001 0.00009
Ti4 -0.00075 -0.00003 0.00252
Se1 0.00189 -0.00006 -0.00345
Se2 -0.01150 -0.00044 -0.01019
Se3 -0.01616 0.00269 -0.01704
Se4 -0.01312 0.00233 -0.02439
Se5 -0.00066 0.00008 -0.00035
Se6 -0.00406 0.00004 -0.00080
Se7 0.00162 0.00000 -0.00041
Se8 -0.00111 0.00001 0.00025
Se9 0.00114 0.00000 -0.00128
Se10 -0.00082 0.00001 -0.00067
Se11 0.00159 0.00000 -0.00141
Se12 -0.00042 0.00000 -0.00010
Se13 0.00100 0.00000 -0.00005
Se14 -0.00111 0.00000 -0.00047
Se15 0.00183 0.00000 -0.00124
Se16 -0.00087 0.00000 -0.00121
Se17 0.00317 0.00000 -0.00140
Se18 -0.00409 0.00007 -0.00134

O1 moved by 0.01456 -0.00361 -0.00003
O1 -0.39629 0.01168 -0.26808
O2 -0.00819 0.00125 -0.01098
Si1 -0.00489 0.00032 -0.00303
Si2 0.29745 -0.00427 0.13499
Si3 0.07719 -0.00466 0.09236
Si4 -0.00412 0.00031 -0.00193
Si5 -0.00213 0.00001 0.00087
Si6 0.00025 0.00000 -0.00093
Ti1 -0.00105 -0.00001 0.00034
Ti2 -0.00023 -0.00002 0.00067
Ti3 0.00103 0.00000 -0.00081
Ti4 0.00041 -0.00001 -0.00096
Se1 0.00299 0.00006 0.00172
Se2 0.00091 0.00042 0.01098
Se3 0.02060 -0.00250 0.01543
Se4 0.00877 -0.00242 0.02567
Se5 0.00256 -0.00008 0.00017
Se6 0.00206 -0.00005 0.00112
Se7 0.00107 0.00000 -0.00102
Se8 -0.00046 -0.00001 0.00037
Se9 0.00108 0.00000 -0.00078
Se10 -0.00034 0.00001 -0.00012
Se11 0.00183 0.00000 -0.00086
Se12 0.00009 0.00000 0.00096
Se13 0.00052 0.00000 0.00129
Se14 -0.00123 0.00000 0.00018
Se15 0.00052 0.00001 -0.00089
Se16 -0.00093 0.00000 0.00012
Se17 0.00000 -0.00001 -0.00073
Se18 0.00048 -0.00005 0.00385

O1 moved by -0.00088 0.00093 -0.01494
O1 0.30627 -0.00298 0.50076
O2 0.01969 -0.00031 -0.06107
Si1 0.01739 -0.00009 0.01208
Si2 -0.17513 0.00083 -0.12759
Si3 -0.10354 0.00143 -0.28937
Si4 0.00202 -0.00008 0.02401
Si5 -0.00085 0.00001 0.00278
Si6 -0.00079 0.00000 0.00160
Ti1 -0.00005 0.00000 -0.00207
Ti2 0.00041 -0.00002 0.00175
Ti3 -0.00048 0.00000 0.00043
Ti4 -0.00026 -0.00002 0.00318
Se1 -0.00087 -0.00001 -0.00388
Se2 -0.03298 -0.00012 -0.02303
Se3 -0.00474 0.00068 0.00110
Se4 -0.01828 0.00060 -0.01631
Se5 -0.00080 0.00002 -0.00355
Se6 -0.00712 0.00001 -0.00425
Se7 0.00179 0.00000 -0.00008
Se8 -0.00147 0.00000 -0.00018
Se9 0.00126 0.00000 -0.00144
Se10 -0.00105 0.00001 -0.00096
Se11 0.00147 0.00000 -0.00172
Se12 -0.00068 0.00000 -0.00065
Se13 0.00126 0.00000 -0.00075
Se14 -0.00106 0.00000 -0.00075
Se15 0.00252 0.00000 -0.00146
Se16 -0.00124 0.00000 -0.00160
Se17 0.00473 0.00000 -0.00171
Se18 -0.00742 0.00003 -0.00528

O1 moved by 0.00088 -0.00093 0.01494
O1 -0.31193 0.00283 -0.52653
O2 -0.01850 0.00034 0.05849
Si1 -0.01475 0.00008 -0.00675
Si2 0.16839 -0.00104 0.12330
Si3 0.11546 -0.00109 0.31679
Si4 -0.00150 0.00008 -0.02127
Si5 -0.00254 0.00001 0.00024
Si6 0.00062 0.00000 -0.00176
Ti1 -0.00097 0.00000 0.00131
Ti2 -0.00037 -0.00002 0.00019
Ti3 0.00161 0.00000 -0.00113
Ti4 -0.00004 -0.00001 -0.00165
Se1 0.00572 0.00002 0.00221
Se2 0.02210 0.00010 0.02342
Se3 0.01013 -0.00066 -0.00200
Se4 0.01429 -0.00062 0.01751
Se5 0.00269 -0.00002 0.00346
Se6 0.00522 -0.00001 0.00461
Se7 0.00090 0.00000 -0.00137
Se8 -0.00009 0.00000 0.00079
Se9 0.00095 0.00000 -0.00063
Se10 -0.00012 0.00001 0.00016
Se11 0.00195 0.00000 -0.00056
Se12 0.00034 0.00000 0.00150
Se13 0.00027 0.00000 0.00197
Se14 -0.00128 0.00000 0.00045
Se15 -0.00019 0.00000 -0.00067
Se16 -0.00058 0.00000 0.00051
Se17 -0.00162 0.00000 -0.00041
Se18 0.00384 -0.00001 0.00780

O2 moved by -0.01456 0.00361 0.00003
O1 0.00751 -0.00123 0.01928
O2 0.36460 -0.01160 -0.30082
Si1 -0.00204 0.00001 -0.00176
Si2 -0.00925 -0.00009 -0.00720
Si3 -0.27322 0.00470 0.16320
Si4 -0.06690 0.00401 0.08935
Si5 -0.00205 0.00000 0.00092
Si6 0.00023 0.00000 -0.00084
Ti1 -0.00063 -0.00029 0.00253
Ti2 -0.00024 0.00003 0.00007
Ti3 0.00092 0.00000 -0.00077
Ti4 0.00022 -0.00002 -0.00072
Se1 0.00316 0.00000 0.00047
Se2 -0.00344 0.00004 0.00486
Se3 0.00555 0.00048 -0.00204
Se4 -0.02036 0.00226 0.01631
Se5 -0.00932 0.00238 0.02804
Se6 0.00328 -0.00072 -0.01123
Se7 0.00152 0.00014 -0.00206
Se8 -0.00058 -0.00012 0.00079
Se9 0.00066 0.00000 -0.00120
Se10 -0.00037 0.00001 -0.00013
Se11 0.00180 -0.00001 -0.00085
Se12 0.00005 0.00000 0.00092
Se13 0.00054 0.00000 0.00122
Se14 -0.00122 0.00000 0.00013
Se15 0.00069 0.00000 -0.00091
Se16 -0.00090 0.00000 -0.00008
Se17 0.00041 0.00000 -0.00071
Se18 -0.00064 0.00000 0.00323

O2 moved by 0.01456 -0.00361 -0.00003
O1 -0.01071 0.00129 -0.01703
O2 -0.38133 0.01077 0.31149
Si1 0.00472 0.00000 0.00734
Si2 0.01223 0.00009 0.00574
Si3 0.29032 -0.00341 -0.18191
Si4 0.06798 -0.00447 -0.08421
Si5 -0.00137 0.00001 0.00206
Si6 -0.00038 0.00000 0.00064
Ti1 -0.00042 0.00029 -0.00331
Ti2 0.00024 -0.00007 0.00185
Ti3 0.00019 0.00000 0.00005
Ti4 -0.00056 -0.00002 0.00227
Se1 0.00172 0.00000 -0.00220
Se2 -0.00716 -0.00005 -0.00393
Se3 -0.00046 -0.00047 0.00060
Se4 0.01656 -0.00244 -0.01552
Se5 0.01108 -0.00228 -0.02790
Se6 -0.00526 0.00074 0.01131
Se7 0.00115 -0.00013 0.00059
Se8 -0.00099 0.00013 -0.00021
Se9 0.00156 0.00000 -0.00086
Se10 -0.00078 0.00001 -0.00065
Se11 0.00162 0.00000 -0.00142
Se12 -0.00038 0.00000 -0.00005
Se13 0.00098 0.00000 0.00003
Se14 -0.00112 0.00000 -0.00042
Se15 0.00166 0.00000 -0.00123
Se16 -0.00091 0.00000 -0.00101
Se17 0.00276 0.00000 -0.00142
Se18 -0.00297 0.00001 -0.00071

O2 moved by -0.00088 0.00093 -0.01494
O1 0.00808 -0.00034 -0.05865
O2 -0.28938 -0.00293 0.50662
Si1 0.00918 0.00000 0.01520
Si2 0.01924 -0.00002 0.02757
Si3 0.15364 0.00094 -0.14738
Si4 0.09276 0.00125 -0.27452
Si5 -0.00083 0.00000 0.00281
Si6 -0.00078 0.00000 0.00160
Ti1 -0.00279 -0.00007 -0.00087
Ti2 -0.00002 -0.00001 0.00259
Ti3 -0.00047 0.00000 0.00061
Ti4 -0.00161 -0.00002 0.00504
Se1 0.00072 0.00000 -0.00546
Se2 -0.00912 0.00001 -0.00995
Se3 -0.00014 0.00012 -0.00808
Se4 0.01046 0.00061 0.00147
Se5 0.01280 0.00059 -0.01549
Se6 -0.00508 -0.00018 -0.02544
Se7 0.00170 0.00004 -0.00018
Se8 -0.00181 -0.00003 -0.00200
Se9 0.00151 0.00000 -0.00130
Se10 -0.00098 0.00001 -0.00104
Se11 0.00144 0.00000 -0.00182
Se12 -0.00068 0.00000 -0.00066
Se13 0.00127 0.00000 -0.00077
Se14 -0.00104 0.00000 -0.00080
Se15 0.00251 0.00000 -0.00146
Se16 -0.00079 0.00000 -0.00184
Se17 0.00487 0.00000 -0.00197
Se18 -0.00468 0.00001 -0.00383

O2 moved by 0.00088 -0.00093 0.01494
O1 -0.01039 0.00031 0.05974
O2 0.29225 0.00283 -0.53223
Si1 -0.00664 0.00000 -0.00987
Si2 -0.01615 0.00002 -0.02931
Si3 -0.14461 -0.00116 0.14127
Si4 -0.10358 -0.00093 0.30293
Si5 -0.00257 0.00001 0.00020
Si6 0.00061 0.00000 -0.00176
Ti1 0.00178 0.00007 0.00012
Ti2 0.00006 -0.00003 -0.00066
Ti3 0.00161 0.00000 -0.00131
Ti4 0.00129 -0.00002 -0.00353
Se1 0.00417 0.00000 0.00381
Se2 -0.00143 -0.00001 0.01111
Se3 0.00526 -0.00012 0.00663
Se4 -0.01514 -0.00060 0.00009
Se5 -0.01120 -0.00061 0.01541
Se6 0.00345 0.00019 0.02658
Se7 0.00098 -0.00003 -0.00124
Se8 0.00025 0.00003 0.00261
Se9 0.00069 0.00000 -0.00077
Se10 -0.00018 0.00001 0.00024
Se11 0.00198 0.00000 -0.00045
Se12 0.00034 0.00000 0.00151
Se13 0.00027 0.00000 0.00200
Se14 -0.00130 0.00000 0.00050
Se15 -0.00019 0.00000 -0.00067
Se16 -0.00102 0.00000 0.00076
Se17 -0.00177 0.00000 -0.00015
Se18 0.00114 0.00001 0.00643

Si1 moved by -0.01456 0.00361 0.00003
O1 0.00474 -0.00033 0.01651
O2 -0.00256 0.00001 0.00577
Si1 0.30469 -0.03294 0.00158
Si2 0.01317 0.00101 -0.02848
Si3 0.00006 -0.00006 -0.00961
Si4 -0.00150 0.00000 -0.00569
Si5 -0.00218 0.00001 0.00077
Si6 0.00031 -0.00001 -0.00094
Ti1 -0.00068 0.00000 -0.00001
Ti2 -0.00025 -0.00002 0.00047
Ti3 0.00313 -0.00015 -0.00151
Ti4 0.00874 -0.00033 -0.02258
Se1 -0.14572 0.02774 0.03987
Se2 -0.14171 0.00215 -0.04730
Se3 -0.00300 -0.00015 0.00458
Se4 -0.00254 0.00000 0.00136
Se5 0.00179 0.00000 0.00126
Se6 0.00104 0.00000 0.00169
Se7 0.00118 0.00000 -0.00094
Se8 -0.00053 0.00000 0.00054
Se9 0.00110 0.00000 -0.00081
Se10 -0.00033 0.00001 -0.00006
Se11 0.00185 0.00000 -0.00080
Se12 0.00008 0.00000 0.00103
Se13 0.00026 0.00003 0.00148
Se14 -0.00137 0.00000 0.00039
Se15 -0.00087 0.00000 0.00033
Se16 -0.00407 0.00022 0.00039
Se17 -0.00256 0.00018 0.00116
Se18 -0.03229 0.00263 0.03952

Si1 moved by 0.01456 -0.00361 -0.00003
O1 -0.00778 0.00033 -0.01402
O2 0.00415 0.00000 -0.01000
Si1 -0.30474 0.02954 -0.00237
Si2 -0.01019 -0.00103 0.02705
Si3 -0.00051 0.00006 0.00749
Si4 0.00206 0.00000 0.00864
Si5 -0.00124 0.00001 0.00221
Si6 -0.00046 0.00001 0.00074
Ti1 -0.00034 0.00000 -0.00082
Ti2 0.00028 -0.00002 0.00144
Ti3 -0.00196 0.00014 0.00075
Ti4 -0.00885 0.00032 0.02427
Se1 0.14705 -0.02478 -0.04013
Se2 0.13765 -0.00173 0.05285
Se3 0.00815 0.00014 -0.00616
Se4 -0.00192 0.00000 -0.00031
Se5 0.00014 0.00000 -0.00141
Se6 -0.00301 0.00000 -0.00131
Se7 0.00150 0.00000 -0.00049
Se8 -0.00103 0.00000 0.00009
Se9 0.00112 0.00000 -0.00125
Se10 -0.00082 0.00001 -0.00073
Se11 0.00157 0.00000 -0.00146
Se12 -0.00041 0.00000 -0.00016
Se13 0.00125 -0.00003 -0.00023
Se14 -0.00097 0.00000 -0.00068
Se15 0.00318 0.00001 -0.00243
Se16 0.00224 -0.00022 -0.00152
Se17 0.00565 -0.00020 -0.00325
Se18 0.02825 -0.00256 -0.03682

Si1 moved by -0.00088 0.00093 -0.01494
O1 0.00490 -0.00008 0.01135
O2 -0.00409 0.00000 0.01124
Si1 0.01872 -0.00794 0.26686
Si2 -0.00872 0.00027 -0.02709
Si3 0.00074 -0.00001 -0.01454
Si4 -0.00316 0.00000 -0.01172
Si5 -0.00169 0.00001 0.00150
Si6 0.00001 -0.00001 -0.00025
Ti1 -0.00102 0.00000 0.00167
Ti2 0.00009 -0.00002 0.00119
Ti3 0.00158 -0.00004 0.00187
Ti4 -0.02530 -0.00009 0.00606
Se1 0.02673 0.00667 -0.03519
Se2 -0.06744 0.00052 -0.04807
Se3 0.00213 -0.00004 0.00185
Se4 -0.00306 0.00000 0.00172
Se5 0.00249 0.00000 0.00237
Se6 0.00296 0.00000 0.00197
Se7 0.00116 0.00000 -0.00120
Se8 -0.00042 0.00000 0.00020
Se9 0.00090 0.00000 -0.00100
Se10 -0.00054 0.00001 -0.00046
Se11 0.00171 0.00000 -0.00111
Se12 -0.00012 0.00000 0.00044
Se13 0.00098 0.00001 0.00042
Se14 -0.00112 0.00000 -0.00031
Se15 0.00088 0.00000 -0.00206
Se16 0.00112 0.00005 -0.00208
Se17 0.00351 0.00004 -0.00776
Se18 0.04605 0.00064 -0.15787

Si1 moved by 0.00088 -0.00093 0.01494
O1 -0.00784 0.00009 -0.00862
O2 0.00562 0.00000 -0.01533
Si1 -0.02307 0.00816 -0.25140
Si2 0.01193 -0.00026 0.02549
Si3 -0.00117 0.00001 0.01228
Si4 0.00368 0.00000 0.01453
Si5 -0.00171 0.00001 0.00150
Si6 -0.00018 0.00000 0.00008
Ti1 -0.00001 0.00000 -0.00245
Ti2 -0.00006 -0.00002 0.00074
Ti3 -0.00042 0.00003 -0.00260
Ti4 0.02482 0.00007 -0.00438
Se1 -0.02078 -0.00686 0.03253
Se2 0.05977 -0.00048 0.04992
Se3 0.00292 0.00004 -0.00321
Se4 -0.00140 0.00000 -0.00065
Se5 -0.00055 0.00000 -0.00249
Se6 -0.00488 0.00000 -0.00160
Se7 0.00153 0.00000 -0.00024
Se8 -0.00115 0.00000 0.00041
Se9 0.00131 0.00000 -0.00106
Se10 -0.00063 0.00001 -0.00034
Se11 0.00171 0.00000 -0.00116
Se12 -0.00022 0.00000 0.00042
Se13 0.00054 -0.00001 0.00081
Se14 -0.00122 0.00000 0.00001
Se15 0.00147 0.00000 -0.00007
Se16 -0.00296 -0.00006 0.00093
Se17 -0.00037 -0.00005 0.00566
Se18 -0.04669 -0.00070 0.15030

Si2 moved by -0.01456 0.00361 0.00003
O1 -0.29725 0.00421 -0.14003
O2 -0.00989 -0.00008 0.01567
Si1 0.01306 0.00101 -0.00795
Si2 0.51209 -0.03960 0.07055
Si3 -0.02179 0.00028 -0.05463
Si4 0.00197 -0.00001 -0.00144
Si5 -0.00185 0.00001 0.00129
Si6 -0.00001 0.00000 -0.00035
Ti1 -0.00062 0.00000 -0.00045
Ti2 -0.00003 -0.00002 0.00083
Ti3 0.00069 0.00000 -0.00082
Ti4 0.00257 0.00001 -0.00234
Se1 -0.00153 -0.00017 0.00153
Se2 -0.05005 0.00201 0.05021
Se3 -0.14857 0.03256 0.06131
Se4 0.00380 0.00014 0.00907
Se5 0.00043 0.00002 -0.00021
Se6 -0.00010 0.00000 0.00122
Se7 0.00122 0.00000 -0.00073
Se8 -0.00067 0.00000 0.00042
Se9 0.00110 0.00000 -0.00094
Se10 -0.00050 0.00001 -0.00030
Se11 0.00175 0.00000 -0.00104
Se12 -0.00008 0.00000 0.00060
Se13 0.00067 0.00000 0.00085
Se14 -0.00120 0.00000 0.00002
Se15 0.00095 0.00000 -0.00103
Se16 -0.00166 0.00001 0.00004
Se17 0.00069 -0.00004 -0.00054
Se18 -0.00521 -0.00035 -0.00085

Si2 moved by 0.01456 -0.00361 -0.00003
O1 0.31705 -0.00299 0.15826
O2 0.01151 0.00009 -0.01998
Si1 -0.01036 -0.00104 0.01347
Si2 -0.52974 0.03493 -0.09037
Si3 0.02161 -0.00022 0.05309
Si4 -0.00144 0.00001 0.00435
Si5 -0.00158 0.00001 0.00168
Si6 -0.00013 0.00000 0.00013
Ti1 -0.00040 0.00000 -0.00039
Ti2 0.00005 -0.00002 0.00106
Ti3 0.00043 -0.00001 0.00009
Ti4 -0.00290 -0.00004 0.00385
Se1 0.00639 0.00018 -0.00319
Se2 0.03925 -0.00185 -0.04947
Se3 0.15132 -0.02934 -0.06044
Se4 -0.00819 -0.00011 -0.00808
Se5 0.00151 -0.00002 0.00007
Se6 -0.00186 0.00000 -0.00082
Se7 0.00146 0.00000 -0.00070
Se8 -0.00089 0.00000 0.00021
Se9 0.00112 0.00000 -0.00111
Se10 -0.00065 0.00001 -0.00048
Se11 0.00168 0.00000 -0.00122
Se12 -0.00024 0.00000 0.00028
Se13 0.00085 0.00000 0.00042
Se14 -0.00114 0.00000 -0.00031
Se15 0.00138 0.00000 -0.00110
Se16 -0.00014 0.00000 -0.00113
Se17 0.00246 0.00004 -0.00157
Se18 0.00162 0.00038 0.00340

Si2 moved by -0.00088 0.00093 -0.01494
O1 -0.16282 0.00103 -0.12340
O2 -0.00654 -0.00002 0.02778
Si1 -0.02654 0.00026 -0.02268
Si2 0.10915 -0.00952 0.34358
Si3 -0.03179 0.00008 -0.05756
Si4 -0.00273 0.00000 -0.02308
Si5 -0.00252 0.00001 0.00028
Si6 0.00066 0.00000 -0.00170
Ti1 -0.00104 0.00000 0.00151
Ti2 -0.00037 -0.00002 0.00025
Ti3 0.00180 0.00000 -0.00137
Ti4 0.00071 -0.00001 -0.00096
Se1 0.01054 -0.00004 0.00300
Se2 0.05437 0.00046 -0.11290
Se3 0.04458 0.00782 -0.05573
Se4 0.00217 0.00003 0.00586
Se5 0.00266 0.00000 0.00378
Se6 0.00504 0.00000 0.00454
Se7 0.00093 0.00000 -0.00138
Se8 -0.00011 0.00000 0.00070
Se9 0.00096 0.00000 -0.00064
Se10 -0.00013 0.00001 0.00014
Se11 0.00194 0.00000 -0.00058
Se12 0.00031 0.00000 0.00148
Se13 0.00021 0.00000 0.00196
Se14 -0.00128 0.00000 0.00039
Se15 -0.00024 0.00000 -0.00064
Se16 -0.00058 0.00000 0.00013
Se17 -0.00214 -0.00001 0.00024
Se18 0.00279 -0.00009 0.00700

Si2 moved by 0.00088 -0.00093 0.01494
O1 0.16930 -0.00084 0.12816
O2 0.00794 0.00002 -0.03204
Si1 0.02914 -0.00026 0.02784
Si2 -0.11999 0.00970 -0.33768
Si3 0.03209 -0.00005 0.05516
Si4 0.00325 0.00000 0.02612
Si5 -0.00087 0.00001 0.00275
Si6 -0.00083 0.00000 0.00155
Ti1 0.00001 0.00000 -0.00228
Ti2 0.00041 -0.00002 0.00169
Ti3 -0.00066 -0.00001 0.00067
Ti4 -0.00103 -0.00002 0.00249
Se1 -0.00563 0.00005 -0.00463
Se2 -0.06180 -0.00054 0.10600
Se3 -0.03876 -0.00813 0.05290
Se4 -0.00663 -0.00003 -0.00469
Se5 -0.00074 0.00000 -0.00394
Se6 -0.00699 0.00000 -0.00423
Se7 0.00175 0.00000 -0.00006
Se8 -0.00146 0.00000 -0.00009
Se9 0.00125 0.00000 -0.00143
Se10 -0.00104 0.00001 -0.00094
Se11 0.00147 0.00000 -0.00170
Se12 -0.00065 0.00000 -0.00064
Se13 0.00133 0.00000 -0.00074
Se14 -0.00106 0.00000 -0.00069
Se15 0.00257 0.00000 -0.00149
Se16 -0.00123 0.00000 -0.00123
Se17 0.00526 0.00001 -0.00235
Se18 -0.00641 0.00010 -0.00448

Si3 moved by -0.01456 0.00361 0.00003
O1 -0.07863 0.00469 -0.10092
O2 -0.28994 0.00346 0.16836
Si1 0.00164 -0.00006 0.00368
Si2 -0.02005 0.00022 -0.03068
Si3 0.57430 -0.03933 -0.04037
Si4 -0.02005 0.00044 0.04668
Si5 -0.00165 0.00001 0.00161
Si6 -0.00013 0.00000 0.00002
Ti1 -0.00215 0.00000 -0.00108
Ti2 -0.00015 -0.00002 0.00158
Ti3 0.00049 0.00000 -0.00028
Ti4 -0.00025 -0.00002 0.00104
Se1 0.00257 0.00000 -0.00062
Se2 -0.00420 -0.00014 -0.00102
Se3 -0.00145 -0.00027 0.00456
Se4 -0.16578 0.03094 -0.03361
Se5 0.00505 0.00020 -0.00829
Se6 -0.00217 -0.00016 -0.00607
Se7 0.00121 -0.00001 -0.00047
Se8 -0.00094 -0.00001 -0.00055
Se9 0.00140 0.00000 -0.00078
Se10 -0.00058 0.00001 -0.00048
Se11 0.00168 0.00000 -0.00123
Se12 -0.00020 0.00000 0.00034
Se13 0.00080 0.00000 0.00052
Se14 -0.00116 0.00000 -0.00019
Se15 0.00126 0.00000 -0.00110
Se16 -0.00090 0.00000 -0.00061
Se17 0.00178 0.00000 -0.00113
Se18 -0.00182 0.00002 0.00106

Si3 moved by 0.01456 -0.00361 -0.00003
O1 0.07665 -0.00513 0.10181
O2 0.27363 -0.00465 -0.15622
Si1 0.00103 0.00006 0.00181
Si2 0.02326 -0.00028 0.02878
Si3 -0.56095 0.04472 0.02174
Si4 0.02034 -0.00049 -0.04316
Si5 -0.00177 0.00001 0.00135
Si6 -0.00001 0.00000 -0.00025
Ti1 0.00113 0.00000 0.00024
Ti2 0.00016 -0.00002 0.00032
Ti3 0.00062 0.00000 -0.00045
Ti4 -0.00008 -0.00002 0.00047
Se1 0.00231 0.00000 -0.00108
Se2 -0.00646 0.00014 0.00199
Se3 0.00637 0.00026 -0.00586
Se4 0.16474 -0.03455 0.03634
Se5 -0.00324 -0.00023 0.00809
Se6 0.00025 0.00016 0.00631
Se7 0.00147 0.00001 -0.00096
Se8 -0.00062 0.00001 0.00117
Se9 0.00082 0.00000 -0.00128
Se10 -0.00058 0.00001 -0.00030
Se11 0.00174 0.00000 -0.00103
Se12 -0.00012 0.00000 0.00054
Se13 0.00072 0.00000 0.00074
Se14 -0.00118 0.00000 -0.00009
Se15 0.00108 0.00000 -0.00103
Se16 -0.00092 0.00000 -0.00047
Se17 0.00137 0.00000 -0.00100
Se18 -0.00177 -0.00001 0.00148

Si3 moved by -0.00088 0.00093 -0.01494
O1 -0.10805 0.00110 -0.31752
O2 0.15566 0.00115 -0.14534
Si1 -0.00746 -0.00001 -0.01011
Si2 -0.05547 0.00005 -0.05604
Si3 0.01594 -0.01062 0.57826
Si4 0.02026 0.00013 -0.04890
Si5 -0.00254 0.00001 0.00026
Si6 0.00059 0.00000 -0.00172
Ti1 -0.00127 0.00000 0.00088
Ti2 -0.00031 -0.00002 0.00032
Ti3 0.00171 0.00000 -0.00125
Ti4 0.00110 -0.00002 -0.00355
Se1 0.00456 0.00000 0.00350
Se2 0.00173 -0.00004 0.00950
Se3 0.01519 -0.00007 0.00922
Se4 -0.04564 0.00829 -0.03788
Se5 -0.00183 0.00006 0.00556
Se6 0.00458 -0.00004 0.00507
Se7 0.00090 0.00000 -0.00097
Se8 -0.00008 0.00000 0.00071
Se9 0.00106 0.00000 -0.00056
Se10 -0.00013 0.00001 0.00015
Se11 0.00195 0.00000 -0.00056
Se12 0.00033 0.00000 0.00147
Se13 0.00027 0.00000 0.00196
Se14 -0.00129 0.00000 0.00048
Se15 -0.00028 0.00000 -0.00065
Se16 -0.00097 0.00000 0.00075
Se17 -0.00196 0.00000 -0.00015
Se18 0.00145 0.00001 0.00707

Si3 moved by 0.00088 -0.00093 0.01494
O1 0.09207 -0.00141 0.28977
O2 -0.16365 -0.00095 0.14457
Si1 0.01010 0.00002 0.01555
Si2 0.05793 -0.00008 0.05375
Si3 0.00820 0.01103 -0.55128
Si4 -0.02024 -0.00011 0.05148
Si5 -0.00084 0.00001 0.00276
Si6 -0.00076 0.00000 0.00158
Ti1 0.00027 0.00000 -0.00159
Ti2 0.00035 -0.00002 0.00161
Ti3 -0.00058 0.00000 0.00056
Ti4 -0.00143 -0.00002 0.00510
Se1 0.00030 0.00000 -0.00519
Se2 -0.01232 0.00004 -0.00852
Se3 -0.01010 0.00007 -0.01045
Se4 0.04015 -0.00859 0.03743
Se5 0.00375 -0.00005 -0.00556
Se6 -0.00647 0.00004 -0.00481
Se7 0.00180 0.00001 -0.00049
Se8 -0.00148 0.00000 -0.00009
Se9 0.00115 0.00000 -0.00152
Se10 -0.00104 0.00001 -0.00095
Se11 0.00146 0.00000 -0.00172
Se12 -0.00068 0.00000 -0.00064
Se13 0.00126 0.00000 -0.00076
Se14 -0.00105 0.00000 -0.00079
Se15 0.00262 0.00000 -0.00147
Se16 -0.00083 0.00000 -0.00185
Se17 0.00510 0.00000 -0.00197
Se18 -0.00504 0.00001 -0.00453

Si4 moved by -0.01456 0.00361 0.00003
O1 0.00292 -0.00031 0.00263
O2 -0.06719 0.00443 0.09710
Si1 -0.00047 0.00000 -0.00048
Si2 0.00319 -0.00001 -0.00375
Si3 -0.02062 0.00049 0.01983
Si4 0.36019 -0.03812 -0.07840
Si5 -0.00125 0.00002 0.00227
Si6 -0.00048 0.00000 0.00104
Ti1 0.00170 0.00115 -0.01124
Ti2 0.00120 -0.00009 0.00281
Ti3 0.00111 0.00000 0.00024
Ti4 0.00087 -0.00002 0.00034
Se1 0.00280 0.00000 0.00023
Se2 -0.00509 0.00000 0.00332
Se3 0.00164 0.00002 -0.00037
Se4 -0.00310 -0.00004 -0.00327
Se5 -0.16039 0.03099 0.01199
Se6 -0.11679 0.00188 -0.04481
Se7 -0.00034 -0.00082 0.00545
Se8 -0.00032 0.00049 -0.00059
Se9 0.00173 -0.00009 -0.00097
Se10 -0.00094 0.00000 -0.00067
Se11 0.00157 0.00001 -0.00149
Se12 -0.00049 0.00000 -0.00028
Se13 0.00105 0.00000 -0.00015
Se14 -0.00109 0.00000 -0.00051
Se15 0.00069 0.00000 -0.00111
Se16 -0.00113 0.00000 -0.00045
Se17 0.00020 0.00000 -0.00115
Se18 -0.00117 0.00001 0.00244

Si4 moved by 0.01456 -0.00361 -0.00003
O1 -0.00584 0.00031 -0.00021
O2 0.06764 -0.00405 -0.10272
Si1 0.00308 0.00000 0.00593
Si2 -0.00022 0.00001 0.00219
Si3 0.01986 -0.00044 -0.02219
Si4 -0.35933 0.03403 0.07791
Si5 -0.00216 -0.00001 0.00070
Si6 0.00034 0.00000 -0.00125
Ti1 -0.00244 -0.00118 0.01073
Ti2 -0.00123 0.00005 -0.00089
Ti3 0.00001 0.00000 -0.00097
Ti4 -0.00119 -0.00002 0.00117
Se1 0.00210 0.00000 -0.00192
Se2 -0.00549 0.00000 -0.00227
Se3 0.00348 -0.00002 -0.00106
Se4 -0.00124 0.00005 0.00432
Se5 0.15819 -0.02767 -0.01088
Se6 0.11990 -0.00151 0.04921
Se7 0.00281 0.00084 -0.00720
Se8 -0.00124 -0.00049 0.00114
Se9 0.00044 0.00008 -0.00114
Se10 -0.00021 0.00002 -0.00011
Se11 0.00186 -0.00002 -0.00078
Se12 0.00017 0.00000 0.00116
Se13 0.00047 0.00000 0.00141
Se14 -0.00125 0.00000 0.00022
Se15 0.00165 0.00000 -0.00102
Se16 -0.00068 0.00000 -0.00063
Se17 0.00294 0.00000 -0.00097
Se18 -0.00240 0.00001 0.00013

Si4 moved by -0.00088 0.00093 -0.01494
O1 0.00241 -0.00008 0.02373
O2 0.09113 0.00095 -0.30311
Si1 -0.00619 0.00000 -0.01019
Si2 -0.00141 0.00000 -0.02545
Si3 0.04481 0.00011 -0.05304
Si4 -0.06601 -0.00912 0.42929
Si5 -0.00169 0.00001 0.00145
Si6 -0.00003 0.00000 -0.00014
Ti1 -0.00440 0.00030 -0.00567
Ti2 0.00023 -0.00004 0.00211
Ti3 0.00192 0.00000 -0.00043
Ti4 0.00207 -0.00002 -0.00294
Se1 0.00400 0.00000 0.00382
Se2 -0.00318 0.00000 0.01150
Se3 0.00267 0.00000 0.00475
Se4 -0.01596 -0.00001 0.00790
Se5 0.01542 0.00751 -0.02624
Se6 -0.06538 0.00047 -0.05794
Se7 0.00175 -0.00021 -0.00239
Se8 -0.00067 0.00013 -0.00134
Se9 0.00101 -0.00002 -0.00076
Se10 -0.00046 0.00001 -0.00046
Se11 0.00162 0.00000 -0.00121
Se12 -0.00017 0.00000 0.00047
Se13 0.00070 0.00000 0.00083
Se14 -0.00117 0.00000 -0.00005
Se15 -0.00035 0.00000 -0.00082
Se16 -0.00124 0.00000 0.00053
Se17 -0.00236 0.00000 -0.00047
Se18 0.00093 0.00001 0.00626

Si4 moved by 0.00088 -0.00093 0.01494
O1 -0.00538 0.00008 -0.02128
O2 -0.07825 -0.00122 0.27277
Si1 0.00877 0.00000 0.01557
Si2 0.00441 0.00000 0.02374
Si3 -0.04479 -0.00013 0.05024
Si4 0.04980 0.00946 -0.40015
Si5 -0.00170 0.00000 0.00156
Si6 -0.00014 0.00000 -0.00002
Ti1 0.00352 -0.00030 0.00494
Ti2 -0.00018 0.00000 -0.00019
Ti3 -0.00078 0.00000 -0.00027
Ti4 -0.00240 -0.00002 0.00446
Se1 0.00089 0.00000 -0.00548
Se2 -0.00739 0.00000 -0.01041
Se3 0.00244 -0.00001 -0.00613
Se4 0.01151 0.00001 -0.00670
Se5 -0.01196 -0.00761 0.02527
Se6 0.06679 -0.00041 0.05949
Se7 0.00086 0.00022 0.00101
Se8 -0.00090 -0.00013 0.00202
Se9 0.00117 0.00002 -0.00131
Se10 -0.00071 0.00001 -0.00034
Se11 0.00180 -0.00001 -0.00107
Se12 -0.00017 0.00000 0.00037
Se13 0.00083 0.00000 0.00040
Se14 -0.00117 0.00000 -0.00026
Se15 0.00268 0.00000 -0.00130
Se16 -0.00056 0.00000 -0.00161
Se17 0.00549 0.00000 -0.00165
Se18 -0.00448 0.00001 -0.00368

Si5 moved by -0.01456 0.00361 0.00003
O1 -0.00107 0.00000 0.00206
O2 0.00045 0.00000 -0.00122
Si1 0.00084 0.00000 0.00277
Si2 0.00133 0.00000 -0.00159
Si3 -0.00016 0.00000 -0.00190
Si4 0.00072 0.00001 0.00142
Si5 0.31244 -0.03383 -0.02070
Si6 0.00536 0.00063 -0.03044
Ti1 0.00262 -0.00014 -0.00551
Ti2 0.00143 -0.00054 -0.02354
Ti3 -0.00198 0.00003 -0.00284
Ti4 -0.00282 -0.00001 -0.00174
Se1 0.00261 0.00000 -0.00062
Se2 -0.00517 0.00000 0.00095
Se3 0.00261 0.00000 -0.00056
Se4 -0.00229 0.00000 0.00063
Se5 0.00092 0.00001 -0.00003
Se6 -0.00210 -0.00001 0.00401
Se7 -0.00079 0.00003 0.00093
Se8 -0.00343 0.00025 0.00264
Se9 -0.00019 0.00030 0.00219
Se10 -0.02076 0.00251 0.02571
Se11 -0.13892 0.02922 0.05515
Se12 -0.15553 0.00081 -0.02406
Se13 -0.00249 -0.00005 0.00555
Se14 0.00177 0.00077 0.00942
Se15 0.00235 0.00000 -0.00022
Se16 -0.00008 -0.00002 -0.00030
Se17 0.00391 0.00000 0.00043
Se18 -0.00158 0.00001 0.00140

Si5 moved by 0.01456 -0.00361 -0.00003
O1 -0.00192 0.00000 0.00047
O2 0.00112 0.00000 -0.00295
Si1 0.00178 0.00000 0.00269
Si2 0.00160 0.00000 0.00001
Si3 -0.00028 0.00000 -0.00024
Si4 -0.00019 -0.00001 0.00146
Si5 -0.32217 0.03044 0.01726
Si6 -0.00542 -0.00066 0.03054
Ti1 -0.00359 0.00014 0.00470
Ti2 -0.00116 0.00053 0.02558
Ti3 0.00315 -0.00003 0.00219
Ti4 0.00251 -0.00002 0.00327
Se1 0.00228 0.00000 -0.00108
Se2 -0.00541 0.00000 0.00008
Se3 0.00253 0.00000 -0.00088
Se4 -0.00218 0.00000 0.00042
Se5 0.00102 -0.00001 -0.00010
Se6 0.00014 0.00000 -0.00362
Se7 0.00343 -0.00003 -0.00232
Se8 0.00184 -0.00025 -0.00209
Se9 0.00232 -0.00032 -0.00421
Se10 0.01921 -0.00247 -0.02595
Se11 0.13941 -0.02631 -0.05541
Se12 0.16461 -0.00035 0.02858
Se13 0.00404 0.00006 -0.00446
Se14 -0.00414 -0.00077 -0.00977
Se15 -0.00004 0.00001 -0.00193
Se16 -0.00174 0.00002 -0.00079
Se17 -0.00078 0.00000 -0.00258
Se18 -0.00199 0.00001 0.00116

Si5 moved by -0.00088 0.00093 -0.01494
O1 -0.00081 0.00000 0.00255
O2 0.00017 0.00000 -0.00068
Si1 0.00053 0.00000 0.00276
Si2 0.00126 0.00000 -0.00208
Si3 -0.00009 0.00000 -0.00241
Si4 0.00109 0.00000 0.00132
Si5 -0.00339 -0.00812 0.23803
Si6 -0.00791 0.00016 -0.01725
Ti1 0.00082 -0.00004 -0.00593
Ti2 -0.02938 -0.00015 0.00404
Ti3 -0.00127 0.00000 -0.00679
Ti4 -0.00440 -0.00002 -0.00331
Se1 0.00275 0.00000 -0.00042
Se2 -0.00509 0.00000 0.00123
Se3 0.00264 0.00000 -0.00045
Se4 -0.00234 0.00000 0.00067
Se5 0.00092 0.00000 0.00014
Se6 -0.00212 0.00000 0.00561
Se7 0.00168 0.00001 -0.00169
Se8 0.00247 0.00006 0.00108
Se9 0.00718 0.00008 -0.00403
Se10 0.03380 0.00061 -0.15385
Se11 0.04029 0.00701 -0.04618
Se12 -0.04280 0.00016 -0.02569
Se13 -0.00139 -0.00001 0.00877
Se14 -0.00073 0.00020 0.00089
Se15 0.00188 0.00000 -0.00014
Se16 0.00042 0.00000 0.00126
Se17 0.00526 0.00000 0.00107
Se18 -0.00145 0.00001 0.00146

Si5 moved by 0.00088 -0.00093 0.01494
O1 -0.00216 0.00000 0.00000
O2 0.00139 0.00000 -0.00346
Si1 0.00207 0.00000 0.00268
Si2 0.00168 0.00000 0.00047
Si3 -0.00036 0.00000 0.00021
Si4 -0.00058 0.00000 0.00153
Si5 -0.00359 0.00845 -0.22299
Si6 0.00799 -0.00017 0.01693
Ti1 -0.00178 0.00003 0.00515
Ti2 0.02928 0.00012 -0.00198
Ti3 0.00239 -0.00001 0.00616
Ti4 0.00407 -0.00002 0.00483
Se1 0.00214 0.00000 -0.00127
Se2 -0.00548 0.00000 -0.00018
Se3 0.00251 0.00000 -0.00098
Se4 -0.00214 0.00000 0.00038
Se5 0.00103 0.00000 -0.00026
Se6 0.00019 0.00000 -0.00521
Se7 0.00099 0.00000 0.00025
Se8 -0.00408 -0.00006 -0.00057
Se9 -0.00494 -0.00008 0.00201
Se10 -0.03308 -0.00067 0.14274
Se11 -0.03622 -0.00730 0.04255
Se12 0.04344 -0.00014 0.02622
Se13 0.00288 0.00002 -0.00764
Se14 -0.00162 -0.00020 -0.00109
Se15 0.00043 0.00001 -0.00199
Se16 -0.00224 0.00001 -0.00238
Se17 -0.00212 0.00000 -0.00321
Se18 -0.00212 0.00001 0.00111

Si6 moved by -0.01456 0.00361 0.00003
O1 -0.00183 0.00000 0.00058
O2 0.00109 0.00000 -0.00279
Si1 0.00170 -0.00001 0.00280
Si2 0.00153 0.00000 -0.00006
Si3 -0.00028 0.00000 -0.00041
Si4 -0.00014 0.00000 0.00153
Si5 0.00376 0.00064 -0.00657
Si6 0.30471 -0.03010 -0.00017
Ti1 -0.00105 0.00001 0.00284
Ti2 0.00431 0.00001 0.00279
Ti3 0.00071 0.00013 0.01825
Ti4 0.00405 -0.00021 0.00064
Se1 0.00214 0.00004 -0.00051
Se2 -0.00546 0.00000 0.00009
Se3 0.00257 0.00000 -0.00084
Se4 -0.00219 0.00000 0.00045
Se5 0.00100 0.00000 -0.00016
Se6 -0.00032 0.00000 -0.00244
Se7 0.00160 -0.00001 -0.00094
Se8 -0.00168 0.00001 -0.00095
Se9 -0.00018 -0.00003 -0.00135
Se10 -0.00501 -0.00035 -0.00516
Se11 0.00017 -0.00030 0.00141
Se12 -0.02330 0.00171 0.00674
Se13 -0.14603 0.00069 0.03718
Se14 -0.13901 0.02654 -0.04418
Se15 0.00398 0.00098 -0.00209
Se16 -0.00306 0.00006 -0.00423
Se17 -0.00181 0.00015 -0.00371
Se18 -0.00198 0.00000 0.00125

Si6 moved by 0.01456 -0.00361 -0.00003
O1 -0.00116 0.00000 0.00193
O2 0.00049 0.00000 -0.00139
Si1 0.00092 0.00001 0.00266
Si2 0.00141 0.00000 -0.00151
Si3 -0.00016 0.00000 -0.00174
Si4 0.00068 0.00000 0.00137
Si5 -0.00709 -0.00065 0.00950
Si6 -0.29987 0.03350 -0.00697
Ti1 0.00003 -0.00002 -0.00367
Ti2 -0.00428 -0.00004 -0.00090
Ti3 0.00035 -0.00012 -0.01865
Ti4 -0.00434 0.00017 0.00092
Se1 0.00274 -0.00003 -0.00120
Se2 -0.00512 0.00000 0.00094
Se3 0.00257 0.00000 -0.00060
Se4 -0.00228 0.00000 0.00060
Se5 0.00094 0.00000 0.00003
Se6 -0.00164 0.00000 0.00285
Se7 0.00108 0.00001 -0.00049
Se8 0.00012 0.00000 0.00157
Se9 0.00240 0.00002 -0.00070
Se10 0.00384 0.00036 0.00435
Se11 0.00318 0.00029 -0.00366
Se12 0.02309 -0.00172 -0.00506
Se13 0.13945 -0.00111 -0.03195
Se14 0.13982 -0.02953 0.04609
Se15 -0.00172 -0.00098 -0.00008
Se16 0.00124 -0.00005 0.00287
Se17 0.00493 -0.00015 0.00156
Se18 -0.00160 0.00002 0.00132

Si6 moved by -0.00088 0.00093 -0.01494
O1 -0.00064 0.00000 0.00288
O2 0.00004 0.00000 -0.00037
Si1 0.00046 0.00000 0.00260
Si2 0.00121 0.00000 -0.00238
Si3 -0.00008 0.00000 -0.00272
Si4 0.00140 0.00000 0.00129
Si5 -0.03276 0.00017 -0.01441
Si6 0.02282 -0.00800 0.22770
Ti1 0.00082 0.00000 -0.01002
Ti2 -0.00374 -0.00001 -0.00437
Ti3 0.00441 0.00003 -0.01033
Ti4 -0.00455 -0.00007 -0.00644
Se1 0.00272 0.00001 -0.00012
Se2 -0.00511 0.00000 0.00143
Se3 0.00266 0.00000 -0.00039
Se4 -0.00235 0.00000 0.00072
Se5 0.00088 0.00000 0.00022
Se6 -0.00290 0.00000 0.00705
Se7 0.00072 0.00000 -0.00022
Se8 0.00023 0.00000 0.00365
Se9 0.00223 -0.00001 0.00154
Se10 0.00441 -0.00008 0.00418
Se11 0.01106 -0.00008 0.00360
Se12 0.01095 0.00040 -0.12966
Se13 0.03689 0.00025 -0.02904
Se14 -0.05706 0.00705 -0.04497
Se15 0.00127 0.00026 -0.00128
Se16 0.00082 0.00001 -0.00196
Se17 0.00462 0.00004 0.00025
Se18 -0.00143 0.00001 0.00160

Si6 moved by 0.00088 -0.00093 0.01494
O1 -0.00232 0.00000 -0.00030
O2 0.00151 0.00000 -0.00375
Si1 0.00213 0.00000 0.00283
Si2 0.00171 0.00000 0.00075
Si3 -0.00035 0.00000 0.00050
Si4 -0.00090 0.00000 0.00153
Si5 0.02924 -0.00016 0.01706
Si6 -0.02167 0.00840 -0.21646
Ti1 -0.00183 -0.00001 0.00927
Ti2 0.00380 -0.00003 0.00630
Ti3 -0.00328 -0.00003 0.00967
Ti4 0.00418 0.00003 0.00799
Se1 0.00217 -0.00001 -0.00157
Se2 -0.00547 0.00000 -0.00037
Se3 0.00249 0.00000 -0.00104
Se4 -0.00212 0.00000 0.00034
Se5 0.00107 0.00000 -0.00034
Se6 0.00098 0.00000 -0.00664
Se7 0.00196 0.00001 -0.00123
Se8 -0.00180 0.00000 -0.00308
Se9 -0.00006 0.00000 -0.00358
Se10 -0.00564 0.00010 -0.00503
Se11 -0.00760 0.00007 -0.00574
Se12 -0.01166 -0.00048 0.12111
Se13 -0.03587 -0.00022 0.02983
Se14 0.05446 -0.00740 0.04325
Se15 0.00101 -0.00025 -0.00084
Se16 -0.00259 -0.00002 0.00094
Se17 -0.00147 -0.00004 -0.00238
Se18 -0.00213 0.00001 0.00097

Ti1 moved by -0.01456 0.00361 0.00003
O1 -0.00095 0.00001 0.00169
O2 0.00064 -0.00029 -0.00432
Si1 0.00113 0.00000 0.00225
Si2 0.00135 0.00000 -0.00130
Si3 -0.00186 0.00000 -0.00173
Si4 0.00250 0.00116 -0.00254
Si5 0.00140 -0.00014 0.00256
Si6 -0.00060 0.00001 0.00120
Ti1 0.19656 -0.01890 0.00655
Ti2 0.00632 -0.00073 -0.03292
Ti3 0.00086 0.00000 0.00039
Ti4 0.00050 -0.00002 0.00121
Se1 0.00246 0.00000 -0.00075
Se2 -0.00524 0.00000 0.00084
Se3 0.00266 -0.00001 -0.00065
Se4 -0.00204 0.00005 0.00101
Se5 -0.00163 0.00039 -0.00355
Se6 -0.01932 0.00164 0.02872
Se7 -0.12046 0.01329 -0.00908
Se8 -0.04627 -0.00028 0.01669
Se9 -0.01319 0.00338 -0.00548
Se10 -0.00438 0.00031 0.00295
Se11 0.00140 0.00008 -0.00116
Se12 -0.00108 0.00001 0.00004
Se13 0.00113 0.00000 -0.00032
Se14 -0.00100 0.00001 -0.00053
Se15 0.00098 0.00000 -0.00117
Se16 -0.00108 0.00000 -0.00071
Se17 0.00093 0.00000 -0.00132
Se18 -0.00173 0.00001 0.00144

Ti1 moved by 0.01456 -0.00361 -0.00003
O1 -0.00202 -0.00001 0.00085
O2 0.00086 0.00029 0.00011
Si1 0.00147 0.00000 0.00321
Si2 0.00158 0.00000 -0.00029
Si3 0.00142 0.00000 -0.00041
Si4 -0.00167 -0.00117 0.00540
Si5 -0.00483 0.00014 0.00037
Si6 0.00048 -0.00002 -0.00147
Ti1 -0.19368 0.01632 -0.00732
Ti2 -0.00638 0.00063 0.03540
Ti3 0.00024 0.00000 -0.00114
Ti4 -0.00084 -0.00002 0.00028
Se1 0.00243 0.00000 -0.00094
Se2 -0.00534 0.00000 0.00021
Se3 0.00248 0.00001 -0.00079
Se4 -0.00243 -0.00004 0.00002
Se5 0.00353 -0.00040 0.00349
Se6 0.01679 -0.00155 -0.02822
Se7 0.11840 -0.01021 0.00750
Se8 0.04627 -0.00025 -0.01623
Se9 0.01516 -0.00336 0.00302
Se10 0.00325 -0.00029 -0.00372
Se11 0.00201 -0.00009 -0.00113
Se12 0.00077 -0.00001 0.00088
Se13 0.00037 0.00000 0.00162
Se14 -0.00135 0.00000 0.00026
Se15 0.00136 0.00000 -0.00095
Se16 -0.00072 0.00000 -0.00036
Se17 0.00223 0.00000 -0.00079
Se18 -0.00184 0.00001 0.00112

Ti1 moved by -0.00088 0.00093 -0.01494
O1 -0.00223 0.00000 -0.00036
O2 0.00377 -0.00007 -0.00293
Si1 0.00171 0.00000 0.00475
Si2 0.00143 0.00000 0.00108
Si3 -0.00101 0.00000 0.00016
Si4 -0.01101 0.00031 -0.00357
Si5 -0.00684 -0.00003 -0.00374
Si6 0.00324 0.00000 -0.00994
Ti1 0.01771 -0.00453 0.13029
Ti2 -0.02862 -0.00021 -0.00816
Ti3 -0.00150 0.00000 -0.00562
Ti4 -0.00450 -0.00002 -0.00276
Se1 0.00249 0.00000 -0.00111
Se2 -0.00539 0.00000 -0.00051
Se3 0.00271 0.00000 -0.00112
Se4 -0.00179 0.00001 0.00081
Se5 0.00419 0.00011 -0.00456
Se6 0.01161 0.00039 -0.06953
Se7 -0.00989 0.00307 -0.01028
Se8 0.00073 -0.00001 -0.01265
Se9 0.00970 0.00086 -0.02493
Se10 0.00350 0.00009 0.00421
Se11 0.00429 0.00002 0.00191
Se12 0.00294 0.00000 0.00574
Se13 -0.00181 0.00000 0.00763
Se14 -0.00182 0.00000 0.00306
Se15 0.00233 0.00000 -0.00021
Se16 0.00030 0.00000 0.00077
Se17 0.00562 0.00000 0.00082
Se18 -0.00188 0.00001 0.00071

Ti1 moved by 0.00088 -0.00093 0.01494
O1 -0.00075 0.00000 0.00288
O2 -0.00221 0.00008 -0.00132
Si1 0.00090 0.00000 0.00074
Si2 0.00150 0.00000 -0.00265
Si3 0.00054 0.00000 -0.00230
Si4 0.01130 -0.00029 0.00619
Si5 0.00329 0.00004 0.00659
Si6 -0.00334 -0.00001 0.00958
Ti1 -0.02059 0.00451 -0.12877
Ti2 0.02918 0.00014 0.01060
Ti3 0.00261 0.00000 0.00484
Ti4 0.00406 -0.00002 0.00420
Se1 0.00241 0.00000 -0.00059
Se2 -0.00519 0.00000 0.00153
Se3 0.00243 0.00000 -0.00033
Se4 -0.00266 -0.00001 0.00024
Se5 -0.00214 -0.00010 0.00428
Se6 -0.01227 -0.00043 0.06497
Se7 0.01358 -0.00298 0.00887
Se8 -0.00298 0.00000 0.01307
Se9 -0.00757 -0.00088 0.02562
Se10 -0.00467 -0.00007 -0.00500
Se11 -0.00085 -0.00003 -0.00412
Se12 -0.00319 0.00000 -0.00477
Se13 0.00329 0.00000 -0.00627
Se14 -0.00053 0.00000 -0.00329
Se15 0.00000 0.00000 -0.00190
Se16 -0.00208 0.00000 -0.00183
Se17 -0.00238 0.00000 -0.00293
Se18 -0.00169 0.00001 0.00184

Ti2 moved by -0.01456 0.00361 0.00003
O1 -0.00125 0.00000 0.00162
O2 0.00054 0.00005 -0.00213
Si1 0.00105 0.00000 0.00282
Si2 0.00142 0.00000 -0.00116
Si3 -0.00038 0.00000 -0.00137
Si4 0.00151 -0.00007 0.00157
Si5 -0.00045 -0.00052 -0.02707
Si6 0.00418 0.00003 -0.00397
Ti1 0.00596 -0.00064 -0.02901
Ti2 0.19486 -0.01962 -0.00268
Ti3 -0.00020 0.00001 -0.00226
Ti4 -0.00175 -0.00002 -0.00098
Se1 0.00255 0.00000 -0.00069
Se2 -0.00523 0.00000 0.00073
Se3 0.00258 0.00000 -0.00065
Se4 -0.00225 -0.00003 0.00050
Se5 0.00066 0.00010 0.00107
Se6 -0.00261 -0.00047 0.00362
Se7 -0.00200 -0.00025 0.00041
Se8 -0.02164 0.00509 0.02348
Se9 -0.10101 0.01260 0.01977
Se10 -0.07040 0.00305 0.00122
Se11 -0.00502 0.00058 0.00291
Se12 -0.00125 0.00004 0.00751
Se13 -0.00055 0.00000 0.00245
Se14 -0.00179 0.00003 0.00195
Se15 0.00169 0.00000 -0.00071
Se16 -0.00047 0.00000 0.00001
Se17 0.00295 -0.00001 -0.00029
Se18 -0.00167 0.00001 0.00133

Ti2 moved by 0.01456 -0.00361 -0.00003
O1 -0.00174 0.00000 0.00088
O2 0.00102 -0.00005 -0.00208
Si1 0.00158 0.00000 0.00265
Si2 0.00151 0.00000 -0.00040
Si3 -0.00007 0.00000 -0.00076
Si4 -0.00091 0.00007 0.00132
Si5 -0.00303 0.00054 0.03023
Si6 -0.00439 -0.00002 0.00386
Ti1 -0.00677 0.00072 0.02800
Ti2 -0.19282 0.01766 0.00314
Ti3 0.00134 -0.00002 0.00158
Ti4 0.00146 -0.00002 0.00253
Se1 0.00234 0.00000 -0.00102
Se2 -0.00535 0.00000 0.00029
Se3 0.00257 0.00000 -0.00080
Se4 -0.00222 0.00002 0.00054
Se5 0.00127 -0.00010 -0.00118
Se6 0.00062 0.00045 -0.00332
Se7 0.00461 0.00022 -0.00179
Se8 0.01955 -0.00492 -0.02207
Se9 0.09953 -0.00997 -0.02125
Se10 0.07144 -0.00403 -0.00166
Se11 0.00840 -0.00051 -0.00531
Se12 0.00096 -0.00005 -0.00675
Se13 0.00210 0.00000 -0.00124
Se14 -0.00054 -0.00002 -0.00227
Se15 0.00063 0.00001 -0.00143
Se16 -0.00134 0.00000 -0.00111
Se17 0.00017 0.00000 -0.00185
Se18 -0.00191 0.00001 0.00123

Ti2 moved by -0.00088 0.00093 -0.01494
O1 -0.00117 0.00000 0.00208
O2 -0.00015 0.00001 -0.00039
Si1 0.00078 0.00000 0.00297
Si2 0.00134 0.00000 -0.00155
Si3 0.00042 0.00000 -0.00180
Si4 0.00223 -0.00002 0.00247
Si5 -0.02679 -0.00013 0.00419
Si6 0.00203 0.00000 -0.00573
Ti1 -0.03545 -0.00016 -0.00958
Ti2 0.00808 -0.00483 0.20887
Ti3 -0.00070 0.00000 -0.00515
Ti4 -0.00361 -0.00002 -0.00276
Se1 0.00267 0.00000 -0.00053
Se2 -0.00517 0.00000 0.00093
Se3 0.00260 0.00000 -0.00056
Se4 -0.00242 -0.00001 0.00047
Se5 0.00083 0.00003 -0.00028
Se6 -0.00070 -0.00012 0.00300
Se7 0.00819 -0.00006 -0.00234
Se8 0.02881 0.00125 -0.15479
Se9 0.01696 0.00295 -0.03257
Se10 -0.01695 0.00092 -0.02003
Se11 0.01174 0.00013 0.00268
Se12 0.00459 0.00001 0.00008
Se13 -0.00089 0.00000 0.00669
Se14 -0.00224 0.00001 0.00120
Se15 0.00186 0.00000 -0.00035
Se16 0.00011 0.00000 0.00086
Se17 0.00458 0.00000 0.00056
Se18 -0.00155 0.00001 0.00135

Ti2 moved by 0.00088 -0.00093 0.01494
O1 -0.00179 0.00000 0.00050
O2 0.00171 -0.00001 -0.00374
Si1 0.00182 0.00000 0.00246
Si2 0.00159 0.00000 -0.00008
Si3 -0.00085 0.00000 -0.00040
Si4 -0.00172 0.00002 0.00038
Si5 0.02348 0.00014 -0.00132
Si6 -0.00225 -0.00001 0.00564
Ti1 0.03394 0.00019 0.00850
Ti2 -0.01012 0.00475 -0.19447
Ti3 0.00187 -0.00001 0.00451
Ti4 0.00332 -0.00002 0.00430
Se1 0.00223 0.00000 -0.00116
Se2 -0.00541 0.00000 0.00013
Se3 0.00255 0.00000 -0.00087
Se4 -0.00205 0.00001 0.00058
Se5 0.00111 -0.00003 0.00015
Se6 -0.00123 0.00012 -0.00252
Se7 -0.00551 0.00006 0.00087
Se8 -0.02864 -0.00133 0.14455
Se9 -0.01386 -0.00286 0.02951
Se10 0.01570 -0.00089 0.01847
Se11 -0.00834 -0.00015 -0.00442
Se12 -0.00491 -0.00001 0.00071
Se13 0.00244 0.00000 -0.00551
Se14 -0.00007 -0.00001 -0.00153
Se15 0.00045 0.00001 -0.00178
Se16 -0.00193 0.00000 -0.00196
Se17 -0.00147 0.00000 -0.00272
Se18 -0.00202 0.00001 0.00122

Ti3 moved by -0.01456 0.00361 0.00003
O1 -0.00195 0.00000 0.00032
O2 0.00114 0.00000 -0.00308
Si1 0.00384 -0.00015 0.00352
Si2 0.00160 0.00001 0.00036
Si3 -0.00028 0.00000 0.00000
Si4 0.00080 0.00000 0.00268
Si5 -0.00427 0.00004 -0.00009
Si6 0.00004 0.00013 0.00371
Ti1 -0.00021 0.00000 -0.00238
Ti2 -0.00074 -0.00001 -0.00022
Ti3 0.18914 -0.01782 0.01139
Ti4 0.00631 -0.00069 -0.03528
Se1 0.00259 0.00015 0.00049
Se2 -0.00590 0.00002 0.00015
Se3 0.00261 0.00000 -0.00082
Se4 -0.00219 0.00000 0.00042
Se5 0.00081 0.00000 -0.00024
Se6 -0.00171 0.00000 0.00129
Se7 0.00123 0.00000 -0.00058
Se8 -0.00066 0.00000 0.00097
Se9 0.00133 -0.00001 -0.00055
Se10 0.00016 0.00000 0.00047
Se11 0.00242 0.00001 -0.00090
Se12 0.00001 -0.00001 0.00397
Se13 -0.01115 0.00357 0.00618
Se14 -0.00271 -0.00058 -0.00431
Se15 -0.11309 0.01248 -0.00835
Se16 -0.05166 -0.00037 0.01864
Se17 -0.01225 0.00303 -0.00197
Se18 -0.00524 0.00020 0.00422

Ti3 moved by 0.01456 -0.00361 -0.00003
O1 -0.00099 0.00000 0.00230
O2 0.00041 0.00000 -0.00101
Si1 -0.00125 0.00014 0.00188
Si2 0.00132 -0.00001 -0.00203
Si3 -0.00015 0.00000 -0.00224
Si4 -0.00030 0.00000 0.00012
Si5 0.00086 -0.00002 0.00314
Si6 -0.00028 -0.00013 -0.00380
Ti1 -0.00082 0.00000 0.00164
Ti2 0.00079 -0.00003 0.00218
Ti3 -0.18445 0.01549 -0.01223
Ti4 -0.00672 0.00059 0.03728
Se1 0.00227 -0.00013 -0.00225
Se2 -0.00467 -0.00002 0.00094
Se3 0.00253 0.00000 -0.00061
Se4 -0.00229 0.00000 0.00063
Se5 0.00114 0.00000 0.00013
Se6 -0.00020 0.00000 -0.00093
Se7 0.00146 0.00000 -0.00086
Se8 -0.00090 0.00000 -0.00038
Se9 0.00087 0.00000 -0.00152
Se10 -0.00133 0.00002 -0.00128
Se11 0.00100 -0.00002 -0.00140
Se12 -0.00033 0.00000 -0.00315
Se13 0.01238 -0.00350 -0.00462
Se14 0.00048 0.00056 0.00395
Se15 0.11073 -0.00954 0.00615
Se16 0.05154 -0.00027 -0.01978
Se17 0.01521 -0.00299 -0.00060
Se18 0.00169 -0.00018 -0.00165

Ti3 moved by -0.00088 0.00093 -0.01494
O1 -0.00105 0.00000 0.00198
O2 0.00038 0.00000 -0.00115
Si1 0.00028 -0.00004 0.00509
Si2 0.00100 0.00000 -0.00173
Si3 -0.00013 0.00000 -0.00193
Si4 0.00092 0.00000 0.00140
Si5 -0.00447 0.00001 -0.00499
Si6 0.01910 0.00003 -0.01123
Ti1 0.00029 0.00000 -0.00586
Ti2 -0.00203 -0.00002 -0.00387
Ti3 0.02365 -0.00431 0.13009
Ti4 -0.02991 -0.00020 -0.00473
Se1 0.00436 0.00004 -0.00088
Se2 -0.00480 0.00001 0.00027
Se3 0.00263 0.00000 -0.00043
Se4 -0.00231 0.00000 0.00062
Se5 0.00091 0.00000 0.00009
Se6 -0.00206 0.00000 0.00409
Se7 0.00094 0.00000 -0.00041
Se8 -0.00049 0.00000 0.00248
Se9 0.00185 0.00000 0.00055
Se10 0.00082 0.00001 0.00215
Se11 0.00241 0.00000 0.00168
Se12 -0.00119 0.00000 0.00579
Se13 -0.00332 0.00091 -0.07030
Se14 -0.00912 -0.00015 0.00080
Se15 -0.00945 0.00289 -0.01130
Se16 -0.00164 -0.00002 -0.01722
Se17 0.01262 0.00077 -0.02313
Se18 -0.00019 0.00006 0.00213

Ti3 moved by 0.00088 -0.00093 0.01494
O1 -0.00192 0.00000 0.00058
O2 0.00118 0.00000 -0.00299
Si1 0.00229 0.00004 0.00037
Si2 0.00193 0.00000 0.00012
Si3 -0.00031 0.00000 -0.00026
Si4 -0.00039 0.00000 0.00147
Si5 0.00103 0.00000 0.00785
Si6 -0.01876 -0.00004 0.01055
Ti1 -0.00130 0.00000 0.00495
Ti2 0.00201 -0.00002 0.00570
Ti3 -0.02368 0.00425 -0.12752
Ti4 0.03013 0.00013 0.00701
Se1 0.00052 -0.00004 -0.00084
Se2 -0.00577 -0.00001 0.00079
Se3 0.00252 0.00000 -0.00100
Se4 -0.00216 0.00000 0.00043
Se5 0.00103 0.00000 -0.00021
Se6 0.00010 0.00000 -0.00361
Se7 0.00174 0.00000 -0.00102
Se8 -0.00107 0.00000 -0.00183
Se9 0.00038 0.00000 -0.00257
Se10 -0.00195 0.00001 -0.00288
Se11 0.00101 -0.00001 -0.00388
Se12 0.00089 0.00000 -0.00490
Se13 0.00529 -0.00091 0.06605
Se14 0.00657 0.00014 -0.00099
Se15 0.01267 -0.00277 0.00897
Se16 -0.00095 0.00001 0.01577
Se17 -0.00964 -0.00078 0.02354
Se18 -0.00341 -0.00004 0.00036

Ti4 moved by -0.01456 0.00361 0.00003
O1 -0.00215 -0.00001 0.00103
O2 0.00123 0.00000 -0.00368
Si1 0.01010 -0.00032 -0.02208
Si2 0.00422 0.00003 0.00006
Si3 -0.00031 0.00000 0.00032
Si4 0.00136 0.00000 0.00372
Si5 -0.00444 0.00001 -0.00256
Si6 0.00411 -0.00020 -0.00470
Ti1 0.00017 0.00000 -0.00472
Ti2 -0.00164 -0.00002 -0.00240
Ti3 0.00714 -0.00062 -0.03018
Ti4 0.18724 -0.01829 0.00013
Se1 -0.00647 0.00075 0.00278
Se2 -0.00946 0.00005 0.00353
Se3 0.00181 -0.00003 -0.00171
Se4 -0.00215 0.00000 0.00043
Se5 0.00066 0.00000 -0.00040
Se6 -0.00246 0.00000 0.00272
Se7 0.00108 0.00000 -0.00041
Se8 -0.00059 0.00000 0.00187
Se9 0.00172 0.00000 0.00007
Se10 0.00062 0.00000 0.00157
Se11 0.00244 -0.00001 0.00052
Se12 0.00089 0.00005 0.00391
Se13 -0.00291 -0.00034 0.00576
Se14 -0.00213 0.00001 0.00090
Se15 -0.00131 -0.00016 0.00158
Se16 -0.01927 0.00419 0.02444
Se17 -0.10186 0.01234 0.01729
Se18 -0.06762 0.00256 0.00018

Ti4 moved by 0.01456 -0.00361 -0.00003
O1 -0.00099 0.00001 0.00118
O2 0.00046 0.00000 -0.00080
Si1 -0.00749 0.00033 0.02781
Si2 -0.00126 -0.00002 -0.00132
Si3 -0.00014 0.00000 -0.00215
Si4 -0.00072 0.00000 -0.00051
Si5 0.00089 0.00000 0.00536
Si6 -0.00425 0.00018 0.00427
Ti1 -0.00115 0.00000 0.00366
Ti2 0.00157 -0.00002 0.00415
Ti3 -0.00591 0.00066 0.02904
Ti4 -0.18608 0.01655 0.00012
Se1 0.01126 -0.00066 -0.00477
Se2 -0.00111 -0.00005 -0.00270
Se3 0.00333 0.00003 0.00022
Se4 -0.00231 0.00000 0.00058
Se5 0.00124 0.00000 0.00021
Se6 0.00037 0.00000 -0.00223
Se7 0.00160 0.00000 -0.00100
Se8 -0.00097 0.00000 -0.00118
Se9 0.00053 0.00000 -0.00207
Se10 -0.00171 0.00001 -0.00226
Se11 0.00102 0.00001 -0.00271
Se12 -0.00113 -0.00005 -0.00289
Se13 0.00438 0.00036 -0.00443
Se14 -0.00023 -0.00001 -0.00106
Se15 0.00364 0.00014 -0.00362
Se16 0.01698 -0.00401 -0.02469
Se17 0.10176 -0.00993 -0.01895
Se18 0.06640 -0.00356 0.00277

Ti4 moved by -0.00088 0.00093 -0.01494
O1 0.00030 0.00000 0.00362
O2 -0.00074 0.00000 0.00226
Si1 -0.02220 -0.00009 0.00773
Si2 -0.00158 0.00001 -0.00233
Si3 0.00007 0.00000 -0.00540
Si4 -0.00013 0.00000 -0.00217
Si5 -0.00441 0.00001 -0.00261
Si6 0.00001 -0.00005 -0.00751
Ti1 -0.00001 0.00000 -0.00410
Ti2 -0.00187 -0.00002 -0.00261
Ti3 -0.03646 -0.00015 -0.00597
Ti4 0.01029 -0.00451 0.21867
Se1 0.01037 0.00018 -0.00741
Se2 -0.00227 0.00001 -0.00217
Se3 0.00421 -0.00001 0.00009
Se4 -0.00249 0.00000 0.00094
Se5 0.00133 0.00000 0.00071
Se6 -0.00077 0.00000 0.00375
Se7 0.00098 0.00000 -0.00060
Se8 -0.00039 0.00000 0.00196
Se9 0.00172 0.00000 0.00013
Se10 0.00078 0.00001 0.00186
Se11 0.00245 -0.00001 0.00062
Se12 0.00217 0.00001 0.00347
Se13 0.00450 -0.00009 0.00671
Se14 -0.00051 0.00000 0.00149
Se15 0.00806 -0.00004 -0.00337
Se16 0.02849 0.00102 -0.15286
Se17 0.01543 0.00291 -0.03286
Se18 -0.01734 0.00079 -0.02200

Ti4 moved by 0.00088 -0.00093 0.01494
O1 -0.00322 0.00000 -0.00100
O2 0.00227 0.00000 -0.00633
Si1 0.02482 0.00008 -0.00251
Si2 0.00446 -0.00001 0.00068
Si3 -0.00050 0.00000 0.00313
Si4 0.00061 0.00000 0.00493
Si5 0.00106 0.00000 0.00570
Si6 -0.00019 0.00004 0.00745
Ti1 -0.00103 0.00000 0.00342
Ti2 0.00194 -0.00002 0.00462
Ti3 0.03725 0.00018 0.00496
Ti4 -0.01304 0.00446 -0.20595
Se1 -0.00552 -0.00018 0.00693
Se2 -0.00826 -0.00001 0.00325
Se3 0.00095 0.00001 -0.00150
Se4 -0.00198 0.00000 0.00011
Se5 0.00063 0.00000 -0.00082
Se6 -0.00112 0.00000 -0.00341
Se7 0.00172 0.00000 -0.00084
Se8 -0.00118 0.00000 -0.00139
Se9 0.00047 0.00000 -0.00221
Se10 -0.00197 0.00001 -0.00271
Se11 0.00095 0.00000 -0.00292
Se12 -0.00253 -0.00001 -0.00268
Se13 -0.00294 0.00009 -0.00558
Se14 -0.00180 0.00000 -0.00185
Se15 -0.00582 0.00004 0.00124
Se16 -0.02848 -0.00109 0.14148
Se17 -0.01129 -0.00282 0.02991
Se18 0.01376 -0.00078 0.02390

Se1 moved by -0.01456 0.00361 0.00003
O1 -0.00204 -0.00005 -0.00190
O2 0.00150 0.00000 -0.00379
Si1 -0.14341 0.02482 0.03391
Si2 -0.00247 -0.00017 0.00733
Si3 -0.00008 0.00000 0.00096
Si4 0.00061 0.00000 0.00291
Si5 -0.00155 0.00000 0.00177
Si6 -0.00038 0.00003 0.00017
Ti1 -0.00050 0.00000 -0.00038
Ti2 0.00011 -0.00002 0.00115
Ti3 0.00072 0.00014 0.00151
Ti4 -0.00909 0.00070 0.00906
Se1 0.17249 -0.02957 -0.03927
Se2 -0.01695 0.00083 -0.00397
Se3 0.00381 -0.00031 -0.00438
Se4 -0.00218 -0.00001 0.00031
Se5 0.00080 0.00000 -0.00035
Se6 -0.00137 0.00000 -0.00020
Se7 0.00139 0.00000 -0.00068
Se8 -0.00084 0.00000 0.00022
Se9 0.00110 0.00000 -0.00111
Se10 -0.00066 0.00001 -0.00052
Se11 0.00167 0.00000 -0.00125
Se12 -0.00021 -0.00001 0.00021
Se13 0.00092 0.00004 -0.00001
Se14 -0.00111 0.00000 -0.00026
Se15 0.00032 0.00014 -0.00103
Se16 0.00006 0.00002 -0.00192
Se17 0.00056 0.00105 -0.00909
Se18 -0.00322 0.00236 0.01056

Se1 moved by 0.01456 -0.00361 -0.00003
O1 -0.00094 0.00006 0.00445
O2 0.00006 0.00000 -0.00035
Si1 0.14938 -0.02769 -0.02981
Si2 0.00542 0.00018 -0.00887
Si3 -0.00035 0.00000 -0.00316
Si4 -0.00009 0.00000 -0.00005
Si5 -0.00188 0.00001 0.00120
Si6 0.00023 -0.00004 -0.00039
Ti1 -0.00053 0.00000 -0.00046
Ti2 -0.00009 -0.00002 0.00074
Ti3 0.00040 -0.00014 -0.00221
Ti4 0.00863 -0.00071 -0.00749
Se1 -0.17098 0.03251 0.03892
Se2 0.00659 -0.00085 0.00509
Se3 0.00133 0.00032 0.00293
Se4 -0.00228 0.00001 0.00074
Se5 0.00114 0.00000 0.00022
Se6 -0.00058 0.00000 0.00061
Se7 0.00130 0.00000 -0.00075
Se8 -0.00072 0.00000 0.00041
Se9 0.00113 0.00000 -0.00095
Se10 -0.00049 0.00001 -0.00026
Se11 0.00175 0.00000 -0.00100
Se12 -0.00011 0.00001 0.00067
Se13 0.00061 -0.00003 0.00126
Se14 -0.00123 0.00000 -0.00001
Se15 0.00199 -0.00013 -0.00108
Se16 -0.00189 -0.00001 0.00086
Se17 0.00261 -0.00102 0.00681
Se18 -0.00042 -0.00245 -0.00807

Se1 moved by -0.00088 0.00093 -0.01494
O1 -0.00418 -0.00001 -0.00181
O2 0.00219 0.00000 -0.00691
Si1 0.03288 0.00686 -0.03108
Si2 0.00365 -0.00005 0.00337
Si3 0.00002 0.00000 0.00338
Si4 0.00140 0.00000 0.00612
Si5 -0.00147 0.00001 0.00191
Si6 0.00027 0.00001 0.00061
Ti1 -0.00041 0.00000 -0.00068
Ti2 0.00018 -0.00002 0.00126
Ti3 0.00202 0.00003 -0.00037
Ti4 0.00324 0.00016 -0.00662
Se1 -0.02683 -0.00811 0.06085
Se2 -0.01544 0.00021 0.00205
Se3 -0.00160 -0.00008 -0.00823
Se4 -0.00213 0.00000 0.00024
Se5 0.00045 0.00000 -0.00095
Se6 -0.00225 0.00000 -0.00074
Se7 0.00144 0.00000 -0.00057
Se8 -0.00094 0.00000 0.00017
Se9 0.00111 0.00000 -0.00116
Se10 -0.00073 0.00001 -0.00062
Se11 0.00163 0.00000 -0.00133
Se12 -0.00042 0.00000 0.00019
Se13 0.00023 0.00001 0.00005
Se14 -0.00104 0.00000 -0.00091
Se15 0.00194 0.00004 -0.00113
Se16 0.00086 0.00001 -0.00512
Se17 -0.00449 0.00027 -0.00254
Se18 0.00840 0.00064 -0.00945

Se1 moved by 0.00088 -0.00093 0.01494
O1 0.00121 0.00002 0.00434
O2 -0.00061 0.00000 0.00274
Si1 -0.03136 -0.00668 0.03762
Si2 -0.00073 0.00004 -0.00495
Si3 -0.00048 0.00000 -0.00553
Si4 -0.00087 0.00000 -0.00323
Si5 -0.00196 0.00001 0.00105
Si6 -0.00040 -0.00001 -0.00082
Ti1 -0.00061 0.00000 -0.00015
Ti2 -0.00017 -0.00002 0.00063
Ti3 -0.00080 -0.00004 -0.00039
Ti4 -0.00341 -0.00020 0.00717
Se1 0.03238 0.00789 -0.06258
Se2 0.00493 -0.00022 -0.00105
Se3 0.00687 0.00009 0.00706
Se4 -0.00233 0.00000 0.00080
Se5 0.00149 0.00000 0.00082
Se6 0.00030 0.00000 0.00115
Se7 0.00125 0.00000 -0.00086
Se8 -0.00062 0.00000 0.00046
Se9 0.00111 0.00000 -0.00089
Se10 -0.00042 0.00001 -0.00016
Se11 0.00180 0.00000 -0.00093
Se12 0.00010 0.00000 0.00070
Se13 0.00126 -0.00001 0.00121
Se14 -0.00131 0.00000 0.00062
Se15 0.00038 -0.00003 -0.00097
Se16 -0.00264 0.00000 0.00386
Se17 0.00750 -0.00026 0.00054
Se18 -0.01187 -0.00060 0.01175

Se2 moved by -0.01456 0.00361 0.00003
O1 -0.00779 -0.00041 -0.02518
O2 0.00265 0.00005 -0.00597
Si1 -0.14153 0.00170 -0.05315
Si2 -0.04290 0.00183 0.05886
Si3 0.00092 -0.00014 0.00573
Si4 0.00048 0.00000 0.00352
Si5 -0.00159 0.00001 0.00167
Si6 -0.00025 0.00000 0.00008
Ti1 -0.00046 0.00000 -0.00052
Ti2 0.00007 -0.00002 0.00106
Ti3 -0.00006 0.00002 0.00016
Ti4 -0.00435 0.00003 0.00397
Se1 -0.00949 0.00087 -0.01021
Se2 0.19243 -0.00520 0.01723
Se3 0.00507 0.00141 0.00709
Se4 -0.00299 0.00015 -0.00067
Se5 0.00085 0.00000 -0.00033
Se6 -0.00156 0.00000 -0.00027
Se7 0.00140 0.00000 -0.00066
Se8 -0.00085 0.00000 0.00026
Se9 0.00112 0.00000 -0.00109
Se10 -0.00064 0.00001 -0.00047
Se11 0.00168 0.00000 -0.00121
Se12 -0.00020 0.00000 0.00028
Se13 0.00094 0.00000 0.00040
Se14 -0.00114 0.00000 -0.00023
Se15 0.00139 0.00003 -0.00127
Se16 -0.00023 0.00000 -0.00054
Se17 0.00311 0.00008 -0.00288
Se18 0.00394 -0.00042 0.00432

Se2 moved by 0.01456 -0.00361 -0.00003
O1 0.00468 0.00045 0.02766
O2 -0.00103 -0.00004 0.00170
Si1 0.13783 -0.00218 0.05417
Si2 0.04636 -0.00204 -0.05985
Si3 -0.00138 0.00014 -0.00778
Si4 0.00008 0.00000 -0.00052
Si5 -0.00183 0.00001 0.00130
Si6 0.00010 -0.00001 -0.00029
Ti1 -0.00056 0.00000 -0.00033
Ti2 -0.00005 -0.00002 0.00083
Ti3 0.00117 -0.00002 -0.00086
Ti4 0.00399 -0.00007 -0.00237
Se1 0.01406 -0.00081 0.00826
Se2 -0.19685 0.00571 -0.01212
Se3 0.00012 -0.00136 -0.00850
Se4 -0.00145 -0.00014 0.00171
Se5 0.00108 0.00000 0.00018
Se6 -0.00043 0.00000 0.00065
Se7 0.00129 0.00000 -0.00077
Se8 -0.00071 0.00000 0.00037
Se9 0.00110 0.00000 -0.00097
Se10 -0.00052 0.00001 -0.00031
Se11 0.00175 0.00000 -0.00105
Se12 -0.00012 0.00000 0.00060
Se13 0.00059 0.00000 0.00086
Se14 -0.00121 0.00000 -0.00005
Se15 0.00095 -0.00002 -0.00086
Se16 -0.00156 0.00000 -0.00056
Se17 0.00005 -0.00008 0.00074
Se18 -0.00752 0.00046 -0.00184

Se2 moved by -0.00088 0.00093 -0.01494
O1 -0.01267 -0.00011 -0.02258
O2 0.00538 0.00001 -0.01309
Si1 -0.06001 0.00048 -0.04689
Si2 0.04823 0.00055 -0.10585
Si3 -0.00165 -0.00004 0.00844
Si4 0.00317 0.00000 0.01233
Si5 -0.00126 0.00001 0.00218
Si6 -0.00052 0.00000 0.00083
Ti1 -0.00019 0.00000 -0.00145
Ti2 0.00024 -0.00002 0.00134
Ti3 0.00012 0.00000 -0.00057
Ti4 0.00282 0.00000 -0.00193
Se1 -0.00290 0.00022 0.00047
Se2 0.02483 -0.00143 0.19759
Se3 0.00935 0.00035 -0.01017
Se4 -0.00107 0.00004 -0.00017
Se5 -0.00033 0.00000 -0.00214
Se6 -0.00414 0.00000 -0.00177
Se7 0.00155 0.00000 -0.00035
Se8 -0.00113 0.00000 0.00013
Se9 0.00118 0.00000 -0.00124
Se10 -0.00083 0.00001 -0.00069
Se11 0.00158 0.00000 -0.00144
Se12 -0.00044 0.00000 -0.00014
Se13 0.00097 0.00000 -0.00010
Se14 -0.00112 0.00000 -0.00037
Se15 0.00183 0.00001 -0.00126
Se16 -0.00215 0.00000 -0.00060
Se17 0.00282 0.00002 -0.00082
Se18 -0.01366 -0.00011 -0.00970

Se2 moved by 0.00088 -0.00093 0.01494
O1 0.00990 0.00011 0.02579
O2 -0.00384 -0.00001 0.00897
Si1 0.05984 -0.00053 0.05155
Si2 -0.04840 -0.00045 0.11189
Si3 0.00127 0.00004 -0.01059
Si4 -0.00264 0.00000 -0.00949
Si5 -0.00216 0.00001 0.00080
Si6 0.00037 0.00000 -0.00104
Ti1 -0.00084 0.00000 0.00064
Ti2 -0.00022 -0.00002 0.00056
Ti3 0.00101 -0.00001 -0.00016
Ti4 -0.00306 -0.00003 0.00348
Se1 0.00781 -0.00022 -0.00206
Se2 -0.02944 0.00139 -0.20398
Se3 -0.00447 -0.00036 0.00891
Se4 -0.00338 -0.00004 0.00123
Se5 0.00227 0.00000 0.00201
Se6 0.00221 0.00000 0.00217
Se7 0.00114 0.00000 -0.00108
Se8 -0.00043 0.00000 0.00049
Se9 0.00104 0.00000 -0.00081
Se10 -0.00033 0.00001 -0.00010
Se11 0.00184 0.00000 -0.00082
Se12 0.00011 0.00000 0.00101
Se13 0.00055 0.00000 0.00136
Se14 -0.00122 0.00000 0.00009
Se15 0.00050 0.00000 -0.00087
Se16 0.00034 0.00000 -0.00049
Se17 0.00031 -0.00002 -0.00131
Se18 0.00990 0.00012 0.01185

Se3 moved by -0.01456 0.00361 0.00003
O1 -0.01967 0.00247 -0.00483
O2 0.00377 0.00047 -0.00492
Si1 -0.00430 -0.00014 0.00266
Si2 -0.14736 0.02942 0.04765
Si3 -0.00408 -0.00027 0.01149
Si4 -0.00066 0.00002 0.00163
Si5 -0.00167 0.00001 0.00155
Si6 -0.00007 0.00000 -0.00003
Ti1 -0.00042 -0.00001 -0.00029
Ti2 0.00001 -0.00002 0.00097
Ti3 0.00059 0.00000 -0.00032
Ti4 -0.00092 -0.00005 0.00239
Se1 0.00370 -0.00032 -0.00503
Se2 -0.00283 0.00135 0.00707
Se3 0.17414 -0.03409 -0.05751
Se4 -0.00405 0.00124 0.00102
Se5 0.00124 -0.00003 0.00037
Se6 -0.00109 0.00000 -0.00016
Se7 0.00138 0.00001 -0.00076
Se8 -0.00081 0.00000 0.00028
Se9 0.00110 0.00000 -0.00106
Se10 -0.00060 0.00001 -0.00042
Se11 0.00170 0.00000 -0.00116
Se12 -0.00019 0.00000 0.00040
Se13 0.00075 0.00000 0.00056
Se14 -0.00116 0.00000 -0.00021
Se15 0.00120 0.00000 -0.00107
Se16 -0.00064 0.00001 -0.00091
Se17 0.00170 -0.00001 -0.00107
Se18 -0.00076 -0.00010 0.00168

Se3 moved by 0.01456 -0.00361 -0.00003
O1 0.01705 -0.00272 0.00750
O2 -0.00223 -0.00048 0.00067
Si1 0.00687 0.00015 0.00279
Si2 0.15257 -0.03248 -0.05147
Si3 0.00372 0.00025 -0.01357
Si4 0.00118 -0.00002 0.00133
Si5 -0.00175 0.00001 0.00142
Si6 -0.00007 0.00000 -0.00019
Ti1 -0.00060 0.00001 -0.00055
Ti2 0.00000 -0.00002 0.00092
Ti3 0.00052 0.00000 -0.00042
Ti4 0.00059 0.00001 -0.00087
Se1 0.00123 0.00031 0.00334
Se2 -0.00777 -0.00142 -0.00612
Se3 -0.17161 0.03746 0.05819
Se4 -0.00044 -0.00120 0.00006
Se5 0.00070 0.00002 -0.00051
Se6 -0.00087 -0.00001 0.00055
Se7 0.00131 0.00000 -0.00067
Se8 -0.00075 0.00000 0.00035
Se9 0.00112 0.00000 -0.00099
Se10 -0.00056 0.00001 -0.00036
Se11 0.00172 0.00000 -0.00110
Se12 -0.00013 0.00000 0.00049
Se13 0.00077 0.00000 0.00071
Se14 -0.00119 0.00000 -0.00007
Se15 0.00115 0.00000 -0.00106
Se16 -0.00116 -0.00001 -0.00018
Se17 0.00145 0.00000 -0.00104
Se18 -0.00282 0.00011 0.00087

Se3 moved by -0.00088 0.00093 -0.01494
O1 -0.01931 0.00067 0.00336
O2 -0.00040 0.00012 -0.00949
Si1 0.00652 -0.00004 0.00489
Si2 0.05451 0.00813 -0.05508
Si3 0.00495 -0.00007 0.00925
Si4 0.00060 0.00001 0.00687
Si5 -0.00154 0.00001 0.00174
Si6 -0.00019 0.00000 0.00022
Ti1 -0.00043 0.00000 -0.00081
Ti2 0.00008 -0.00002 0.00110
Ti3 0.00045 0.00000 -0.00007
Ti4 -0.00121 -0.00003 0.00171
Se1 -0.00130 -0.00008 -0.00863
Se2 0.00293 0.00037 -0.00920
Se3 -0.04599 -0.00937 0.06472
Se4 -0.00077 0.00031 -0.00345
Se5 0.00072 -0.00001 -0.00135
Se6 -0.00215 0.00000 -0.00069
Se7 0.00145 0.00000 -0.00055
Se8 -0.00092 0.00000 0.00024
Se9 0.00115 0.00000 -0.00110
Se10 -0.00067 0.00001 -0.00050
Se11 0.00166 0.00000 -0.00124
Se12 -0.00026 0.00000 0.00023
Se13 0.00085 0.00000 0.00037
Se14 -0.00115 0.00000 -0.00028
Se15 0.00135 0.00000 -0.00109
Se16 -0.00074 0.00000 -0.00092
Se17 0.00229 0.00000 -0.00129
Se18 -0.00249 -0.00002 0.00106

Se3 moved by 0.00088 -0.00093 0.01494
O1 0.01625 -0.00067 -0.00097
O2 0.00198 -0.00012 0.00539
Si1 -0.00383 0.00004 0.00050
Si2 -0.05206 -0.00783 0.05493
Si3 -0.00531 0.00007 -0.01130
Si4 -0.00003 -0.00001 -0.00399
Si5 -0.00188 0.00001 0.00123
Si6 0.00005 0.00000 -0.00044
Ti1 -0.00059 0.00000 -0.00003
Ti2 -0.00007 -0.00002 0.00080
Ti3 0.00067 0.00000 -0.00066
Ti4 0.00087 -0.00001 -0.00020
Se1 0.00609 0.00008 0.00672
Se2 -0.01334 -0.00035 0.01003
Se3 0.05155 0.00908 -0.06719
Se4 -0.00381 -0.00032 0.00453
Se5 0.00121 0.00001 0.00123
Se6 0.00019 0.00000 0.00110
Se7 0.00124 0.00000 -0.00088
Se8 -0.00065 0.00000 0.00039
Se9 0.00107 0.00000 -0.00095
Se10 -0.00048 0.00001 -0.00028
Se11 0.00176 0.00000 -0.00101
Se12 -0.00006 0.00000 0.00066
Se13 0.00067 0.00000 0.00090
Se14 -0.00119 0.00000 0.00000
Se15 0.00099 0.00000 -0.00104
Se16 -0.00107 0.00000 -0.00016
Se17 0.00086 0.00000 -0.00083
Se18 -0.00109 0.00004 0.00152

Se4 moved by -0.01456 0.00361 0.00003
O1 -0.01236 0.00246 -0.01397
O2 -0.01783 0.00247 0.01156
Si1 0.00101 0.00000 0.00196
Si2 0.00743 0.00014 0.00310
Si3 -0.16709 0.03443 -0.03388
Si4 -0.00069 -0.00004 -0.01183
Si5 -0.00177 0.00001 0.00139
Si6 -0.00002 0.00000 -0.00023
Ti1 -0.00031 0.00004 -0.00001
Ti2 -0.00001 -0.00004 0.00076
Ti3 0.00061 0.00000 -0.00044
Ti4 -0.00008 -0.00002 0.00050
Se1 0.00249 0.00000 -0.00076
Se2 -0.00605 0.00014 0.00166
Se3 0.00077 0.00120 0.00087
Se4 0.19281 -0.04203 0.03913
Se5 -0.00054 0.00088 0.00120
Se6 -0.00063 0.00027 0.00168
Se7 0.00146 0.00006 -0.00086
Se8 -0.00072 0.00001 0.00051
Se9 0.00105 0.00001 -0.00106
Se10 -0.00056 0.00001 -0.00035
Se11 0.00174 0.00000 -0.00108
Se12 -0.00013 0.00000 0.00052
Se13 0.00072 0.00000 0.00073
Se14 -0.00118 0.00000 -0.00010
Se15 0.00111 0.00000 -0.00104
Se16 -0.00092 0.00000 -0.00047
Se17 0.00141 0.00000 -0.00101
Se18 -0.00173 0.00001 0.00151

Se4 moved by 0.01456 -0.00361 -0.00003
O1 0.00950 -0.00229 0.01641
O2 0.01909 -0.00224 -0.01556
Si1 0.00163 0.00000 0.00354
Si2 -0.00456 -0.00011 -0.00475
Si3 0.16342 -0.03106 0.03006
Si4 0.00120 0.00005 0.01484
Si5 -0.00165 0.00001 0.00158
Si6 -0.00012 0.00000 0.00001
Ti1 -0.00070 -0.00005 -0.00083
Ti2 0.00003 0.00001 0.00113
Ti3 0.00051 0.00000 -0.00029
Ti4 -0.00025 -0.00002 0.00101
Se1 0.00239 0.00001 -0.00094
Se2 -0.00452 -0.00015 -0.00069
Se3 0.00438 -0.00125 -0.00232
Se4 -0.19385 0.03830 -0.03644
Se5 0.00249 -0.00091 -0.00132
Se6 -0.00131 -0.00027 -0.00131
Se7 0.00123 -0.00005 -0.00058
Se8 -0.00085 -0.00001 0.00013
Se9 0.00117 -0.00001 -0.00099
Se10 -0.00060 0.00001 -0.00043
Se11 0.00169 0.00000 -0.00118
Se12 -0.00019 0.00000 0.00036
Se13 0.00079 0.00000 0.00054
Se14 -0.00116 0.00000 -0.00018
Se15 0.00124 0.00000 -0.00109
Se16 -0.00089 0.00000 -0.00061
Se17 0.00174 0.00000 -0.00112
Se18 -0.00186 0.00001 0.00104

Se4 moved by -0.00088 0.00093 -0.01494
O1 -0.02805 0.00064 -0.01517
O2 0.01601 0.00060 -0.00158
Si1 0.00215 0.00000 0.00383
Si2 0.01063 0.00003 0.00421
Si3 -0.04571 0.00858 -0.03788
Si4 -0.00367 -0.00001 0.00818
Si5 -0.00161 0.00001 0.00162
Si6 -0.00015 0.00000 0.00008
Ti1 0.00001 0.00001 -0.00014
Ti2 -0.00001 -0.00003 0.00088
Ti3 0.00045 0.00000 -0.00027
Ti4 -0.00023 -0.00002 0.00116
Se1 0.00223 0.00000 -0.00111
Se2 -0.00656 0.00004 -0.00004
Se3 0.00298 0.00032 -0.00464
Se4 0.04802 -0.01052 0.05242
Se5 0.00098 0.00023 -0.00256
Se6 0.00032 0.00007 -0.00403
Se7 0.00140 0.00002 -0.00092
Se8 -0.00086 0.00000 0.00037
Se9 0.00102 0.00000 -0.00116
Se10 -0.00063 0.00001 -0.00044
Se11 0.00169 0.00000 -0.00118
Se12 -0.00022 0.00000 0.00033
Se13 0.00081 0.00000 0.00048
Se14 -0.00116 0.00000 -0.00021
Se15 0.00131 0.00000 -0.00111
Se16 -0.00091 0.00000 -0.00066
Se17 0.00190 0.00000 -0.00114
Se18 -0.00214 0.00001 0.00070

Se4 moved by 0.00088 -0.00093 0.01494
O1 0.02473 -0.00059 0.01745
O2 -0.01443 -0.00061 -0.00267
Si1 0.00047 0.00000 0.00165
Si2 -0.00772 -0.00003 -0.00578
Si3 0.04624 -0.00830 0.03707
Si4 0.00420 0.00001 -0.00526
Si5 -0.00182 0.00001 0.00135
Si6 0.00000 0.00000 -0.00030
Ti1 -0.00103 -0.00001 -0.00070
Ti2 0.00003 -0.00001 0.00101
Ti3 0.00066 0.00000 -0.00046
Ti4 -0.00010 -0.00002 0.00035
Se1 0.00266 0.00000 -0.00059
Se2 -0.00402 -0.00004 0.00107
Se3 0.00222 -0.00031 0.00320
Se4 -0.05317 0.01019 -0.05256
Se5 0.00101 -0.00023 0.00248
Se6 -0.00232 -0.00007 0.00453
Se7 0.00129 -0.00001 -0.00051
Se8 -0.00070 0.00000 0.00026
Se9 0.00120 -0.00001 -0.00089
Se10 -0.00052 0.00001 -0.00034
Se11 0.00174 0.00000 -0.00108
Se12 -0.00010 0.00000 0.00056
Se13 0.00070 0.00000 0.00079
Se14 -0.00119 0.00000 -0.00007
Se15 0.00103 0.00000 -0.00102
Se16 -0.00090 0.00000 -0.00042
Se17 0.00126 0.00000 -0.00098
Se18 -0.00144 0.00001 0.00186

Se5 moved by -0.01456 0.00361 0.00003
O1 -0.00313 0.00008 -0.00036
O2 -0.00949 0.00224 0.01020
Si1 0.00213 0.00000 0.00416
Si2 0.00094 0.00002 0.00090
Si3 0.00398 0.00020 -0.00410
Si4 -0.15710 0.02773 0.02370
Si5 -0.00176 0.00001 0.00143
Si6 -0.00004 0.00000 -0.00020
Ti1 -0.00305 0.00039 0.00282
Ti2 -0.00030 0.00008 0.00082
Ti3 0.00039 0.00000 -0.00041
Ti4 -0.00046 -0.00002 0.00111
Se1 0.00227 0.00000 -0.00135
Se2 -0.00541 0.00000 -0.00074
Se3 0.00284 -0.00003 -0.00097
Se4 -0.00376 0.00091 0.00061
Se5 0.18243 -0.03206 -0.02174
Se6 -0.01338 0.00092 -0.00723
Se7 0.00118 -0.00057 -0.00430
Se8 -0.00055 0.00022 -0.00089
Se9 0.00118 -0.00014 -0.00095
Se10 -0.00055 0.00001 -0.00043
Se11 0.00175 -0.00001 -0.00111
Se12 -0.00012 0.00000 0.00050
Se13 0.00074 0.00000 0.00069
Se14 -0.00118 0.00000 -0.00012
Se15 0.00135 0.00000 -0.00108
Se16 -0.00085 0.00000 -0.00064
Se17 0.00204 0.00000 -0.00110
Se18 -0.00208 0.00001 0.00075

Se5 moved by 0.01456 -0.00361 -0.00003
O1 0.00010 -0.00007 0.00284
O2 0.01096 -0.00243 -0.01443
Si1 0.00048 0.00000 0.00131
Si2 0.00202 -0.00002 -0.00247
Si3 -0.00433 -0.00023 0.00185
Si4 0.16145 -0.03093 -0.02188
Si5 -0.00166 0.00000 0.00154
Si6 -0.00010 0.00000 -0.00002
Ti1 0.00209 -0.00041 -0.00366
Ti2 0.00032 -0.00012 0.00106
Ti3 0.00072 0.00000 -0.00032
Ti4 0.00013 -0.00002 0.00040
Se1 0.00262 0.00000 -0.00035
Se2 -0.00518 0.00000 0.00177
Se3 0.00229 0.00002 -0.00046
Se4 -0.00073 -0.00088 0.00045
Se5 -0.18437 0.03548 0.02273
Se6 0.01159 -0.00098 0.00778
Se7 0.00145 0.00060 0.00285
Se8 -0.00102 -0.00022 0.00152
Se9 0.00103 0.00014 -0.00111
Se10 -0.00061 0.00001 -0.00035
Se11 0.00168 0.00000 -0.00115
Se12 -0.00020 0.00000 0.00039
Se13 0.00078 0.00000 0.00058
Se14 -0.00117 0.00000 -0.00016
Se15 0.00100 0.00000 -0.00105
Se16 -0.00096 0.00000 -0.00044
Se17 0.00111 0.00000 -0.00102
Se18 -0.00150 0.00001 0.00181

Se5 moved by -0.00088 0.00093 -0.01494
O1 -0.00186 0.00002 -0.00232
O2 0.02896 0.00062 -0.01856
Si1 0.00273 0.00000 0.00517
Si2 0.00129 0.00000 0.00317
Si3 -0.00835 0.00006 0.00480
Si4 0.00162 0.00761 -0.02330
Si5 -0.00167 0.00001 0.00168
Si6 -0.00017 0.00000 0.00017
Ti1 -0.00422 0.00010 -0.00434
Ti2 0.00112 0.00001 0.00066
Ti3 0.00036 0.00000 -0.00021
Ti4 -0.00049 -0.00002 0.00156
Se1 0.00214 0.00000 -0.00174
Se2 -0.00556 0.00000 -0.00162
Se3 0.00304 -0.00001 -0.00207
Se4 -0.00106 0.00024 -0.00209
Se5 -0.01014 -0.00877 0.04667
Se6 -0.00728 0.00024 0.00182
Se7 -0.00159 -0.00014 -0.00578
Se8 -0.00089 0.00006 0.00135
Se9 0.00110 -0.00004 -0.00111
Se10 -0.00065 0.00001 -0.00048
Se11 0.00164 0.00000 -0.00110
Se12 -0.00025 0.00000 0.00027
Se13 0.00084 0.00000 0.00040
Se14 -0.00116 0.00000 -0.00025
Se15 0.00143 0.00000 -0.00113
Se16 -0.00087 0.00000 -0.00078
Se17 0.00222 0.00000 -0.00123
Se18 -0.00230 0.00001 0.00036

Se5 moved by 0.00088 -0.00093 0.01494
O1 -0.00111 -0.00002 0.00486
O2 -0.02718 -0.00058 0.01425
Si1 -0.00012 0.00000 0.00030
Si2 0.00163 0.00000 -0.00476
Si3 0.00793 -0.00006 -0.00695
Si4 -0.00243 -0.00751 0.02683
Si5 -0.00175 0.00000 0.00129
Si6 0.00002 0.00000 -0.00039
Ti1 0.00334 -0.00011 0.00368
Ti2 -0.00114 -0.00005 0.00125
Ti3 0.00076 0.00000 -0.00052
Ti4 0.00016 -0.00002 -0.00005
Se1 0.00275 0.00000 0.00005
Se2 -0.00501 0.00000 0.00265
Se3 0.00211 0.00001 0.00060
Se4 -0.00345 -0.00023 0.00310
Se5 0.01309 0.00863 -0.04748
Se6 0.00528 -0.00025 -0.00149
Se7 0.00437 0.00016 0.00455
Se8 -0.00068 -0.00006 -0.00079
Se9 0.00112 0.00003 -0.00095
Se10 -0.00051 0.00001 -0.00030
Se11 0.00178 0.00000 -0.00116
Se12 -0.00007 0.00000 0.00061
Se13 0.00068 0.00000 0.00087
Se14 -0.00119 0.00000 -0.00004
Se15 0.00091 0.00000 -0.00100
Se16 -0.00094 0.00000 -0.00030
Se17 0.00093 0.00000 -0.00090
Se18 -0.00128 0.00001 0.00220

Se6 moved by -0.01456 0.00361 0.00003
O1 -0.00457 0.00005 -0.00457
O2 0.00505 -0.00073 -0.00650
Si1 0.00334 0.00000 0.00643
Si2 0.00236 0.00000 0.00502
Si3 -0.00142 -0.00016 0.00439
Si4 -0.12060 0.00149 -0.05817
Si5 -0.00284 0.00000 0.00042
Si6 0.00059 0.00000 -0.00205
Ti1 -0.01830 0.00152 0.01231
Ti2 -0.00159 -0.00047 0.00129
Ti3 -0.00020 0.00000 -0.00138
Ti4 -0.00159 -0.00002 0.00100
Se1 0.00205 0.00000 -0.00206
Se2 -0.00586 0.00000 -0.00255
Se3 0.00246 0.00000 -0.00185
Se4 -0.00188 0.00027 0.00179
Se5 -0.01165 0.00096 -0.00551
Se6 0.15457 -0.00651 0.04916
Se7 -0.00234 0.00220 0.00579
Se8 -0.00380 0.00104 -0.00727
Se9 0.00275 0.00031 0.00363
Se10 0.00020 -0.00001 -0.00006
Se11 0.00183 0.00002 -0.00077
Se12 0.00040 0.00000 0.00154
Se13 0.00026 0.00000 0.00195
Se14 -0.00131 0.00000 0.00048
Se15 0.00179 0.00000 -0.00096
Se16 -0.00058 0.00000 -0.00055
Se17 0.00338 0.00000 -0.00084
Se18 -0.00251 0.00001 -0.00011

Se6 moved by 0.01456 -0.00361 -0.00003
O1 0.00158 -0.00004 0.00708
O2 -0.00352 0.00073 0.00223
Si1 -0.00072 0.00000 -0.00096
Si2 0.00058 0.00000 -0.00658
Si3 0.00096 0.00016 -0.00650
Si4 0.11613 -0.00190 0.05645
Si5 -0.00058 0.00001 0.00255
Si6 -0.00073 -0.00001 0.00184
Ti1 0.01786 -0.00166 -0.01327
Ti2 0.00165 0.00045 0.00059
Ti3 0.00132 0.00000 0.00066
Ti4 0.00125 -0.00002 0.00051
Se1 0.00284 0.00000 0.00037
Se2 -0.00472 0.00000 0.00357
Se3 0.00268 0.00000 0.00041
Se4 -0.00257 -0.00027 -0.00075
Se5 0.01332 -0.00093 0.00525
Se6 -0.15164 0.00693 -0.04396
Se7 0.00497 -0.00206 -0.00710
Se8 0.00228 -0.00110 0.00801
Se9 -0.00066 -0.00032 -0.00576
Se10 -0.00136 0.00003 -0.00072
Se11 0.00158 -0.00003 -0.00149
Se12 -0.00072 0.00000 -0.00066
Se13 0.00126 0.00000 -0.00069
Se14 -0.00103 0.00000 -0.00076
Se15 0.00055 0.00000 -0.00117
Se16 -0.00123 0.00000 -0.00053
Se17 -0.00023 0.00000 -0.00129
Se18 -0.00107 0.00001 0.00267

Se6 moved by -0.00088 0.00093 -0.01494
O1 -0.00266 0.00001 -0.00347
O2 -0.01073 -0.00020 -0.02812
Si1 0.00298 0.00000 0.00466
Si2 0.00258 0.00000 0.00390
Si3 -0.00670 -0.00004 0.00454
Si4 -0.05696 0.00041 -0.05859
Si5 0.00213 0.00000 0.00658
Si6 -0.00272 0.00000 0.00674
Ti1 0.02678 0.00043 -0.06623
Ti2 0.00344 -0.00014 0.00354
Ti3 0.00166 0.00000 0.00335
Ti4 0.00228 -0.00002 0.00418
Se1 0.00201 0.00000 -0.00184
Se2 -0.00580 0.00000 -0.00161
Se3 0.00220 0.00000 -0.00166
Se4 -0.00065 0.00007 -0.00382
Se5 -0.00754 0.00025 0.00178
Se6 0.05901 -0.00172 0.17725
Se7 0.00794 0.00054 -0.00690
Se8 -0.01109 0.00027 -0.01406
Se9 -0.00218 0.00008 -0.00797
Se10 -0.00260 0.00000 -0.00281
Se11 0.00057 0.00000 -0.00329
Se12 -0.00229 0.00000 -0.00384
Se13 0.00259 0.00000 -0.00424
Se14 -0.00064 0.00000 -0.00246
Se15 0.00073 0.00000 -0.00172
Se16 -0.00166 0.00000 -0.00174
Se17 -0.00023 0.00000 -0.00254
Se18 -0.00243 0.00001 0.00038

Se6 moved by 0.00088 -0.00093 0.01494
O1 -0.00030 -0.00001 0.00598
O2 0.01198 0.00018 0.02306
Si1 -0.00037 0.00000 0.00082
Si2 0.00035 0.00000 -0.00546
Si3 0.00613 0.00004 -0.00675
Si4 0.05408 -0.00046 0.06008
Si5 -0.00559 0.00001 -0.00365
Si6 0.00259 0.00000 -0.00702
Ti1 -0.02929 -0.00039 0.07016
Ti2 -0.00348 0.00010 -0.00161
Ti3 -0.00054 0.00000 -0.00409
Ti4 -0.00264 -0.00002 -0.00270
Se1 0.00289 0.00000 0.00015
Se2 -0.00478 0.00000 0.00264
Se3 0.00294 0.00000 0.00022
Se4 -0.00375 -0.00007 0.00477
Se5 0.00937 -0.00024 -0.00178
Se6 -0.05568 0.00175 -0.17963
Se7 -0.00545 -0.00056 0.00542
Se8 0.00982 -0.00028 0.01496
Se9 0.00443 -0.00008 0.00602
Se10 0.00148 0.00001 0.00203
Se11 0.00286 -0.00001 0.00105
Se12 0.00199 0.00000 0.00475
Se13 -0.00108 0.00000 0.00554
Se14 -0.00170 0.00000 0.00220
Se15 0.00161 0.00000 -0.00041
Se16 -0.00015 0.00000 0.00066
Se17 0.00341 0.00000 0.00042
Se18 -0.00115 0.00001 0.00217

Se7 moved by -0.01456 0.00361 0.00003
O1 -0.00123 0.00000 0.00167
O2 0.00098 0.00014 -0.00176
Si1 0.00115 0.00000 0.00257
Si2 0.00135 0.00000 -0.00117
Si3 -0.00035 -0.00001 -0.00149
Si4 -0.00132 -0.00082 0.00198
Si5 -0.00384 0.00003 0.00196
Si6 0.00019 -0.00001 -0.00075
Ti1 -0.11787 0.01038 -0.00459
Ti2 -0.00329 -0.00024 0.00786
Ti3 0.00044 0.00000 -0.00076
Ti4 -0.00043 -0.00002 0.00040
Se1 0.00249 0.00000 -0.00076
Se2 -0.00524 0.00000 0.00071
Se3 0.00261 0.00001 -0.00063
Se4 -0.00212 0.00005 0.00057
Se5 0.00084 -0.00059 -0.00296
Se6 -0.00467 0.00209 0.00692
Se7 0.15037 -0.01626 0.00234
Se8 -0.01972 0.00440 -0.00633
Se9 -0.00159 0.00089 -0.00593
Se10 0.00008 -0.00014 -0.00053
Se11 0.00128 0.00005 -0.00027
Se12 0.00016 0.00001 0.00075
Se13 0.00057 0.00000 0.00113
Se14 -0.00128 0.00000 0.00004
Se15 0.00121 0.00000 -0.00100
Se16 -0.00082 0.00000 -0.00042
Se17 0.00178 0.00000 -0.00091
Se18 -0.00173 0.00001 0.00136

Se7 moved by 0.01456 -0.00361 -0.00003
O1 -0.00177 0.00000 0.00084
O2 0.00060 -0.00014 -0.00244
Si1 0.00147 0.00000 0.00291
Si2 0.00159 0.00000 -0.00039
Si3 -0.00009 0.00001 -0.00063
Si4 0.00185 0.00084 0.00093
Si5 0.00038 -0.00003 0.00104
Si6 -0.00032 0.00001 0.00050
Ti1 0.12098 -0.01311 0.00415
Ti2 0.00330 0.00023 -0.00589
Ti3 0.00067 0.00000 0.00001
Ti4 0.00009 -0.00002 0.00109
Se1 0.00241 0.00000 -0.00094
Se2 -0.00535 0.00000 0.00031
Se3 0.00253 -0.00001 -0.00082
Se4 -0.00235 -0.00006 0.00047
Se5 0.00110 0.00058 0.00281
Se6 0.00264 -0.00217 -0.00656
Se7 -0.15164 0.01911 -0.00416
Se8 0.01812 -0.00439 0.00698
Se9 0.00376 -0.00097 0.00385
Se10 -0.00120 0.00016 -0.00031
Se11 0.00214 -0.00007 -0.00197
Se12 -0.00046 -0.00002 0.00016
Se13 0.00094 0.00000 0.00016
Se14 -0.00107 0.00000 -0.00031
Se15 0.00114 0.00000 -0.00113
Se16 -0.00098 0.00000 -0.00065
Se17 0.00139 0.00000 -0.00121
Se18 -0.00185 0.00001 0.00120

Se7 moved by -0.00088 0.00093 -0.01494
O1 -0.00115 0.00000 0.00193
O2 -0.00059 0.00004 -0.00144
Si1 0.00106 0.00000 0.00225
Si2 0.00144 0.00000 -0.00149
Si3 0.00003 0.00000 -0.00137
Si4 0.00678 -0.00021 -0.00065
Si5 -0.00019 0.00001 0.00047
Si6 -0.00029 -0.00001 0.00038
Ti1 -0.01675 0.00298 -0.00986
Ti2 0.00093 -0.00008 -0.00023
Ti3 0.00070 0.00000 -0.00009
Ti4 0.00013 -0.00002 0.00083
Se1 0.00249 0.00000 -0.00070
Se2 -0.00523 0.00000 0.00090
Se3 0.00253 0.00000 -0.00054
Se4 -0.00237 0.00001 0.00033
Se5 -0.00278 -0.00015 -0.00531
Se6 0.00545 0.00056 -0.00604
Se7 0.01439 -0.00451 0.03779
Se8 -0.00251 0.00113 0.00077
Se9 -0.00659 0.00023 -0.00955
Se10 0.00187 -0.00003 -0.00576
Se11 0.00168 0.00001 -0.00150
Se12 -0.00043 0.00000 0.00022
Se13 0.00090 0.00000 0.00030
Se14 -0.00111 0.00000 -0.00029
Se15 0.00106 0.00000 -0.00110
Se16 -0.00098 0.00000 -0.00058
Se17 0.00124 0.00000 -0.00114
Se18 -0.00170 0.00001 0.00146

Se7 moved by 0.00088 -0.00093 0.01494
O1 -0.00182 0.00000 0.00063
O2 0.00211 -0.00003 -0.00271
Si1 0.00154 0.00000 0.00320
Si2 0.00149 0.00000 -0.00012
Si3 -0.00046 0.00000 -0.00080
Si4 -0.00601 0.00021 0.00344
Si5 -0.00327 0.00000 0.00255
Si6 0.00014 0.00000 -0.00058
Ti1 0.01478 -0.00307 0.00880
Ti2 -0.00092 0.00005 0.00228
Ti3 0.00042 0.00000 -0.00063
Ti4 -0.00045 -0.00002 0.00067
Se1 0.00241 0.00000 -0.00099
Se2 -0.00535 0.00000 0.00015
Se3 0.00262 0.00000 -0.00089
Se4 -0.00210 -0.00001 0.00071
Se5 0.00460 0.00015 0.00494
Se6 -0.00731 -0.00054 0.00624
Se7 -0.01072 0.00460 -0.03891
Se8 0.00078 -0.00113 -0.00032
Se9 0.00898 -0.00025 0.00774
Se10 -0.00316 0.00005 0.00515
Se11 0.00174 -0.00002 -0.00076
Se12 0.00011 0.00000 0.00065
Se13 0.00062 0.00000 0.00096
Se14 -0.00123 0.00000 0.00000
Se15 0.00127 0.00000 -0.00103
Se16 -0.00083 0.00000 -0.00050
Se17 0.00189 0.00000 -0.00098
Se18 -0.00187 0.00001 0.00111

Se8 moved by -0.01456 0.00361 0.00003
O1 -0.00183 0.00001 0.00060
O2 0.00100 -0.00013 -0.00311
Si1 0.00156 0.00000 0.00308
Si2 0.00158 0.00000 -0.00013
Si3 -0.00037 -0.00001 -0.00037
Si4 0.00072 0.00050 0.00154
Si5 -0.00434 0.00025 0.00483
Si6 -0.00096 0.00000 0.00092
Ti1 -0.04779 0.00030 0.00408
Ti2 -0.02022 0.00493 0.03002
Ti3 0.00068 -0.00001 -0.00009
Ti4 0.00002 -0.00002 0.00113
Se1 0.00239 0.00000 -0.00100
Se2 -0.00536 0.00000 0.00017
Se3 0.00254 0.00000 -0.00085
Se4 -0.00217 0.00001 0.00045
Se5 0.00121 0.00022 -0.00019
Se6 -0.00402 0.00109 -0.00983
Se7 -0.01778 0.00449 -0.00122
Se8 0.08918 -0.01182 -0.02809
Se9 0.00008 0.00007 0.01016
Se10 0.00077 0.00014 -0.00929
Se11 0.00336 -0.00006 0.00065
Se12 0.00007 -0.00002 -0.00130
Se13 0.00105 0.00000 0.00037
Se14 -0.00111 0.00000 -0.00069
Se15 0.00111 0.00001 -0.00113
Se16 -0.00096 0.00000 -0.00063
Se17 0.00147 0.00000 -0.00121
Se18 -0.00188 0.00001 0.00113

Se8 moved by 0.01456 -0.00361 -0.00003
O1 -0.00117 -0.00001 0.00189
O2 0.00059 0.00012 -0.00110
Si1 0.00106 0.00000 0.00240
Si2 0.00136 0.00000 -0.00142
Si3 -0.00007 0.00001 -0.00175
Si4 -0.00020 -0.00049 0.00136
Si5 0.00093 -0.00025 -0.00185
Si6 0.00083 -0.00001 -0.00115
Ti1 0.04480 0.00032 -0.00504
Ti2 0.02094 -0.00508 -0.02882
Ti3 0.00043 0.00000 -0.00064
Ti4 -0.00036 -0.00002 0.00038
Se1 0.00250 0.00000 -0.00070
Se2 -0.00522 0.00000 0.00085
Se3 0.00260 0.00000 -0.00059
Se4 -0.00230 -0.00001 0.00060
Se5 0.00074 -0.00022 0.00005
Se6 0.00207 -0.00105 0.01012
Se7 0.02003 -0.00431 -0.00024
Se8 -0.08897 0.01101 0.02950
Se9 0.00212 0.00000 -0.01211
Se10 -0.00196 -0.00013 0.00859
Se11 0.00003 0.00004 -0.00292
Se12 -0.00039 0.00002 0.00219
Se13 0.00046 0.00000 0.00091
Se14 -0.00123 0.00000 0.00042
Se15 0.00123 0.00000 -0.00100
Se16 -0.00085 0.00000 -0.00044
Se17 0.00169 0.00000 -0.00091
Se18 -0.00170 0.00001 0.00142

Se8 moved by -0.00088 0.00093 -0.01494
O1 -0.00156 0.00000 0.00077
O2 0.00130 -0.00003 -0.00446
Si1 0.00154 0.00000 0.00261
Si2 0.00158 0.00000 -0.00040
Si3 -0.00112 0.00000 -0.00063
Si4 -0.00063 0.00013 -0.00025
Si5 0.00055 0.00007 0.00238
Si6 -0.00142 0.00000 0.00340
Ti1 0.01357 -0.00002 -0.01387
Ti2 0.02113 0.00132 -0.14317
Ti3 0.00127 0.00000 0.00177
Ti4 0.00143 -0.00002 0.00236
Se1 0.00235 0.00000 -0.00099
Se2 -0.00535 0.00000 0.00034
Se3 0.00254 0.00000 -0.00079
Se4 -0.00204 0.00000 0.00057
Se5 -0.00026 0.00006 0.00108
Se6 -0.00909 0.00028 -0.01454
Se7 -0.00658 0.00114 0.00014
Se8 -0.02377 -0.00299 0.19277
Se9 0.01261 0.00000 -0.00441
Se10 -0.00518 0.00004 -0.01131
Se11 -0.00023 -0.00002 -0.00517
Se12 -0.00115 0.00000 -0.00158
Se13 0.00169 0.00000 -0.00218
Se14 -0.00089 0.00000 -0.00130
Se15 0.00078 0.00000 -0.00141
Se16 -0.00137 0.00000 -0.00114
Se17 0.00018 0.00000 -0.00183
Se18 -0.00190 0.00001 0.00125

Se8 moved by 0.00088 -0.00093 0.01494
O1 -0.00138 0.00000 0.00183
O2 0.00025 0.00003 0.00032
Si1 0.00104 0.00000 0.00281
Si2 0.00134 0.00000 -0.00126
Si3 0.00067 0.00000 -0.00161
Si4 0.00110 -0.00013 0.00299
Si5 -0.00400 -0.00006 0.00061
Si6 0.00127 0.00000 -0.00361
Ti1 -0.01456 0.00000 0.01328
Ti2 -0.02267 -0.00126 0.15535
Ti3 -0.00014 0.00000 -0.00249
Ti4 -0.00175 -0.00002 -0.00086
Se1 0.00255 0.00000 -0.00069
Se2 -0.00522 0.00000 0.00073
Se3 0.00261 0.00000 -0.00064
Se4 -0.00243 0.00000 0.00049
Se5 0.00218 -0.00005 -0.00119
Se6 0.00702 -0.00027 0.01477
Se7 0.00938 -0.00112 -0.00170
Se8 0.02392 0.00289 -0.20225
Se9 -0.01063 -0.00002 0.00215
Se10 0.00416 -0.00003 0.01070
Se11 0.00369 0.00001 0.00296
Se12 0.00084 0.00000 0.00245
Se13 -0.00017 0.00000 0.00344
Se14 -0.00145 0.00000 0.00102
Se15 0.00154 0.00000 -0.00072
Se16 -0.00044 0.00000 0.00007
Se17 0.00295 0.00000 -0.00029
Se18 -0.00167 0.00001 0.00133

Se9 moved by -0.01456 0.00361 0.00003
O1 -0.00146 0.00000 0.00141
O2 0.00034 0.00000 -0.00167
Si1 0.00130 0.00000 0.00254
Si2 0.00146 0.00000 -0.00093
Si3 0.00007 0.00000 -0.00113
Si4 0.00092 -0.00008 0.00133
Si5 -0.00294 0.00031 0.00748
Si6 -0.00137 -0.00002 0.00108
Ti1 -0.01467 0.00334 0.00889
Ti2 -0.09863 0.01003 0.02177
Ti3 0.00079 -0.00001 0.00033
Ti4 0.00043 -0.00002 0.00133
Se1 0.00243 0.00000 -0.00085
Se2 -0.00528 0.00000 0.00058
Se3 0.00256 0.00000 -0.00069
Se4 -0.00230 0.00001 0.00044
Se5 0.00104 -0.00014 -0.00008
Se6 0.00067 0.00031 -0.00308
Se7 -0.00134 0.00095 -0.00816
Se8 -0.00183 0.00002 0.01164
Se9 0.14180 -0.02005 -0.02522
Se10 -0.02346 0.00460 -0.00791
Se11 0.00043 0.00058 -0.00604
Se12 -0.00009 0.00015 -0.00027
Se13 0.00111 0.00001 -0.00005
Se14 -0.00112 -0.00002 -0.00083
Se15 0.00098 0.00000 -0.00119
Se16 -0.00108 0.00000 -0.00075
Se17 0.00104 0.00000 -0.00132
Se18 -0.00179 0.00001 0.00133

Se9 moved by 0.01456 -0.00361 -0.00003
O1 -0.00152 0.00000 0.00111
O2 0.00124 0.00000 -0.00253
Si1 0.00132 0.00000 0.00293
Si2 0.00148 0.00000 -0.00064
Si3 -0.00051 0.00000 -0.00101
Si4 -0.00037 0.00009 0.00156
Si5 -0.00044 -0.00030 -0.00449
Si6 0.00121 0.00002 -0.00129
Ti1 0.01363 -0.00340 -0.00968
Ti2 0.10189 -0.01253 -0.02022
Ti3 0.00033 0.00000 -0.00106
Ti4 -0.00075 -0.00002 0.00019
Se1 0.00246 0.00000 -0.00085
Se2 -0.00530 0.00000 0.00045
Se3 0.00258 0.00000 -0.00076
Se4 -0.00217 -0.00001 0.00061
Se5 0.00089 0.00014 -0.00005
Se6 -0.00271 -0.00031 0.00352
Se7 0.00401 -0.00091 0.00665
Se8 0.00021 -0.00005 -0.01113
Se9 -0.14289 0.02251 0.02363
Se10 0.02249 -0.00453 0.00706
Se11 0.00299 -0.00060 0.00381
Se12 -0.00022 -0.00015 0.00115
Se13 0.00041 0.00000 0.00132
Se14 -0.00122 0.00003 0.00054
Se15 0.00136 0.00000 -0.00094
Se16 -0.00073 0.00000 -0.00033
Se17 0.00211 0.00000 -0.00080
Se18 -0.00179 0.00001 0.00123

Se9 moved by -0.00088 0.00093 -0.01494
O1 -0.00174 0.00000 0.00088
O2 0.00058 0.00000 -0.00233
Si1 0.00153 0.00000 0.00274
Si2 0.00155 0.00000 -0.00041
Si3 0.00006 0.00000 -0.00061
Si4 0.00041 -0.00002 0.00171
Si5 0.00149 0.00009 -0.00131
Si6 -0.00049 -0.00001 0.00257
Ti1 -0.00580 0.00087 -0.02631
Ti2 0.01461 0.00291 -0.02979
Ti3 0.00108 0.00000 0.00122
Ti4 0.00098 -0.00002 0.00191
Se1 0.00236 0.00000 -0.00098
Se2 -0.00535 0.00000 0.00031
Se3 0.00253 0.00000 -0.00079
Se4 -0.00227 0.00000 0.00039
Se5 0.00105 -0.00004 -0.00015
Se6 0.00394 0.00008 -0.00738
Se7 -0.00392 0.00024 -0.00962
Se8 0.01064 0.00002 -0.00301
Se9 -0.01484 -0.00552 0.07841
Se10 -0.00198 0.00120 0.00295
Se11 -0.00412 0.00014 -0.00317
Se12 -0.00120 0.00004 -0.00215
Se13 0.00146 0.00000 -0.00159
Se14 -0.00096 -0.00001 -0.00080
Se15 0.00095 0.00000 -0.00131
Se16 -0.00124 0.00000 -0.00098
Se17 0.00059 0.00000 -0.00164
Se18 -0.00189 0.00001 0.00122

Se9 moved by 0.00088 -0.00093 0.01494
O1 -0.00124 0.00000 0.00164
O2 0.00098 0.00000 -0.00186
Si1 0.00108 0.00000 0.00273
Si2 0.00138 0.00000 -0.00117
Si3 -0.00049 0.00000 -0.00153
Si4 0.00016 0.00002 0.00119
Si5 -0.00491 -0.00007 0.00439
Si6 0.00032 0.00000 -0.00274
Ti1 0.00473 -0.00087 0.02260
Ti2 -0.01521 -0.00290 0.03223
Ti3 0.00005 0.00000 -0.00193
Ti4 -0.00129 -0.00002 -0.00038
Se1 0.00253 0.00000 -0.00072
Se2 -0.00523 0.00000 0.00072
Se3 0.00261 0.00000 -0.00065
Se4 -0.00219 0.00000 0.00066
Se5 0.00088 0.00004 0.00002
Se6 -0.00588 -0.00008 0.00759
Se7 0.00648 -0.00024 0.00797
Se8 -0.01209 0.00000 0.00353
Se9 0.01776 0.00545 -0.07776
Se10 0.00070 -0.00116 -0.00384
Se11 0.00765 -0.00016 0.00098
Se12 0.00085 -0.00004 0.00306
Se13 0.00007 0.00000 0.00283
Se14 -0.00138 0.00001 0.00051
Se15 0.00139 0.00000 -0.00083
Se16 -0.00057 0.00000 -0.00010
Se17 0.00254 0.00000 -0.00050
Se18 -0.00169 0.00001 0.00134

Se10 moved by -0.01456 0.00361 0.00003
O1 -0.00174 0.00000 0.00081
O2 0.00099 0.00000 -0.00250
Si1 0.00156 0.00000 0.00277
Si2 0.00154 0.00000 -0.00034
Si3 -0.00022 0.00000 -0.00063
Si4 -0.00010 -0.00001 0.00160
Si5 -0.02140 0.00244 0.03519
Si6 -0.00448 -0.00035 0.00507
Ti1 -0.00430 0.00030 0.00378
Ti2 -0.07207 0.00409 -0.01109
Ti3 0.00131 -0.00002 0.00094
Ti4 0.00100 -0.00002 0.00203
Se1 0.00236 0.00000 -0.00100
Se2 -0.00535 0.00000 0.00028
Se3 0.00255 0.00000 -0.00081
Se4 -0.00221 0.00000 0.00047
Se5 0.00100 0.00000 -0.00014
Se6 -0.00020 -0.00002 -0.00183
Se7 0.00195 -0.00016 0.00172
Se8 0.00057 0.00013 -0.00432
Se9 -0.02210 0.00458 -0.00101
Se10 0.11740 -0.01303 -0.01616
Se11 0.00243 0.00241 0.00760
Se12 0.00109 -0.00024 -0.01566
Se13 0.00194 0.00005 -0.00093
Se14 -0.00164 -0.00019 -0.00307
Se15 0.00068 0.00000 -0.00140
Se16 -0.00125 0.00001 -0.00089
Se17 0.00058 0.00000 -0.00169
Se18 -0.00189 0.00001 0.00121

Se10 moved by 0.01456 -0.00361 -0.00003
O1 -0.00126 0.00000 0.00169
O2 0.00059 0.00000 -0.00170
Si1 0.00107 0.00000 0.00271
Si2 0.00139 0.00000 -0.00121
Si3 -0.00022 0.00000 -0.00150
Si4 0.00063 0.00001 0.00131
Si5 0.01854 -0.00254 -0.03276
Si6 0.00433 0.00036 -0.00523
Ti1 0.00333 -0.00029 -0.00461
Ti2 0.06982 -0.00298 0.01228
Ti3 -0.00019 0.00001 -0.00166
Ti4 -0.00132 -0.00001 -0.00051
Se1 0.00253 0.00000 -0.00071
Se2 -0.00523 0.00000 0.00075
Se3 0.00259 0.00000 -0.00063
Se4 -0.00225 0.00000 0.00057
Se5 0.00094 0.00000 0.00000
Se6 -0.00176 0.00002 0.00222
Se7 0.00067 0.00015 -0.00312
Se8 -0.00218 -0.00015 0.00490
Se9 0.02383 -0.00455 -0.00110
Se10 -0.11633 0.01185 0.01660
Se11 0.00101 -0.00230 -0.00984
Se12 -0.00140 0.00026 0.01659
Se13 -0.00042 -0.00004 0.00219
Se14 -0.00069 0.00020 0.00279
Se15 0.00165 0.00001 -0.00074
Se16 -0.00056 -0.00001 -0.00019
Se17 0.00257 -0.00001 -0.00044
Se18 -0.00169 0.00001 0.00135

Se10 moved by -0.00088 0.00093 -0.01494
O1 -0.00178 0.00000 0.00070
O2 0.00106 0.00000 -0.00276
Si1 0.00166 0.00000 0.00265
Si2 0.00156 0.00000 -0.00024
Si3 -0.00031 0.00000 -0.00050
Si4 -0.00004 0.00000 0.00141
Si5 0.02238 0.00069 -0.14119
Si6 -0.00517 -0.00009 0.00509
Ti1 0.00275 0.00008 0.00423
Ti2 -0.00264 0.00089 -0.01892
Ti3 0.00151 -0.00001 0.00216
Ti4 0.00187 -0.00002 0.00298
Se1 0.00231 0.00000 -0.00107
Se2 -0.00537 0.00000 0.00022
Se3 0.00254 0.00000 -0.00083
Se4 -0.00219 0.00000 0.00047
Se5 0.00093 0.00000 -0.00016
Se6 -0.00061 -0.00001 -0.00233
Se7 0.00124 -0.00004 -0.00608
Se8 -0.01002 0.00004 -0.01061
Se9 -0.00795 0.00120 0.00282
Se10 -0.00911 -0.00326 0.19713
Se11 0.00845 0.00060 -0.01175
Se12 -0.00192 -0.00006 -0.01505
Se13 0.00232 0.00001 -0.00194
Se14 -0.00039 -0.00005 -0.00272
Se15 0.00050 0.00000 -0.00154
Se16 -0.00146 0.00000 -0.00132
Se17 -0.00018 0.00000 -0.00206
Se18 -0.00194 0.00001 0.00121

Se10 moved by 0.00088 -0.00093 0.01494
O1 -0.00119 0.00000 0.00184
O2 0.00051 0.00000 -0.00140
Si1 0.00095 0.00000 0.00281
Si2 0.00136 0.00000 -0.00136
Si3 -0.00013 0.00000 -0.00166
Si4 0.00058 0.00000 0.00147
Si5 -0.02777 -0.00059 0.15441
Si6 0.00511 0.00009 -0.00532
Ti1 -0.00365 -0.00008 -0.00509
Ti2 0.00306 -0.00092 0.02117
Ti3 -0.00039 0.00000 -0.00292
Ti4 -0.00222 -0.00002 -0.00151
Se1 0.00258 0.00000 -0.00062
Se2 -0.00521 0.00000 0.00083
Se3 0.00260 0.00000 -0.00060
Se4 -0.00228 0.00000 0.00058
Se5 0.00101 0.00000 0.00002
Se6 -0.00138 0.00000 0.00279
Se7 0.00141 0.00004 0.00453
Se8 0.00820 -0.00003 0.01088
Se9 0.01019 -0.00116 -0.00488
Se10 0.00972 0.00314 -0.20881
Se11 -0.00527 -0.00062 0.00985
Se12 0.00175 0.00007 0.01631
Se13 -0.00082 -0.00001 0.00323
Se14 -0.00195 0.00005 0.00248
Se15 0.00184 0.00000 -0.00059
Se16 -0.00034 0.00000 0.00025
Se17 0.00335 0.00000 -0.00005
Se18 -0.00163 0.00001 0.00136

Se11 moved by -0.01456 0.00361 0.00003
O1 -0.00161 0.00000 0.00103
O2 0.00088 -0.00001 -0.00236
Si1 0.00145 0.00000 0.00273
Si2 0.00150 0.00000 -0.00056
Si3 -0.00025 0.00000 -0.00083
Si4 0.00012 0.00001 0.00138
Si5 -0.13952 0.02635 0.04610
Si6 -0.00153 -0.00030 0.00907
Ti1 -0.00080 0.00009 0.00210
Ti2 -0.00677 0.00054 0.01110
Ti3 0.00127 0.00001 0.00026
Ti4 0.00054 -0.00003 0.00144
Se1 0.00241 0.00000 -0.00093
Se2 -0.00532 0.00000 0.00039
Se3 0.00256 0.00000 -0.00077
Se4 -0.00221 0.00000 0.00050
Se5 0.00100 -0.00001 -0.00014
Se6 -0.00086 0.00002 -0.00091
Se7 0.00090 0.00006 -0.00071
Se8 0.00087 -0.00005 -0.00168
Se9 -0.00016 0.00060 -0.00673
Se10 0.00009 0.00231 0.00627
Se11 0.16276 -0.03080 -0.05855
Se12 -0.01586 0.00048 -0.00186
Se13 0.00134 0.00021 -0.00226
Se14 -0.00170 0.00046 -0.00184
Se15 0.00087 -0.00001 -0.00133
Se16 -0.00103 0.00003 -0.00073
Se17 0.00094 0.00000 -0.00145
Se18 -0.00185 0.00001 0.00125

Se11 moved by 0.01456 -0.00361 -0.00003
O1 -0.00138 0.00000 0.00149
O2 0.00070 0.00001 -0.00183
Si1 0.00117 0.00000 0.00275
Si2 0.00143 0.00000 -0.00101
Si3 -0.00019 0.00000 -0.00131
Si4 0.00042 -0.00001 0.00153
Si5 0.13884 -0.02918 -0.04505
Si6 0.00145 0.00030 -0.00927
Ti1 -0.00020 -0.00009 -0.00294
Ti2 0.00663 -0.00055 -0.00925
Ti3 -0.00015 -0.00002 -0.00100
Ti4 -0.00088 -0.00001 0.00006
Se1 0.00249 0.00000 -0.00077
Se2 -0.00526 0.00000 0.00064
Se3 0.00258 0.00000 -0.00068
Se4 -0.00226 0.00000 0.00055
Se5 0.00093 0.00001 0.00000
Se6 -0.00110 -0.00003 0.00133
Se7 0.00176 -0.00005 -0.00070
Se8 -0.00245 0.00005 0.00232
Se9 0.00240 -0.00058 0.00458
Se10 -0.00132 -0.00240 -0.00705
Se11 -0.16211 0.03369 0.05824
Se12 0.01582 -0.00049 0.00276
Se13 0.00016 -0.00021 0.00353
Se14 -0.00068 -0.00045 0.00158
Se15 0.00148 0.00002 -0.00080
Se16 -0.00078 -0.00002 -0.00035
Se17 0.00223 -0.00001 -0.00067
Se18 -0.00173 0.00001 0.00131

Se11 moved by -0.00088 0.00093 -0.01494
O1 -0.00179 0.00000 0.00069
O2 0.00109 0.00000 -0.00281
Si1 0.00165 0.00000 0.00274
Si2 0.00156 0.00000 -0.00022
Si3 -0.00033 0.00000 -0.00047
Si4 -0.00011 0.00000 0.00139
Si5 0.04623 0.00730 -0.04279
Si6 0.00244 -0.00008 0.00495
Ti1 -0.00051 0.00002 0.00274
Ti2 0.00385 0.00012 0.00470
Ti3 0.00087 0.00000 0.00244
Ti4 0.00154 -0.00002 0.00247
Se1 0.00231 0.00000 -0.00105
Se2 -0.00538 0.00000 0.00020
Se3 0.00254 0.00000 -0.00084
Se4 -0.00218 0.00000 0.00047
Se5 0.00099 0.00000 -0.00004
Se6 -0.00061 0.00000 -0.00205
Se7 0.00218 0.00002 -0.00113
Se8 0.00117 -0.00001 -0.00405
Se9 -0.00408 0.00015 -0.00311
Se10 0.00847 0.00063 -0.01146
Se11 -0.04809 -0.00847 0.05445
Se12 -0.00975 0.00012 0.00418
Se13 -0.00027 0.00005 -0.00607
Se14 -0.00156 0.00012 -0.00181
Se15 0.00110 0.00000 -0.00145
Se16 -0.00151 0.00001 -0.00146
Se17 0.00009 0.00000 -0.00185
Se18 -0.00194 0.00001 0.00121

Se11 moved by 0.00088 -0.00093 0.01494
O1 -0.00120 0.00000 0.00184
O2 0.00049 0.00000 -0.00137
Si1 0.00096 0.00000 0.00273
Si2 0.00137 0.00000 -0.00136
Si3 -0.00011 0.00000 -0.00167
Si4 0.00064 0.00000 0.00150
Si5 -0.05020 -0.00702 0.04711
Si6 -0.00260 0.00007 -0.00519
Ti1 -0.00045 -0.00002 -0.00359
Ti2 -0.00378 -0.00016 -0.00314
Ti3 0.00026 -0.00001 -0.00317
Ti4 -0.00187 -0.00001 -0.00096
Se1 0.00258 0.00000 -0.00065
Se2 -0.00520 0.00000 0.00083
Se3 0.00260 0.00000 -0.00061
Se4 -0.00229 0.00000 0.00058
Se5 0.00094 0.00000 -0.00009
Se6 -0.00135 -0.00001 0.00246
Se7 0.00049 -0.00001 -0.00028
Se8 -0.00268 0.00001 0.00454
Se9 0.00620 -0.00015 0.00113
Se10 -0.00949 -0.00058 0.01039
Se11 0.05188 0.00816 -0.05744
Se12 0.00941 -0.00013 -0.00337
Se13 0.00184 -0.00005 0.00743
Se14 -0.00079 -0.00012 0.00156
Se15 0.00122 0.00001 -0.00068
Se16 -0.00030 -0.00001 0.00038
Se17 0.00306 0.00000 -0.00028
Se18 -0.00164 0.00001 0.00135

Se12 moved by -0.01456 0.00361 0.00003
O1 -0.00175 0.00000 0.00078
O2 0.00101 0.00000 -0.00261
Si1 0.00156 0.00000 0.00277
Si2 0.00155 0.00000 -0.00032
Si3 -0.00025 0.00000 -0.00057
Si4 -0.00007 0.00000 0.00147
Si5 -0.16641 0.00034 -0.03287
Si6 -0.02314 0.00169 0.01225
Ti1 -0.00143 0.00001 0.00266
Ti2 -0.00108 0.00003 0.00570
Ti3 0.00075 -0.00001 -0.00135
Ti4 0.00086 0.00004 0.00300
Se1 0.00240 -0.00001 -0.00110
Se2 -0.00533 0.00000 0.00025
Se3 0.00255 0.00000 -0.00082
Se4 -0.00220 0.00000 0.00046
Se5 0.00101 0.00000 -0.00016
Se6 -0.00041 0.00000 -0.00193
Se7 0.00165 0.00002 -0.00100
Se8 -0.00055 -0.00001 -0.00068
Se9 0.00115 0.00015 -0.00204
Se10 0.00065 -0.00023 -0.00232
Se11 -0.01432 0.00050 -0.00962
Se12 0.20784 -0.00239 0.03991
Se13 0.00175 -0.00039 0.01051
Se14 -0.00490 0.00042 -0.02013
Se15 -0.00036 -0.00009 -0.00141
Se16 -0.00139 -0.00004 -0.00066
Se17 0.00078 -0.00006 -0.00133
Se18 -0.00189 0.00001 0.00116

Se12 moved by 0.01456 -0.00361 -0.00003
O1 -0.00124 0.00000 0.00173
O2 0.00058 0.00000 -0.00159
Si1 0.00107 0.00000 0.00270
Si2 0.00139 0.00000 -0.00124
Si3 -0.00018 0.00000 -0.00155
Si4 0.00059 0.00000 0.00143
Si5 0.15375 -0.00082 0.03224
Si6 0.02322 -0.00174 -0.01295
Ti1 0.00041 -0.00002 -0.00341
Ti2 0.00113 -0.00007 -0.00369
Ti3 0.00042 0.00000 0.00071
Ti4 -0.00115 -0.00007 -0.00145
Se1 0.00249 0.00001 -0.00060
Se2 -0.00525 0.00000 0.00077
Se3 0.00260 0.00000 -0.00062
Se4 -0.00227 0.00000 0.00058
Se5 0.00093 0.00000 0.00002
Se6 -0.00153 0.00000 0.00229
Se7 0.00103 -0.00001 -0.00043
Se8 -0.00101 0.00002 0.00127
Se9 0.00103 -0.00015 -0.00004
Se10 -0.00189 0.00027 0.00135
Se11 0.01737 -0.00046 0.00719
Se12 -0.19864 0.00287 -0.03473
Se13 -0.00022 0.00038 -0.00928
Se14 0.00248 -0.00041 0.01994
Se15 0.00267 0.00009 -0.00076
Se16 -0.00043 0.00004 -0.00045
Se17 0.00234 0.00005 -0.00082
Se18 -0.00169 0.00001 0.00139

Se12 moved by -0.00088 0.00093 -0.01494
O1 -0.00205 0.00000 0.00021
O2 0.00129 0.00000 -0.00322
Si1 0.00193 0.00000 0.00270
Si2 0.00164 0.00000 0.00027
Si3 -0.00032 0.00000 0.00000
Si4 -0.00049 0.00000 0.00153
Si5 -0.03894 0.00015 -0.02478
Si6 0.00456 0.00048 -0.12050
Ti1 -0.00097 0.00000 0.00503
Ti2 0.00730 -0.00001 0.00049
Ti3 0.00423 -0.00001 0.00470
Ti4 0.00338 0.00000 0.00374
Se1 0.00221 0.00000 -0.00110
Se2 -0.00546 0.00000 -0.00006
Se3 0.00252 0.00000 -0.00094
Se4 -0.00215 0.00000 0.00040
Se5 0.00103 0.00000 -0.00024
Se6 0.00018 0.00000 -0.00427
Se7 0.00166 0.00001 -0.00096
Se8 -0.00256 0.00000 -0.00166
Se9 0.00039 0.00004 -0.00367
Se10 -0.01720 -0.00006 -0.01543
Se11 -0.00158 0.00012 0.00232
Se12 0.05103 -0.00074 0.18679
Se13 0.00385 -0.00009 -0.01244
Se14 -0.00970 0.00012 -0.01361
Se15 0.00005 -0.00002 -0.00251
Se16 -0.00214 -0.00001 -0.00082
Se17 -0.00161 -0.00002 -0.00312
Se18 -0.00206 0.00001 0.00115

Se12 moved by 0.00088 -0.00093 0.01494
O1 -0.00092 0.00000 0.00235
O2 0.00027 0.00000 -0.00093
Si1 0.00067 0.00000 0.00275
Si2 0.00129 0.00000 -0.00188
Si3 -0.00012 0.00000 -0.00218
Si4 0.00102 0.00000 0.00134
Si5 0.03450 -0.00015 0.02789
Si6 -0.00430 -0.00040 0.12945
Ti1 -0.00002 -0.00001 -0.00590
Ti2 -0.00720 -0.00003 0.00142
Ti3 -0.00312 0.00000 -0.00544
Ti4 -0.00374 -0.00003 -0.00226
Se1 0.00269 0.00000 -0.00059
Se2 -0.00512 0.00000 0.00111
Se3 0.00262 0.00000 -0.00050
Se4 -0.00232 0.00000 0.00065
Se5 0.00091 0.00000 0.00012
Se6 -0.00213 0.00000 0.00472
Se7 0.00102 0.00000 -0.00047
Se8 0.00100 0.00001 0.00227
Se9 0.00186 -0.00004 0.00157
Se10 0.01581 0.00007 0.01419
Se11 0.00507 -0.00013 -0.00448
Se12 -0.05081 0.00062 -0.19547
Se13 -0.00245 0.00010 0.01395
Se14 0.00762 -0.00009 0.01378
Se15 0.00228 0.00003 0.00038
Se16 0.00035 0.00001 -0.00026
Se17 0.00478 0.00001 0.00100
Se18 -0.00151 0.00001 0.00142

Se13 moved by -0.01456 0.00361 0.00003
O1 -0.00126 0.00000 0.00172
O2 0.00057 0.00000 -0.00160
Si1 0.00081 0.00003 0.00298
Si2 0.00138 0.00000 -0.00132
Si3 -0.00018 0.00000 -0.00155
Si4 0.00056 0.00000 0.00137
Si5 -0.00496 -0.00005 -0.00041
Si6 -0.13873 0.00111 0.04176
Ti1 -0.00014 0.00000 -0.00291
Ti2 -0.00131 -0.00002 -0.00059
Ti3 -0.01122 0.00355 -0.00392
Ti4 -0.00378 -0.00037 0.00463
Se1 0.00259 0.00004 -0.00136
Se2 -0.00512 0.00000 0.00071
Se3 0.00256 0.00000 -0.00063
Se4 -0.00227 0.00000 0.00058
Se5 0.00095 0.00000 0.00001
Se6 -0.00147 0.00000 0.00201
Se7 0.00116 0.00000 -0.00057
Se8 -0.00049 0.00000 0.00120
Se9 0.00146 0.00000 -0.00038
Se10 0.00060 0.00005 0.00106
Se11 0.00230 0.00021 -0.00218
Se12 0.00085 -0.00038 0.00337
Se13 0.17514 -0.00518 -0.05361
Se14 -0.01757 0.00061 0.00524
Se15 -0.00419 -0.00097 0.00761
Se16 -0.00238 0.00151 -0.00802
Se17 0.00550 -0.00016 0.00372
Se18 -0.00137 0.00000 0.00106

Se13 moved by 0.01456 -0.00361 -0.00003
O1 -0.00174 0.00000 0.00078
O2 0.00101 0.00000 -0.00260
Si1 0.00181 -0.00003 0.00249
Si2 0.00156 0.00000 -0.00023
Si3 -0.00027 0.00000 -0.00058
Si4 -0.00003 0.00000 0.00154
Si5 0.00160 0.00006 0.00340
Si6 0.14671 -0.00068 -0.04616
Ti1 -0.00089 0.00000 0.00213
Ti2 0.00135 -0.00002 0.00252
Ti3 0.01235 -0.00352 0.00287
Ti4 0.00352 0.00034 -0.00303
Se1 0.00228 -0.00004 -0.00035
Se2 -0.00547 0.00000 0.00031
Se3 0.00258 0.00000 -0.00081
Se4 -0.00220 0.00000 0.00047
Se5 0.00099 0.00000 -0.00015
Se6 -0.00048 0.00000 -0.00165
Se7 0.00153 0.00000 -0.00086
Se8 -0.00108 0.00000 -0.00059
Se9 0.00075 -0.00001 -0.00169
Se10 -0.00177 -0.00004 -0.00186
Se11 0.00111 -0.00021 -0.00008
Se12 -0.00110 0.00039 -0.00270
Se13 -0.18220 0.00478 0.05955
Se14 0.01563 -0.00065 -0.00563
Se15 0.00650 0.00098 -0.00960
Se16 0.00058 -0.00156 0.00693
Se17 -0.00245 0.00016 -0.00590
Se18 -0.00221 0.00002 0.00149

Se13 moved by -0.00088 0.00093 -0.01494
O1 -0.00216 0.00000 -0.00001
O2 0.00138 0.00000 -0.00346
Si1 0.00215 0.00001 0.00250
Si2 0.00168 0.00000 0.00050
Si3 -0.00032 0.00000 0.00025
Si4 -0.00052 0.00000 0.00169
Si5 0.00324 -0.00001 0.00923
Si6 0.02701 0.00022 -0.02900
Ti1 -0.00147 0.00000 0.00644
Ti2 0.00182 -0.00002 0.00684
Ti3 0.00489 0.00091 -0.06655
Ti4 0.00484 -0.00011 0.00681
Se1 0.00180 0.00001 -0.00142
Se2 -0.00552 0.00000 -0.00018
Se3 0.00250 0.00000 -0.00098
Se4 -0.00214 0.00000 0.00037
Se5 0.00102 0.00000 -0.00029
Se6 0.00034 0.00000 -0.00464
Se7 0.00183 0.00000 -0.00107
Se8 -0.00104 0.00000 -0.00243
Se9 0.00042 0.00000 -0.00315
Se10 -0.00210 0.00002 -0.00278
Se11 -0.00126 0.00005 -0.00781
Se12 0.01015 -0.00010 -0.01332
Se13 -0.04619 -0.00129 0.12998
Se14 0.00282 0.00017 0.00224
Se15 0.00875 -0.00023 -0.00794
Se16 -0.00949 0.00039 -0.01556
Se17 -0.00225 -0.00004 -0.00757
Se18 -0.00218 0.00001 0.00132

Se13 moved by 0.00088 -0.00093 0.01494
O1 -0.00080 0.00000 0.00257
O2 0.00019 0.00000 -0.00068
Si1 0.00045 -0.00001 0.00295
Si2 0.00124 0.00000 -0.00211
Si3 -0.00011 0.00000 -0.00243
Si4 0.00104 0.00000 0.00118
Si5 -0.00667 0.00002 -0.00634
Si6 -0.02645 -0.00024 0.02873
Ti1 0.00046 0.00000 -0.00728
Ti2 -0.00182 -0.00002 -0.00495
Ti3 -0.00456 -0.00091 0.07085
Ti4 -0.00521 0.00007 -0.00532
Se1 0.00309 -0.00001 -0.00027
Se2 -0.00506 0.00000 0.00122
Se3 0.00265 0.00000 -0.00046
Se4 -0.00233 0.00000 0.00068
Se5 0.00092 0.00000 0.00017
Se6 -0.00229 0.00000 0.00508
Se7 0.00085 0.00000 -0.00037
Se8 -0.00052 0.00000 0.00305
Se9 0.00180 0.00000 0.00110
Se10 0.00097 0.00000 0.00202
Se11 0.00464 -0.00006 0.00546
Se12 -0.01025 0.00009 0.01391
Se13 0.04778 0.00128 -0.13385
Se14 -0.00525 -0.00016 -0.00238
Se15 -0.00665 0.00027 0.00597
Se16 0.00789 -0.00040 0.01473
Se17 0.00540 0.00004 0.00551
Se18 -0.00139 0.00001 0.00124

Se14 moved by -0.01456 0.00361 0.00003
O1 -0.00144 0.00000 0.00136
O2 0.00074 0.00000 -0.00197
Si1 0.00111 0.00000 0.00280
Si2 0.00144 0.00000 -0.00089
Si3 -0.00021 0.00000 -0.00119
Si4 0.00035 0.00000 0.00145
Si5 0.00117 0.00079 0.00171
Si6 -0.14093 0.02948 -0.04716
Ti1 -0.00034 0.00000 -0.00108
Ti2 -0.00063 0.00001 -0.00008
Ti3 -0.00107 -0.00058 -0.00789
Ti4 -0.00112 -0.00001 0.00144
Se1 0.00251 0.00000 -0.00072
Se2 -0.00526 0.00000 0.00056
Se3 0.00259 0.00000 -0.00070
Se4 -0.00225 0.00000 0.00054
Se5 0.00096 0.00000 -0.00005
Se6 -0.00112 0.00000 0.00073
Se7 0.00124 0.00000 -0.00065
Se8 -0.00071 0.00000 0.00059
Se9 0.00116 -0.00003 -0.00082
Se10 -0.00103 -0.00019 0.00040
Se11 0.00122 0.00044 -0.00146
Se12 -0.00373 0.00043 -0.00776
Se13 -0.01592 0.00066 0.00557
Se14 0.16422 -0.03193 0.05155
Se15 -0.00068 0.00115 -0.00165
Se16 -0.00302 -0.00023 0.00489
Se17 0.00235 -0.00004 -0.00076
Se18 -0.00160 0.00001 0.00121

Se14 moved by 0.01456 -0.00361 -0.00003
O1 -0.00155 0.00000 0.00115
O2 0.00084 0.00000 -0.00222
Si1 0.00151 0.00000 0.00267
Si2 0.00150 0.00000 -0.00068
Si3 -0.00023 0.00000 -0.00095
Si4 0.00019 0.00000 0.00146
Si5 -0.00471 -0.00075 0.00120
Si6 0.13790 -0.02659 0.04490
Ti1 -0.00068 -0.00001 0.00021
Ti2 0.00063 -0.00005 0.00197
Ti3 0.00214 0.00056 0.00720
Ti4 0.00077 -0.00002 0.00008
Se1 0.00238 0.00000 -0.00098
Se2 -0.00533 0.00000 0.00047
Se3 0.00256 0.00000 -0.00074
Se4 -0.00222 0.00000 0.00051
Se5 0.00097 0.00000 -0.00008
Se6 -0.00084 0.00000 -0.00031
Se7 0.00145 0.00000 -0.00078
Se8 -0.00084 0.00000 0.00005
Se9 0.00106 0.00002 -0.00122
Se10 -0.00009 0.00020 -0.00118
Se11 0.00224 -0.00046 -0.00077
Se12 0.00361 -0.00040 0.00864
Se13 0.01728 -0.00061 -0.00425
Se14 -0.16366 0.02896 -0.04997
Se15 0.00304 -0.00114 -0.00044
Se16 0.00124 0.00022 -0.00592
Se17 0.00081 0.00003 -0.00136
Se18 -0.00198 0.00001 0.00135

Se14 moved by -0.00088 0.00093 -0.01494
O1 -0.00182 0.00000 0.00068
O2 0.00107 0.00000 -0.00275
Si1 0.00184 0.00000 0.00255
Si2 0.00164 0.00000 -0.00026
Si3 -0.00027 0.00000 -0.00045
Si4 -0.00010 0.00000 0.00157
Si5 0.00835 0.00021 0.00190
Si6 -0.05491 0.00740 -0.04363
Ti1 -0.00090 0.00000 0.00274
Ti2 0.00214 -0.00001 0.00212
Ti3 -0.00372 -0.00015 0.00037
Ti4 0.00080 -0.00002 0.00243
Se1 0.00232 0.00000 -0.00159
Se2 -0.00538 0.00000 0.00029
Se3 0.00250 0.00000 -0.00086
Se4 -0.00219 0.00000 0.00045
Se5 0.00099 0.00000 -0.00017
Se6 -0.00036 0.00000 -0.00214
Se7 0.00151 0.00000 -0.00087
Se8 -0.00135 0.00000 -0.00080
Se9 0.00041 -0.00001 -0.00163
Se10 -0.00362 -0.00004 -0.00277
Se11 -0.00008 0.00012 -0.00274
Se12 -0.02112 0.00011 -0.01272
Se13 0.00538 0.00016 0.00288
Se14 0.06112 -0.00803 0.06557
Se15 0.00062 0.00030 -0.00323
Se16 0.00646 -0.00006 -0.00660
Se17 0.00070 -0.00001 -0.00147
Se18 -0.00203 0.00001 0.00108

Se14 moved by 0.00088 -0.00093 0.01494
O1 -0.00116 0.00000 0.00184
O2 0.00051 0.00000 -0.00143
Si1 0.00077 0.00000 0.00292
Si2 0.00129 0.00000 -0.00131
Si3 -0.00017 0.00000 -0.00170
Si4 0.00064 0.00000 0.00132
Si5 -0.01172 -0.00019 0.00105
Si6 0.05478 -0.00706 0.04470
Ti1 -0.00012 0.00000 -0.00359
Ti2 -0.00212 -0.00003 -0.00023
Ti3 0.00495 0.00014 -0.00099
Ti4 -0.00110 -0.00002 -0.00088
Se1 0.00257 0.00000 -0.00009
Se2 -0.00520 0.00000 0.00074
Se3 0.00264 0.00000 -0.00058
Se4 -0.00228 0.00000 0.00059
Se5 0.00094 0.00000 0.00004
Se6 -0.00160 0.00000 0.00254
Se7 0.00117 0.00000 -0.00056
Se8 -0.00021 0.00000 0.00143
Se9 0.00181 0.00000 -0.00042
Se10 0.00246 0.00006 0.00198
Se11 0.00350 -0.00012 0.00046
Se12 0.02050 -0.00010 0.01323
Se13 -0.00377 -0.00016 -0.00168
Se14 -0.06318 0.00767 -0.06691
Se15 0.00171 -0.00030 0.00112
Se16 -0.00852 0.00006 0.00561
Se17 0.00245 0.00001 -0.00067
Se18 -0.00154 0.00001 0.00149

Se15 moved by -0.01456 0.00361 0.00003
O1 -0.00082 0.00000 0.00257
O2 0.00029 0.00000 -0.00072
Si1 -0.00074 -0.00001 0.00258
Si2 0.00125 0.00000 -0.00217
Si3 -0.00013 0.00000 -0.00252
Si4 -0.00023 0.00000 -0.00003
Si5 -0.00050 0.00000 0.00214
Si6 0.00279 0.00096 -0.00015
Ti1 -0.00070 0.00000 0.00076
Ti2 0.00055 -0.00002 0.00162
Ti3 -0.10930 0.00969 -0.00435
Ti4 -0.00262 -0.00014 0.00766
Se1 0.00161 0.00013 -0.00003
Se2 -0.00506 0.00003 0.00117
Se3 0.00260 0.00000 -0.00054
Se4 -0.00230 0.00000 0.00066
Se5 0.00115 0.00000 0.00018
Se6 -0.00034 0.00000 -0.00028
Se7 0.00138 0.00000 -0.00082
Se8 -0.00084 0.00000 -0.00006
Se9 0.00091 0.00000 -0.00124
Se10 -0.00107 0.00001 -0.00103
Se11 0.00140 -0.00001 -0.00118
Se12 -0.00169 -0.00009 -0.00057
Se13 -0.00463 -0.00098 0.00842
Se14 -0.00305 0.00115 -0.00056
Se15 0.14328 -0.01664 0.00359
Se16 -0.02176 0.00505 -0.00830
Se17 -0.00112 0.00099 -0.00708
Se18 -0.00030 -0.00012 0.00026

Se15 moved by 0.01456 -0.00361 -0.00003
O1 -0.00214 0.00000 0.00000
O2 0.00126 0.00000 -0.00341
Si1 0.00331 0.00000 0.00291
Si2 0.00168 0.00000 0.00054
Si3 -0.00031 0.00000 0.00031
Si4 0.00074 0.00000 0.00286
Si5 -0.00289 0.00001 0.00087
Si6 -0.00292 -0.00100 -0.00006
Ti1 -0.00033 0.00000 -0.00153
Ti2 -0.00051 -0.00002 0.00031
Ti3 0.11450 -0.01232 0.00395
Ti4 0.00230 0.00015 -0.00615
Se1 0.00327 -0.00013 -0.00165
Se2 -0.00551 -0.00003 -0.00010
Se3 0.00255 0.00000 -0.00089
Se4 -0.00217 0.00000 0.00039
Se5 0.00080 0.00000 -0.00030
Se6 -0.00159 0.00000 0.00065
Se7 0.00131 0.00000 -0.00061
Se8 -0.00072 0.00000 0.00067
Se9 0.00130 0.00000 -0.00083
Se10 -0.00010 0.00001 0.00022
Se11 0.00201 0.00001 -0.00110
Se12 0.00134 0.00009 0.00142
Se13 0.00607 0.00098 -0.00724
Se14 0.00068 -0.00114 0.00027
Se15 -0.14487 0.01937 -0.00600
Se16 0.01995 -0.00507 0.00729
Se17 0.00422 -0.00106 0.00495
Se18 -0.00325 0.00014 0.00224

Se15 moved by -0.00088 0.00093 -0.01494
O1 -0.00164 0.00000 0.00095
O2 0.00092 0.00000 -0.00242
Si1 0.00258 0.00000 0.00166
Si2 0.00149 0.00000 -0.00044
Si3 -0.00024 0.00000 -0.00074
Si4 0.00019 0.00000 0.00161
Si5 -0.00075 0.00000 0.00240
Si6 -0.00092 0.00025 -0.00028
Ti1 -0.00064 0.00000 0.00051
Ti2 0.00041 -0.00002 0.00168
Ti3 -0.01409 0.00279 -0.01036
Ti4 0.00236 -0.00005 -0.00121
Se1 0.00242 0.00003 -0.00087
Se2 -0.00548 0.00001 0.00037
Se3 0.00257 0.00000 -0.00074
Se4 -0.00221 0.00000 0.00049
Se5 0.00096 0.00000 -0.00012
Se6 -0.00083 0.00000 -0.00049
Se7 0.00141 0.00000 -0.00076
Se8 -0.00085 0.00000 -0.00005
Se9 0.00097 0.00000 -0.00127
Se10 -0.00095 0.00001 -0.00089
Se11 0.00142 -0.00001 -0.00150
Se12 -0.00059 -0.00002 -0.00106
Se13 0.00932 -0.00025 -0.00646
Se14 -0.00192 0.00030 -0.00235
Se15 0.01531 -0.00460 0.03391
Se16 -0.00338 0.00131 0.00174
Se17 -0.00727 0.00025 -0.01116
Se18 -0.00058 -0.00002 -0.00217

Se15 moved by 0.00088 -0.00093 0.01494
O1 -0.00135 0.00000 0.00157
O2 0.00066 0.00000 -0.00177
Si1 -0.00001 0.00000 0.00383
Si2 0.00144 0.00000 -0.00113
Si3 -0.00019 0.00000 -0.00140
Si4 0.00034 0.00000 0.00129
Si5 -0.00265 0.00001 0.00058
Si6 0.00080 -0.00025 0.00005
Ti1 -0.00039 0.00000 -0.00133
Ti2 -0.00039 -0.00002 0.00022
Ti3 0.01440 -0.00288 0.00953
Ti4 -0.00267 0.00003 0.00289
Se1 0.00247 -0.00003 -0.00082
Se2 -0.00509 -0.00001 0.00066
Se3 0.00257 0.00000 -0.00071
Se4 -0.00225 0.00000 0.00056
Se5 0.00097 0.00000 -0.00001
Se6 -0.00112 0.00000 0.00089
Se7 0.00128 0.00000 -0.00067
Se8 -0.00071 0.00000 0.00068
Se9 0.00125 0.00000 -0.00078
Se10 -0.00021 0.00001 0.00010
Se11 0.00200 0.00000 -0.00076
Se12 0.00026 0.00002 0.00191
Se13 -0.00768 0.00026 0.00755
Se14 -0.00045 -0.00029 0.00198
Se15 -0.01213 0.00468 -0.03604
Se16 0.00139 -0.00131 -0.00301
Se17 0.01058 -0.00028 0.00927
Se18 -0.00309 0.00004 0.00486

Se16 moved by -0.01456 0.00361 0.00003
O1 -0.00147 0.00000 0.00094
O2 0.00079 0.00000 -0.00199
Si1 -0.00182 0.00021 0.00491
Si2 0.00071 0.00000 -0.00042
Si3 -0.00021 0.00000 -0.00113
Si4 0.00004 0.00000 0.00114
Si5 -0.00088 -0.00001 0.00273
Si6 -0.00219 0.00005 0.00169
Ti1 -0.00069 0.00000 0.00076
Ti2 0.00045 -0.00002 0.00191
Ti3 -0.05213 0.00034 0.00223
Ti4 -0.01793 0.00402 0.02956
Se1 0.00341 0.00002 0.00077
Se2 -0.00463 0.00000 -0.00073
Se3 0.00283 0.00001 -0.00058
Se4 -0.00225 0.00000 0.00051
Se5 0.00102 0.00000 -0.00004
Se6 -0.00066 0.00000 -0.00055
Se7 0.00143 0.00000 -0.00079
Se8 -0.00083 0.00000 -0.00014
Se9 0.00094 0.00000 -0.00134
Se10 -0.00093 0.00002 -0.00092
Se11 0.00159 0.00002 -0.00171
Se12 -0.00064 -0.00004 -0.00075
Se13 -0.00075 0.00156 -0.00776
Se14 -0.00330 -0.00021 0.00723
Se15 -0.01992 0.00514 -0.00218
Se16 0.09924 -0.01214 -0.03694
Se17 -0.00130 0.00089 0.01008
Se18 0.00006 0.00012 -0.00649

Se16 moved by 0.01456 -0.00361 -0.00003
O1 -0.00153 0.00000 0.00158
O2 0.00079 0.00000 -0.00221
Si1 0.00448 -0.00022 0.00057
Si2 0.00223 0.00000 -0.00114
Si3 -0.00023 0.00000 -0.00099
Si4 0.00049 0.00000 0.00178
Si5 -0.00254 0.00002 0.00024
Si6 0.00209 -0.00006 -0.00189
Ti1 -0.00033 0.00000 -0.00158
Ti2 -0.00043 -0.00002 -0.00001
Ti3 0.05114 0.00043 -0.00325
Ti4 0.01831 -0.00418 -0.02852
Se1 0.00144 -0.00002 -0.00253
Se2 -0.00596 0.00000 0.00177
Se3 0.00231 -0.00001 -0.00087
Se4 -0.00222 0.00000 0.00053
Se5 0.00092 0.00000 -0.00010
Se6 -0.00130 0.00000 0.00095
Se7 0.00127 0.00000 -0.00064
Se8 -0.00073 0.00000 0.00076
Se9 0.00128 0.00000 -0.00071
Se10 -0.00023 0.00000 0.00013
Se11 0.00183 -0.00003 -0.00055
Se12 0.00032 0.00004 0.00162
Se13 0.00221 -0.00150 0.00894
Se14 0.00096 0.00024 -0.00763
Se15 0.02177 -0.00497 0.00000
Se16 -0.09910 0.01117 0.03680
Se17 0.00443 -0.00080 -0.01214
Se18 -0.00368 -0.00011 0.00909

Se16 moved by -0.00088 0.00093 -0.01494
O1 -0.00217 0.00000 0.00024
O2 0.00125 0.00000 -0.00339
Si1 0.00206 0.00006 0.00132
Si2 0.00202 0.00000 -0.00013
Si3 -0.00029 0.00000 0.00021
Si4 0.00035 0.00000 0.00248
Si5 -0.00144 0.00000 0.00334
Si6 -0.00387 0.00001 -0.00136
Ti1 -0.00070 0.00000 0.00094
Ti2 0.00060 -0.00002 0.00236
Ti3 0.01723 -0.00003 -0.01774
Ti4 0.02280 0.00109 -0.14125
Se1 0.00109 0.00000 -0.00511
Se2 -0.00523 0.00000 0.00039
Se3 0.00222 0.00000 -0.00106
Se4 -0.00217 0.00000 0.00040
Se5 0.00087 0.00000 -0.00030
Se6 -0.00098 0.00000 -0.00102
Se7 0.00146 0.00000 -0.00076
Se8 -0.00088 0.00000 -0.00030
Se9 0.00088 0.00000 -0.00146
Se10 -0.00095 0.00001 -0.00117
Se11 0.00152 0.00000 -0.00206
Se12 -0.00027 -0.00001 0.00013
Se13 -0.00714 0.00041 -0.01475
Se14 0.00432 -0.00006 -0.00619
Se15 -0.00807 0.00132 0.00168
Se16 -0.03158 -0.00305 0.19542
Se17 0.01210 0.00021 -0.00297
Se18 -0.00506 0.00004 -0.00790

Se16 moved by 0.00088 -0.00093 0.01494
O1 -0.00080 0.00000 0.00231
O2 0.00031 0.00000 -0.00075
Si1 0.00049 -0.00006 0.00418
Si2 0.00090 0.00000 -0.00147
Si3 -0.00015 0.00000 -0.00239
Si4 0.00019 0.00000 0.00039
Si5 -0.00204 0.00001 -0.00042
Si6 0.00369 -0.00002 0.00090
Ti1 -0.00032 0.00000 -0.00183
Ti2 -0.00061 -0.00002 -0.00051
Ti3 -0.01589 0.00000 0.01725
Ti4 -0.02498 -0.00102 0.15253
Se1 0.00384 0.00000 0.00350
Se2 -0.00534 0.00000 0.00065
Se3 0.00293 0.00000 -0.00037
Se4 -0.00230 0.00000 0.00065
Se5 0.00107 0.00000 0.00017
Se6 -0.00098 0.00000 0.00147
Se7 0.00122 0.00000 -0.00067
Se8 -0.00068 0.00000 0.00095
Se9 0.00134 0.00000 -0.00057
Se10 -0.00019 0.00001 0.00042
Se11 0.00192 -0.00001 -0.00017
Se12 0.00000 0.00001 0.00082
Se13 0.00845 -0.00038 0.01565
Se14 -0.00649 0.00006 0.00576
Se15 0.01045 -0.00129 -0.00388
Se16 0.03146 0.00295 -0.20585
Se17 -0.00913 -0.00022 0.00066
Se18 0.00163 -0.00002 0.01061

Se17 moved by -0.01456 0.00361 0.00003
O1 0.00006 0.00000 0.00419
O2 -0.00036 0.00000 0.00114
Si1 -0.00275 0.00019 0.00493
Si2 0.00059 -0.00004 -0.00427
Si3 -0.00002 0.00000 -0.00445
Si4 -0.00108 0.00000 -0.00221
Si5 0.00060 0.00000 0.00488
Si6 -0.00340 0.00014 0.00299
Ti1 -0.00114 0.00000 0.00345
Ti2 0.00138 -0.00002 0.00376
Ti3 -0.01319 0.00298 0.01128
Ti4 -0.10047 0.00998 0.01976
Se1 0.00141 0.00102 -0.00662
Se2 -0.00376 0.00008 0.00160
Se3 0.00269 0.00000 -0.00004
Se4 -0.00239 0.00000 0.00084
Se5 0.00142 0.00000 0.00052
Se6 0.00079 0.00000 -0.00165
Se7 0.00154 0.00000 -0.00104
Se8 -0.00089 0.00000 -0.00101
Se9 0.00058 0.00000 -0.00193
Se10 -0.00156 0.00001 -0.00202
Se11 0.00108 0.00000 -0.00251
Se12 -0.00092 -0.00005 -0.00258
Se13 0.00466 -0.00015 -0.00326
Se14 -0.00041 -0.00004 -0.00101
Se15 -0.00149 0.00105 -0.00962
Se16 -0.00378 0.00081 0.00991
Se17 0.14288 -0.02020 -0.02005
Se18 -0.02207 0.00420 -0.00500

Se17 moved by 0.01456 -0.00361 -0.00003
O1 -0.00312 0.00000 -0.00181
O2 0.00198 0.00000 -0.00547
Si1 0.00546 -0.00019 0.00065
Si2 0.00236 0.00004 0.00284
Si3 -0.00042 0.00000 0.00246
Si4 0.00167 0.00000 0.00527
Si5 -0.00410 0.00001 -0.00202
Si6 0.00332 -0.00016 -0.00333
Ti1 0.00015 0.00000 -0.00441
Ti2 -0.00141 -0.00002 -0.00196
Ti3 0.01422 -0.00304 -0.01209
Ti4 0.10314 -0.01228 -0.01842
Se1 0.00346 -0.00105 0.00494
Se2 -0.00683 -0.00008 -0.00065
Se3 0.00244 0.00000 -0.00142
Se4 -0.00207 0.00000 0.00020
Se5 0.00049 0.00000 -0.00068
Se6 -0.00281 0.00000 0.00211
Se7 0.00114 0.00000 -0.00038
Se8 -0.00067 0.00000 0.00167
Se9 0.00165 0.00000 -0.00009
Se10 0.00044 0.00000 0.00130
Se11 0.00237 -0.00001 0.00030
Se12 0.00064 0.00005 0.00355
Se13 -0.00326 0.00016 0.00463
Se14 -0.00194 0.00004 0.00078
Se15 0.00385 -0.00100 0.00742
Se16 0.00195 -0.00087 -0.01112
Se17 -0.14281 0.02256 0.01827
Se18 0.01868 -0.00420 0.00748

Se17 moved by -0.00088 0.00093 -0.01494
O1 -0.00174 0.00000 0.00081
O2 0.00107 0.00000 -0.00282
Si1 0.00332 0.00005 -0.00394
Si2 0.00195 -0.00001 0.00025
Si3 -0.00027 0.00000 -0.00038
Si4 0.00009 0.00000 0.00181
Si5 -0.00001 0.00001 0.00376
Si6 -0.00302 0.00003 0.00158
Ti1 -0.00082 0.00000 0.00173
Ti2 0.00090 -0.00002 0.00273
Ti3 -0.00096 0.00077 -0.02432
Ti4 0.01188 0.00286 -0.03035
Se1 -0.00571 0.00026 -0.00220
Se2 -0.00704 0.00002 0.00095
Se3 0.00256 0.00000 -0.00090
Se4 -0.00219 0.00000 0.00046
Se5 0.00096 0.00000 -0.00019
Se6 -0.00064 0.00000 -0.00142
Se7 0.00151 0.00000 -0.00083
Se8 -0.00094 0.00000 -0.00054
Se9 0.00081 0.00000 -0.00164
Se10 -0.00128 0.00001 -0.00146
Se11 0.00127 0.00000 -0.00198
Se12 -0.00047 -0.00001 -0.00181
Se13 0.00596 -0.00004 -0.00655
Se14 -0.00081 -0.00001 -0.00061
Se15 -0.00527 0.00027 -0.01156
Se16 0.01039 0.00023 -0.00244
Se17 -0.00905 -0.00553 0.07645
Se18 -0.00244 0.00110 0.00540

Se17 moved by 0.00088 -0.00093 0.01494
O1 -0.00125 0.00000 0.00172
O2 0.00050 0.00000 -0.00135
Si1 -0.00069 -0.00005 0.00949
Si2 0.00099 0.00001 -0.00184
Si3 -0.00016 0.00000 -0.00178
Si4 0.00044 0.00000 0.00107
Si5 -0.00339 0.00001 -0.00075
Si6 0.00280 -0.00004 -0.00176
Ti1 -0.00020 0.00000 -0.00253
Ti2 -0.00087 -0.00002 -0.00080
Ti3 0.00219 -0.00078 0.02083
Ti4 -0.01286 -0.00287 0.03230
Se1 0.01075 -0.00027 0.00061
Se2 -0.00351 -0.00002 0.00010
Se3 0.00258 0.00000 -0.00054
Se4 -0.00228 0.00000 0.00059
Se5 0.00098 0.00000 0.00006
Se6 -0.00131 0.00000 0.00180
Se7 0.00118 0.00000 -0.00061
Se8 -0.00062 0.00000 0.00115
Se9 0.00141 0.00000 -0.00042
Se10 0.00012 0.00001 0.00067
Se11 0.00215 0.00000 -0.00029
Se12 0.00015 0.00001 0.00265
Se13 -0.00437 0.00004 0.00759
Se14 -0.00152 0.00001 0.00033
Se15 0.00744 -0.00026 0.00917
Se16 -0.01208 -0.00021 0.00127
Se17 0.01270 0.00549 -0.07584
Se18 -0.00125 -0.00107 -0.00291

Se18 moved by -0.01456 0.00361 0.00003
O1 -0.00380 0.00006 -0.00410
O2 0.00196 0.00000 -0.00502
Si1 -0.02859 0.00253 0.04986
Si2 -0.00193 -0.00036 0.00393
Si3 -0.00024 0.00001 0.00212
Si4 0.00090 0.00000 0.00408
Si5 -0.00152 0.00000 0.00178
Si6 -0.00025 -0.00001 0.00022
Ti1 -0.00045 0.00000 -0.00053
Ti2 0.00012 -0.00002 0.00115
Ti3 -0.00289 0.00020 0.00139
Ti4 -0.06832 0.00354 -0.01076
Se1 0.00105 0.00247 0.00914
Se2 0.00042 -0.00043 -0.01129
Se3 0.00359 -0.00010 -0.00147
Se4 -0.00217 0.00000 0.00018
Se5 0.00067 0.00000 -0.00055
Se6 -0.00171 0.00000 -0.00037
Se7 0.00141 0.00000 -0.00064
Se8 -0.00087 0.00000 0.00022
Se9 0.00111 0.00000 -0.00112
Se10 -0.00067 0.00001 -0.00053
Se11 0.00165 0.00000 -0.00126
Se12 -0.00026 0.00000 0.00019
Se13 0.00117 -0.00001 0.00024
Se14 -0.00098 0.00000 -0.00038
Se15 0.00263 -0.00013 0.00010
Se16 0.00096 0.00010 -0.00390
Se17 -0.01897 0.00422 -0.00048
Se18 0.11600 -0.01208 -0.03220

Se18 moved by 0.01456 -0.00361 -0.00003
O1 0.00079 -0.00006 0.00657
O2 -0.00036 0.00001 0.00077
Si1 0.03192 -0.00267 -0.04451
Si2 0.00487 0.00037 -0.00541
Si3 -0.00020 -0.00002 -0.00419
Si4 -0.00034 0.00000 -0.00111
Si5 -0.00193 0.00001 0.00116
Si6 0.00013 0.00000 -0.00048
Ti1 -0.00056 0.00000 -0.00035
Ti2 -0.00012 -0.00002 0.00071
Ti3 0.00405 -0.00019 -0.00215
Ti4 0.06573 -0.00257 0.01155
Se1 0.00385 -0.00234 -0.01080
Se2 -0.01100 0.00045 0.01230
Se3 0.00154 0.00010 0.00002
Se4 -0.00230 0.00000 0.00086
Se5 0.00125 0.00000 0.00041
Se6 -0.00027 0.00000 0.00079
Se7 0.00128 0.00000 -0.00079
Se8 -0.00069 0.00000 0.00043
Se9 0.00112 0.00000 -0.00093
Se10 -0.00047 0.00001 -0.00024
Se11 0.00178 0.00000 -0.00098
Se12 -0.00005 0.00000 0.00072
Se13 0.00033 0.00001 0.00106
Se14 -0.00137 0.00000 0.00011
Se15 -0.00033 0.00012 -0.00219
Se16 -0.00279 -0.00012 0.00280
Se17 0.02176 -0.00418 -0.00171
Se18 -0.11763 0.01107 0.03557

Se18 moved by -0.00088 0.00093 -0.01494
O1 -0.00427 0.00002 -0.00536
O2 0.00285 0.00000 -0.00745
Si1 0.03696 0.00072 -0.14574
Si2 -0.00088 -0.00009 0.00531
Si3 -0.00042 0.00000 0.00487
Si4 0.00149 0.00000 0.00645
Si5 -0.00158 0.00001 0.00167
Si6 -0.00011 -0.00001 0.00023
Ti1 -0.00035 0.00000 -0.00100
Ti2 0.00007 -0.00002 0.00102
Ti3 0.00342 0.00005 0.00046
Ti4 -0.00546 0.00077 -0.02262
Se1 0.01174 0.00062 -0.01125
Se2 -0.00180 -0.00011 -0.01096
Se3 0.00304 -0.00003 -0.00102
Se4 -0.00199 0.00000 -0.00009
Se5 0.00041 0.00000 -0.00097
Se6 -0.00243 0.00000 -0.00063
Se7 0.00143 0.00000 -0.00055
Se8 -0.00093 0.00000 0.00028
Se9 0.00116 0.00000 -0.00109
Se10 -0.00066 0.00001 -0.00047
Se11 0.00168 0.00000 -0.00120
Se12 -0.00028 0.00000 0.00030
Se13 0.00056 0.00000 0.00066
Se14 -0.00124 0.00000 -0.00036
Se15 0.00020 -0.00003 -0.00449
Se16 -0.00891 0.00003 -0.00970
Se17 -0.00605 0.00110 0.00351
Se18 -0.02764 -0.00304 0.20020

Se18 moved by 0.00088 -0.00093 0.01494
O1 0.00135 -0.00001 0.00804
O2 -0.00132 0.00000 0.00339
Si1 -0.03728 -0.00062 0.16133
Si2 0.00387 0.00010 -0.00699
Si3 -0.00001 0.00000 -0.00715
Si4 -0.00098 0.00000 -0.00366
Si5 -0.00185 0.00001 0.00129
Si6 -0.00002 0.00000 -0.00045
Ti1 -0.00068 0.00000 0.00017
Ti2 -0.00005 -0.00002 0.00087
Ti3 -0.00219 -0.00005 -0.00117
Ti4 0.00539 -0.00080 0.02449
Se1 -0.00717 -0.00062 0.00986
Se2 -0.00878 0.00012 0.01239
Se3 0.00208 0.00003 -0.00042
Se4 -0.00249 0.00000 0.00115
Se5 0.00154 0.00000 0.00086
Se6 0.00051 0.00000 0.00105
Se7 0.00125 0.00000 -0.00089
Se8 -0.00062 0.00000 0.00035
Se9 0.00106 0.00000 -0.00096
Se10 -0.00049 0.00001 -0.00031
Se11 0.00175 0.00000 -0.00106
Se12 -0.00004 0.00000 0.00059
Se13 0.00094 0.00001 0.00061
Se14 -0.00111 0.00000 0.00007
Se15 0.00206 0.00004 0.00228
Se16 0.00688 -0.00003 0.00827
Se17 0.00921 -0.00107 -0.00564
Se18 0.02715 0.00292 -0.20839
```

### The modes' shifts

Each relaxed mode's eigenvector was applied to the two cells' dynamical matrices, which gives its frequency in each to first order and keeps the modes paired. The bulk modulus from the two cells is 0.5036/0.02400 = 21.0 GPa. For the highest mode the slope is (1061.01 − 1066.35)/0.5036 = -10.60 cm⁻¹ per GPa, and its Grüneisen parameter, the modulus times the slope over the frequency, is 21.0 × -10.60/1063.9 = -0.21. An error bar is half the difference between the slopes from squeezing and from stretching, so it holds both the noise and the curvature.

| cm⁻¹ | Symmetry | Squeezed | Stretched | Slope (cm⁻¹ per GPa) | Grüneisen parameter | Kinetic energy and motion |
| --- | --- | --- | --- | --- | --- | --- |
| 16.27 | A″ | 16.22 | 16.28 | -0.12 ± 0.08 | -0.15 | Se 77% |
| 17.69 | A′ | 18.46 | 17.10 | 2.72 ± 0.30 | 3.22 | Se 77% |
| 20.17 | A′ | 20.94 | 19.48 | 2.90 ± 0.08 | 3.02 | Se 78% |
| 22.29 | A″ | 22.32 | 22.32 | 0.02 ± 0.11 | 0.02 | Se 76% |
| 35.38 | A″ | 35.39 | 35.40 | -0.01 ± 0.04 | -0.01 | Se 87% |
| 38.89 | A′ | 39.93 | 37.93 | 3.96 ± 0.08 | 2.14 | Se 81% |
| 41.03 | A′ | 42.31 | 39.93 | 4.74 ± 0.24 | 2.42 | Se 84% |
| 45.71 | A′ | 46.25 | 45.22 | 2.04 ± 0.06 | 0.94 | Se 82% |
| 48.14 | A″ | 48.34 | 47.94 | 0.79 ± 0.01 | 0.35 | Se 86% |
| 51.63 | A′ | 52.84 | 50.52 | 4.62 ± 0.07 | 1.88 | Se 83% |
| 54.53 | A″ | 54.73 | 54.36 | 0.72 ± 0.06 | 0.28 | Se 86% |
| 60.60 | A′ | 61.98 | 59.34 | 5.25 ± 0.11 | 1.82 | Se 84% |
| 61.42 | A′ | 62.30 | 60.63 | 3.31 ± 0.13 | 1.13 | Se 85% |
| 62.14 | A″ | 62.32 | 61.99 | 0.65 ± 0.07 | 0.22 | Se 84% |
| 69.68 | A′ | 70.57 | 68.86 | 3.39 ± 0.03 | 1.02 | Se 87% |
| 71.89 | A″ | 72.02 | 71.77 | 0.48 ± 0.02 | 0.14 | Se 80% |
| 76.59 | A″ | 76.63 | 76.56 | 0.13 ± 0.02 | 0.03 | Se 87% |
| 79.12 | A′ | 79.89 | 78.41 | 2.93 ± 0.06 | 0.78 | Se 85% |
| 80.52 | A′ | 81.72 | 79.45 | 4.51 ± 0.13 | 1.18 | Se 80% |
| 81.94 | A″ | 82.17 | 81.73 | 0.86 ± 0.01 | 0.22 | Se 89% |
| 84.03 | A′ | 85.17 | 83.02 | 4.27 ± 0.14 | 1.07 | Se 89% |
| 85.58 | A′ | 86.30 | 84.89 | 2.80 ± 0.01 | 0.69 | Se 85% |
| 85.77 | A″ | 85.89 | 85.65 | 0.47 ± 0.01 | 0.12 | Se 83% |
| 90.68 | A′ | 91.80 | 89.64 | 4.28 ± 0.04 | 0.99 | Se 88% |
| 99.03 | A′ | 99.82 | 98.29 | 3.04 ± 0.04 | 0.64 | Se 93% |
| 99.12 | A″ | 99.34 | 98.90 | 0.88 ± 0.01 | 0.19 | Se 80% |
| 100.52 | A″ | 100.68 | 100.35 | 0.66 ± 0.03 | 0.14 | Se 76%, Ti 16% |
| 102.99 | A′ | 103.63 | 102.43 | 2.37 ± 0.09 | 0.48 | Se 88% |
| 105.73 | A″ | 106.09 | 105.42 | 1.35 ± 0.09 | 0.27 | Se 82%, Si 17% |
| 107.46 | A′ | 108.08 | 106.90 | 2.35 ± 0.07 | 0.46 | Se 90% |
| 110.48 | A″ | 111.30 | 109.68 | 3.23 ± 0.02 | 0.61 | Se 86%; stretches Ti–Se |
| 114.35 | A″ | 115.56 | 113.16 | 4.75 ± 0.10 | 0.87 | Se 84%; stretches Ti–Se |
| 114.80 | A′ | 115.26 | 114.39 | 1.72 ± 0.07 | 0.31 | Se 84% |
| 125.23 | A′ | 125.41 | 125.07 | 0.67 ± 0.03 | 0.11 | Se 87% |
| 128.50 | A′ | 128.85 | 128.17 | 1.34 ± 0.01 | 0.22 | Se 86% |
| 130.88 | A′ | 131.55 | 130.24 | 2.59 ± 0.02 | 0.41 | Se 93% |
| 131.46 | A″ | 132.32 | 130.58 | 3.45 ± 0.11 | 0.55 | Se 89% |
| 135.29 | A″ | 136.09 | 134.51 | 3.14 ± 0.05 | 0.49 | Se 90% |
| 138.02 | A′ | 138.43 | 137.63 | 1.58 ± 0.01 | 0.24 | Se 90% |
| 145.10 | A′ | 145.49 | 144.72 | 1.54 ± 0.02 | 0.22 | Se 83% |
| 152.78 | A′ | 153.25 | 152.37 | 1.74 ± 0.07 | 0.24 | Se 86% |
| 158.34 | A′ | 158.67 | 158.05 | 1.24 ± 0.03 | 0.16 | Se 86% |
| 165.45 | A′ | 166.01 | 164.95 | 2.11 ± 0.08 | 0.27 | Se 72%, Si 18% |
| 175.32 | A′ | 176.33 | 174.36 | 3.91 ± 0.01 | 0.47 | Se 90% |
| 175.92 | A′ | 177.26 | 174.63 | 5.24 ± 0.04 | 0.62 | Se 95% |
| 190.55 | A″ | 191.01 | 190.03 | 1.94 ± 0.16 | 0.21 | Ti 61%, Se 39%; stretches Ti–Se |
| 193.40 | A′ | 194.29 | 192.55 | 3.45 ± 0.04 | 0.37 | Se 93% |
| 193.52 | A″ | 194.32 | 192.72 | 3.18 ± 0.06 | 0.34 | Ti 64%, Se 35%; stretches Ti–Se |
| 197.30 | A′ | 198.38 | 196.27 | 4.20 ± 0.03 | 0.45 | Se 94% |
| 198.56 | A′ | 199.38 | 197.80 | 3.12 ± 0.04 | 0.33 | Se 90% |
| 199.25 | A″ | 199.52 | 198.94 | 1.17 ± 0.11 | 0.12 | Ti 65%, Se 35%; stretches Ti–Se |
| 203.94 | A″ | 204.45 | 203.42 | 2.04 ± 0.06 | 0.21 | Ti 67%, Se 33%; stretches Ti–Se |
| 210.72 | A′ | 211.61 | 209.86 | 3.48 ± 0.02 | 0.35 | Se 79%, Ti 20% |
| 220.13 | A″ | 220.55 | 219.87 | 1.35 ± 0.27 | 0.13 | O 90%; bends Si₃O₂ groups |
| 224.02 | A′ | 224.83 | 223.15 | 3.34 ± 0.23 | 0.31 | Se 95% |
| 231.01 | A′ | 232.23 | 229.81 | 4.80 ± 0.07 | 0.44 | Se 59%, Ti 34%; stretches Ti–Se |
| 233.13 | A′ | 234.23 | 232.06 | 4.32 ± 0.06 | 0.39 | Se 78%, Ti 17% |
| 248.31 | A″ | 248.72 | 247.98 | 1.46 ± 0.13 | 0.12 | O 82%, Se 17% |
| 248.97 | A′ | 249.55 | 248.39 | 2.29 ± 0.04 | 0.19 | Se 56%, Ti 32%; stretches Ti–Se |
| 258.46 | A′ | 258.96 | 257.98 | 1.94 ± 0.03 | 0.16 | Se 45%, Ti 29%, Si 15%; stretches Ti–Se |
| 293.71 | A′ | 294.22 | 293.17 | 2.08 ± 0.10 | 0.15 | Ti 68%, Se 30%; stretches Ti–Se |
| 299.58 | A′ | 300.07 | 299.10 | 1.91 ± 0.02 | 0.13 | Ti 58%, Se 30%; stretches Ti–Se |
| 305.93 | A′ | 307.47 | 304.49 | 5.92 ± 0.07 | 0.41 | O 33%, Se 27%, Si 20% |
| 309.60 | A′ | 310.60 | 308.57 | 4.02 ± 0.16 | 0.27 | Ti 74%, Se 22%; stretches Ti–Se |
| 312.31 | A′ | 313.29 | 311.31 | 3.94 ± 0.11 | 0.26 | Ti 70%, Se 23%; stretches Ti–Se |
| 323.71 | A′ | 324.89 | 322.54 | 4.66 ± 0.07 | 0.30 | O 46%, Se 29%, Si 22% |
| 327.33 | A″ | 328.33 | 326.26 | 4.12 ± 0.23 | 0.26 | Si 77%, Se 23%; stretches Si–Se |
| 332.14 | A″ | 333.75 | 330.54 | 6.38 ± 0.17 | 0.40 | Si 76%, Se 24%; stretches Si–Se |
| 335.70 | A″ | 337.36 | 334.04 | 6.59 ± 0.16 | 0.41 | Si 77%, Se 23%; stretches Si–Se |
| 349.06 | A′ | 349.50 | 348.61 | 1.75 ± 0.06 | 0.11 | Ti 69%, Se 30%; stretches Ti–Se |
| 350.43 | A′ | 350.63 | 350.21 | 0.83 ± 0.04 | 0.05 | Ti 69%, Se 30%; stretches Ti–Se |
| 351.98 | A″ | 353.04 | 350.91 | 4.25 ± 0.12 | 0.25 | Si 78%, Se 20%; stretches Si–Se |
| 358.96 | A″ | 360.63 | 357.29 | 6.62 ± 0.16 | 0.39 | Si 78%, Se 21%; stretches Si–Se |
| 379.91 | A″ | 381.54 | 378.28 | 6.47 ± 0.20 | 0.36 | Si 78%, Se 18%; stretches Si–Se |
| 400.07 | A′ | 401.60 | 398.54 | 6.07 ± 0.16 | 0.32 | Si 50%, O 37%; bends Si₃O₂ groups |
| 407.49 | A′ | 408.70 | 406.27 | 4.83 ± 0.14 | 0.25 | Si 77%, Se 21%; stretches Si–Se |
| 432.30 | A′ | 432.94 | 431.64 | 2.59 ± 0.11 | 0.13 | Si 82%, Se 17%; stretches Si–Se |
| 445.56 | A′ | 446.22 | 444.65 | 3.12 ± 0.58 | 0.15 | Si 80%, Se 18%; stretches Si–Se |
| 471.14 | A′ | 472.57 | 469.57 | 5.96 ± 0.41 | 0.27 | Si 82%, Se 16%; stretches Si–Se |
| 487.02 | A′ | 488.39 | 485.63 | 5.47 ± 0.18 | 0.24 | Si 85%, Se 15%; stretches Si–Se |
| 501.38 | A′ | 502.06 | 500.60 | 2.89 ± 0.30 | 0.12 | Si 83%; stretches Si–Se |
| 509.53 | A′ | 510.96 | 508.09 | 5.70 ± 0.16 | 0.23 | Si 84%, Se 15%; stretches Si–Se |
| 517.75 | A′ | 519.02 | 516.30 | 5.40 ± 0.48 | 0.22 | Si 85%; stretches Si–Se |
| 680.10 | A′ | 682.37 | 677.71 | 9.26 ± 0.48 | 0.29 | Si 81%, O 17%; stretches Si–O |
| 712.83 | A′ | 716.18 | 709.28 | 13.71 ± 0.71 | 0.40 | Si 74%, O 26%; stretches Si–O out of phase |
| 1027.21 | A′ | 1024.44 | 1029.52 | -10.09 ± 0.69 | -0.21 | O 75%, Si 25%; stretches Si–O out of phase |
| 1063.88 | A′ | 1061.01 | 1066.35 | -10.60 ± 0.55 | -0.21 | O 79%, Si 21%; stretches Si–O |

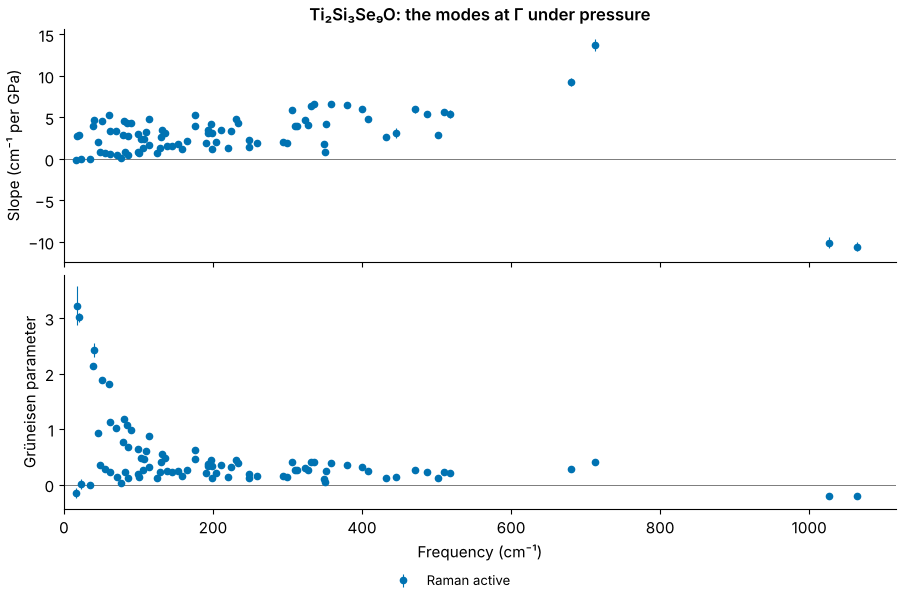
The slope with pressure (top) and the Grüneisen parameter (bottom) of each mode at Γ of polymorph F1 of Ti2Si3Se9O. An error bar is half the difference between the slopes from squeezing and from stretching.

The error bars are numerical, and rounded up. They leave out the functional's own error, which is usually the larger, and all effects of temperature.

```
Our DFT code, r²SCAN+rVV10, the stress and forces of a strained cell: 30 atoms (Cm at rest), 11×6×2 k-points, 500 eV, 18 s (median of 12 runs) on one NVIDIA H100 GPU
Our DFT code, r²SCAN+rVV10, the forces in the squeezed cell: 30 atoms (Cm at rest), 10×5×2 k-points, 500 eV, 6 s (median of 121 runs) on one NVIDIA H100 GPU
Our DFT code, r²SCAN+rVV10, the forces in the stretched cell: 30 atoms (Cm at rest), 10×5×2 k-points, 500 eV, 6 s (median of 121 runs) on one NVIDIA H100 GPU
```

## Molecular dynamics of Ti2Si3Se9O, polymorph F1

Classical molecular dynamics in a learned interatomic potential, by velocity Verlet with stochastic rescaling of the velocities and of the cell, which sample the constant-temperature, constant-pressure ensemble. It asks whether the structure survives heat, where it melts, and how its atoms move. The nuclei are classical, which overstates the heat capacity and the expansion of light or stiffly bound atoms near room temperature, and understates their motion. The potential has no explicit electrons. The runs last tens of picoseconds in small boxes, so surviving them shows that nothing happens quickly, and says nothing of slow decomposition.

Polymorph F1 has several orderings. Only F1-1 was run, and it stands for orderings that have 100% of the weight at 300 K. No run is long enough for the orderings to come to equilibrium, so each keeps the one that it began with unless atoms are seen to move.

### The box

Relaxed again in the learned potential, the cell has 30 atoms, with a = 3.521, b = 7.244 and c = 28.279 Å, α = 85.9°, β = 93.6° and γ = 104.1°. Its volume is 23.239 Å³ per atom, 2.9% less than in r²SCAN+rVV10. This is the smallest cell with its shortest edges, and all directions below refer to it.

| Atom | Element | x | y | z |
| --- | --- | --- | --- | --- |
| 1 | O | 0.2134 | 0.0468 | 0.3799 |
| 2 | O | 0.2360 | 0.1796 | 0.2923 |
| 3 | Si | 0.4556 | 0.3866 | 0.5247 |
| 4 | Si | 0.3246 | 0.2411 | 0.4080 |
| 5 | Si | 0.1544 | 0.9837 | 0.3250 |
| 6 | Si | 0.2527 | 0.2685 | 0.2370 |
| 7 | Si | 0.8157 | 0.7016 | 0.9297 |
| 8 | Si | 0.6193 | 0.4155 | 0.8231 |
| 9 | Ti | 0.1178 | 0.1292 | 0.1064 |
| 10 | Ti | 0.4644 | 0.9078 | 0.0210 |
| 11 | Ti | 0.7416 | 0.7787 | 0.7045 |
| 12 | Ti | 0.0947 | 0.5732 | 0.6162 |
| 13 | Se | 0.0546 | 0.5974 | 0.5118 |
| 14 | Se | 0.3023 | 0.1198 | 0.4848 |
| 15 | Se | 0.9118 | 0.4355 | 0.3882 |
| 16 | Se | 0.5511 | 0.7905 | 0.3117 |
| 17 | Se | 0.8519 | 0.4757 | 0.2282 |
| 18 | Se | 0.1033 | 0.0140 | 0.1926 |
| 19 | Se | 0.7368 | 0.3644 | 0.1092 |
| 20 | Se | 0.4705 | 0.8377 | 0.1034 |
| 21 | Se | 0.0839 | 0.1560 | 0.0119 |
| 22 | Se | 0.8228 | 0.6366 | 0.0090 |
| 23 | Se | 0.4079 | 0.9047 | 0.9111 |
| 24 | Se | 0.6558 | 0.4072 | 0.9045 |
| 25 | Se | 0.7556 | 0.7178 | 0.7935 |
| 26 | Se | 0.0142 | 0.2244 | 0.8041 |
| 27 | Se | 0.3618 | 0.0174 | 0.7062 |
| 28 | Se | 0.0974 | 0.4963 | 0.6985 |
| 29 | Se | 0.7156 | 0.8218 | 0.6094 |
| 30 | Se | 0.4501 | 0.2978 | 0.6024 |

It was repeated 4×2×1 times, which gives 240 atoms and a box 13.6 Å wide at its narrowest. The time step was 2 fs, set by the lightest atom.

### Heating until it flows

Three independent runs began at 100 K and were heated at 20 K/ps at zero pressure, with the cell free to change size and shape. The first run's table has every element. Each row is a mean over 2 ps. An element's order is the projection of its 20 strongest Bragg amplitudes on those of the crystal at rest, Re Σ F(hkl) F₀(hkl)* / Σ |F₀(hkl)|². Vibration lowers it gently, and melting takes it to 0. Its move is the mean squared shift, in Å², of its atoms' mean positions since two rows before. The order counts as lost from where its mean over the atoms stays under 0.25, which sliding layers or turning groups can bring about too. The box flows from where every element's move stays over 1.5 Å².

| T (K) | Enthalpy (meV/atom) | V (Å³/atom) | O order | Si order | Ti order | Se order | Mean order | O move | Si move | Ti move | Se move |
| --- | --- | --- | --- | --- | --- | --- | --- | --- | --- | --- | --- |
| 120 | 0.0 | 23.287 | 0.99 | 0.99 | 0.99 | 0.97 | 0.98 | 0.00 | 0.00 | 0.00 | 0.00 |
| 160 | 9.7 | 23.392 | 0.98 | 0.98 | 0.98 | 0.95 | 0.96 | 0.00 | 0.00 | 0.00 | 0.00 |
| 200 | 21.1 | 23.454 | 0.98 | 0.98 | 0.97 | 0.94 | 0.95 | 0.00 | 0.00 | 0.00 | 0.00 |
| 240 | 31.2 | 23.461 | 0.98 | 0.98 | 0.98 | 0.94 | 0.95 | 0.01 | 0.00 | 0.00 | 0.00 |
| 280 | 40.4 | 23.500 | 0.98 | 0.97 | 0.97 | 0.93 | 0.95 | 0.00 | 0.00 | 0.00 | 0.00 |
| 320 | 54.7 | 23.592 | 0.97 | 0.96 | 0.97 | 0.91 | 0.93 | 0.01 | 0.00 | 0.00 | 0.00 |
| 360 | 58.9 | 23.557 | 0.97 | 0.96 | 0.97 | 0.90 | 0.93 | 0.00 | 0.00 | 0.00 | 0.00 |
| 400 | 74.2 | 23.707 | 0.97 | 0.96 | 0.96 | 0.89 | 0.92 | 0.00 | 0.00 | 0.00 | 0.00 |
| 440 | 82.2 | 23.730 | 0.95 | 0.96 | 0.96 | 0.89 | 0.92 | 0.00 | 0.00 | 0.00 | 0.00 |
| 480 | 91.9 | 23.730 | 0.96 | 0.96 | 0.97 | 0.88 | 0.91 | 0.00 | 0.00 | 0.00 | 0.00 |
| 520 | 103.2 | 23.808 | 0.96 | 0.95 | 0.96 | 0.87 | 0.90 | 0.00 | 0.00 | 0.00 | 0.00 |
| 560 | 115.5 | 23.422 | 0.94 | 0.95 | 0.96 | 0.86 | 0.90 | 0.00 | 0.00 | 0.00 | 0.00 |
| 600 | 125.7 | 23.904 | 0.92 | 0.91 | 0.94 | 0.83 | 0.86 | 0.03 | 0.01 | 0.00 | 0.01 |
| 640 | 142.4 | 24.048 | 0.95 | 0.92 | 0.93 | 0.81 | 0.85 | 0.04 | 0.01 | 0.02 | 0.02 |
| 680 | 155.5 | 24.001 | 0.94 | 0.93 | 0.92 | 0.81 | 0.86 | 0.01 | 0.00 | 0.00 | 0.01 |
| 720 | 155.8 | 24.214 | 0.93 | 0.92 | 0.93 | 0.81 | 0.85 | 0.00 | 0.00 | 0.00 | 0.00 |
| 760 | 165.6 | 24.309 | 0.94 | 0.93 | 0.94 | 0.82 | 0.87 | 0.01 | 0.01 | 0.01 | 0.01 |
| 800 | 180.9 | 24.192 | 0.93 | 0.93 | 0.94 | 0.82 | 0.87 | 0.01 | 0.01 | 0.01 | 0.01 |
| 840 | 196.7 | 24.004 | 0.93 | 0.93 | 0.94 | 0.81 | 0.86 | 0.01 | 0.01 | 0.01 | 0.01 |
| 880 | 197.4 | 23.845 | 0.94 | 0.94 | 0.95 | 0.84 | 0.88 | 0.02 | 0.01 | 0.01 | 0.01 |
| 920 | 219.0 | 24.116 | 0.94 | 0.93 | 0.92 | 0.80 | 0.85 | 0.01 | 0.00 | 0.00 | 0.01 |
| 960 | 231.7 | 24.432 | 0.92 | 0.90 | 0.90 | 0.74 | 0.81 | 0.03 | 0.01 | 0.02 | 0.02 |
| 1000 | 224.5 | 24.512 | 0.91 | 0.90 | 0.91 | 0.75 | 0.81 | 0.04 | 0.01 | 0.01 | 0.01 |
| 1040 | 230.9 | 23.951 | 0.91 | 0.90 | 0.91 | 0.77 | 0.82 | 0.01 | 0.00 | 0.01 | 0.01 |
| 1080 | 258.5 | 24.036 | 0.92 | 0.91 | 0.92 | 0.78 | 0.83 | 0.01 | 0.01 | 0.02 | 0.01 |
| 1120 | 279.3 | 24.368 | 0.92 | 0.90 | 0.91 | 0.76 | 0.82 | 0.03 | 0.02 | 0.02 | 0.02 |
| 1160 | 274.0 | 24.264 | 0.90 | 0.90 | 0.90 | 0.74 | 0.80 | 0.00 | 0.01 | 0.01 | 0.01 |
| 1200 | 280.0 | 24.096 | 0.88 | 0.87 | 0.90 | 0.70 | 0.77 | 0.01 | 0.01 | 0.01 | 0.01 |
| 1240 | 300.3 | 24.569 | 0.84 | 0.83 | 0.87 | 0.66 | 0.73 | 0.04 | 0.02 | 0.02 | 0.02 |
| 1280 | 322.4 | 25.115 | 0.87 | 0.83 | 0.84 | 0.61 | 0.70 | 0.09 | 0.04 | 0.03 | 0.04 |
| 1320 | 343.5 | 25.044 | 0.87 | 0.85 | 0.84 | 0.62 | 0.71 | 0.02 | 0.01 | 0.01 | 0.01 |
| 1360 | 339.9 | 24.915 | 0.84 | 0.82 | 0.86 | 0.64 | 0.72 | 0.04 | 0.03 | 0.03 | 0.04 |
| 1400 | 347.1 | 24.622 | 0.82 | 0.78 | 0.82 | 0.57 | 0.67 | 0.04 | 0.02 | 0.03 | 0.03 |
| 1440 | 363.7 | 24.431 | 0.81 | 0.80 | 0.85 | 0.60 | 0.69 | 0.04 | 0.02 | 0.03 | 0.03 |
| 1480 | 371.9 | 24.306 | 0.78 | 0.77 | 0.81 | 0.59 | 0.66 | 0.02 | 0.04 | 0.02 | 0.02 |
| 1520 | 379.7 | 24.511 | 0.86 | 0.82 | 0.84 | 0.63 | 0.71 | 0.03 | 0.03 | 0.02 | 0.02 |
| 1560 | 406.4 | 24.984 | 0.83 | 0.79 | 0.82 | 0.57 | 0.67 | 0.04 | 0.03 | 0.03 | 0.03 |
| 1600 | 408.5 | 24.878 | 0.85 | 0.83 | 0.83 | 0.61 | 0.70 | 0.05 | 0.03 | 0.01 | 0.03 |
| 1640 | 414.0 | 24.759 | 0.85 | 0.82 | 0.83 | 0.60 | 0.69 | 0.01 | 0.03 | 0.03 | 0.02 |
| 1680 | 422.4 | 24.579 | 0.83 | 0.81 | 0.82 | 0.58 | 0.67 | 0.08 | 0.04 | 0.02 | 0.03 |
| 1720 | 449.2 | 25.000 | 0.86 | 0.80 | 0.82 | 0.55 | 0.66 | 0.05 | 0.03 | 0.04 | 0.05 |
| 1760 | 464.7 | 25.340 | 0.81 | 0.75 | 0.81 | 0.53 | 0.63 | 0.06 | 0.05 | 0.07 | 0.08 |
| 1800 | 451.1 | 25.266 | 0.87 | 0.82 | 0.82 | 0.57 | 0.67 | 0.02 | 0.01 | 0.03 | 0.03 |
| 1840 | 465.0 | 25.104 | 0.86 | 0.84 | 0.81 | 0.58 | 0.68 | 0.04 | 0.04 | 0.04 | 0.05 |
| 1880 | 500.2 | 25.106 | 0.81 | 0.73 | 0.71 | 0.50 | 0.60 | 0.09 | 0.11 | 0.30 | 0.11 |
| 1920 | 540.6 | 25.621 | 0.78 | 0.64 | 0.57 | 0.41 | 0.50 | 0.17 | 0.43 | 0.83 | 0.28 |
| 1960 | 554.0 | 25.996 | 0.79 | 0.60 | 0.52 | 0.36 | 0.45 | 0.08 | 0.54 | 0.51 | 0.33 |
| 2000 | 620.0 | 26.450 | 0.71 | 0.39 | 0.33 | 0.17 | 0.27 | 0.12 | 1.09 | 1.23 | 1.15 |
| 2040 | 636.6 | 26.713 | 0.75 | 0.41 | 0.27 | 0.16 | 0.26 | 0.25 | 1.42 | 2.21 | 2.33 |
| 2080 | 681.1 | 26.847 | 0.70 | 0.30 | 0.16 | 0.07 | 0.17 | 0.29 | 1.79 | 3.29 | 3.91 |
| 2120 | 730.1 | 28.262 | 0.53 | 0.13 | 0.16 | 0.03 | 0.10 | 1.50 | 2.95 | 3.76 | 4.65 |
| 2160 | 747.9 | 30.261 | 0.33 | 0.06 | 0.05 | 0.00 | 0.04 | 4.66 | 4.24 | 7.90 | 7.41 |
| 2200 | 779.3 | 29.847 | 0.41 | 0.11 | 0.06 | 0.00 | 0.06 | 2.87 | 6.03 | 6.20 | 8.11 |
| 2240 | 774.9 | 28.949 | 0.38 | 0.08 | 0.03 | 0.00 | 0.05 | 2.39 | 8.52 | 12.92 | 10.84 |
| 2280 | 806.4 | 29.438 | 0.42 | 0.12 | -0.01 | 0.01 | 0.06 | 3.19 | 12.54 | 19.23 | 14.96 |
| 2320 | 860.4 | 30.038 | 0.48 | 0.03 | 0.00 | 0.01 | 0.05 | 2.49 | 13.59 | 13.42 | 14.01 |
| 2360 | 891.2 | 30.329 | 0.24 | 0.01 | 0.00 | 0.01 | 0.02 | 5.98 | 16.29 | 12.63 | 16.26 |
| 2400 | 909.4 | 30.352 | 0.02 | -0.04 | 0.01 | 0.00 | -0.01 | 7.28 | 18.72 | 18.46 | 22.18 |
| 2440 | 955.4 | 29.163 | 0.01 | -0.03 | -0.02 | 0.01 | 0.00 | 7.86 | 20.95 | 20.71 | 23.46 |
| 2480 | 924.4 | 28.883 | -0.04 | -0.03 | 0.00 | 0.01 | 0.00 | 1.74 | 17.16 | 23.10 | 21.69 |
| 2520 | 995.4 | 30.176 | -0.02 | -0.03 | -0.03 | 0.01 | 0.00 | 2.42 | 18.42 | 20.05 | 22.56 |

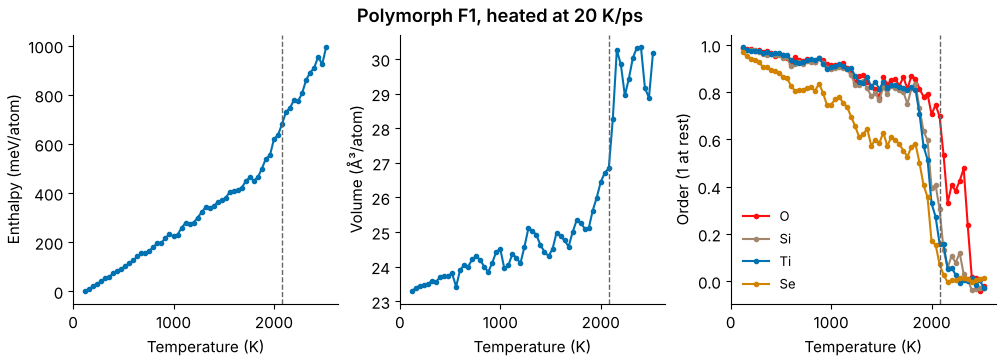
The enthalpy (from the first point), volume and each element's order as polymorph F1 is heated at 20 K/ps in the learned potential. The dashed line, at 2080 K, is where the order's mean over the atoms falls under 0.25 for good.

Heated at 20 K/ps, the crystal lost its order at about 2080 K, and all its atoms flowed from about 2160 K. A perfect crystal with no surface superheats at this rate, so it would melt below where it flowed.

Another run, with the order's mean over the atoms, and the least move among the elements:

| T (K) | Enthalpy (meV/atom) | V (Å³/atom) | Mean order | Move |
| --- | --- | --- | --- | --- |
| 120 | 0.0 | 23.358 | 0.97 | 0.00 |
| 160 | 8.7 | 23.280 | 0.97 | 0.00 |
| 200 | 21.1 | 23.348 | 0.96 | 0.00 |
| 240 | 32.4 | 23.438 | 0.95 | 0.00 |
| 280 | 43.8 | 23.356 | 0.95 | 0.00 |
| 320 | 51.0 | 23.483 | 0.95 | 0.00 |
| 360 | 63.7 | 23.281 | 0.95 | 0.00 |
| 400 | 68.1 | 23.439 | 0.94 | 0.00 |
| 440 | 82.6 | 23.625 | 0.92 | 0.01 |
| 480 | 93.6 | 23.650 | 0.90 | 0.00 |
| 520 | 103.8 | 23.766 | 0.89 | 0.00 |
| 560 | 114.1 | 23.759 | 0.89 | 0.00 |
| 600 | 133.0 | 24.076 | 0.87 | 0.00 |
| 640 | 142.1 | 24.088 | 0.85 | 0.00 |
| 680 | 145.9 | 23.980 | 0.85 | 0.00 |
| 720 | 160.0 | 24.137 | 0.84 | 0.00 |
| 760 | 163.8 | 24.071 | 0.83 | 0.00 |
| 800 | 185.7 | 24.127 | 0.81 | 0.00 |
| 840 | 201.8 | 23.913 | 0.79 | 0.01 |
| 880 | 197.9 | 24.093 | 0.83 | 0.01 |
| 920 | 214.2 | 23.975 | 0.81 | 0.01 |
| 960 | 226.0 | 24.481 | 0.81 | 0.00 |
| 1000 | 230.4 | 24.236 | 0.82 | 0.00 |
| 1040 | 240.0 | 24.057 | 0.80 | 0.01 |
| 1080 | 257.4 | 24.330 | 0.80 | 0.01 |
| 1120 | 269.0 | 24.411 | 0.80 | 0.00 |
| 1160 | 279.4 | 24.157 | 0.79 | 0.00 |
| 1200 | 289.5 | 24.212 | 0.78 | 0.00 |
| 1240 | 331.7 | 24.791 | 0.74 | 0.02 |
| 1280 | 334.9 | 24.569 | 0.74 | 0.01 |
| 1320 | 338.7 | 24.932 | 0.72 | 0.01 |
| 1360 | 342.7 | 24.767 | 0.75 | 0.01 |
| 1400 | 349.3 | 24.628 | 0.74 | 0.02 |
| 1440 | 361.7 | 24.839 | 0.72 | 0.01 |
| 1480 | 374.5 | 25.033 | 0.67 | 0.04 |
| 1520 | 404.9 | 25.250 | 0.65 | 0.02 |
| 1560 | 403.8 | 24.884 | 0.69 | 0.04 |
| 1600 | 416.1 | 25.177 | 0.70 | 0.04 |
| 1640 | 425.6 | 25.288 | 0.69 | 0.04 |
| 1680 | 442.2 | 25.383 | 0.66 | 0.04 |
| 1720 | 450.4 | 25.205 | 0.68 | 0.03 |
| 1760 | 468.8 | 25.044 | 0.69 | 0.02 |
| 1800 | 486.9 | 24.967 | 0.66 | 0.04 |
| 1840 | 509.7 | 25.243 | 0.59 | 0.05 |
| 1880 | 510.3 | 25.544 | 0.62 | 0.07 |
| 1920 | 534.6 | 26.263 | 0.51 | 0.08 |
| 1960 | 550.0 | 26.179 | 0.40 | 0.16 |
| 2000 | 547.1 | 25.558 | 0.48 | 0.27 |
| 2040 | 550.7 | 25.960 | 0.49 | 0.20 |
| 2080 | 603.5 | 26.189 | 0.53 | 0.35 |
| 2120 | 670.6 | 26.728 | 0.30 | 0.55 |
| 2160 | 729.2 | 27.408 | 0.20 | 0.24 |
| 2200 | 783.1 | 27.294 | 0.09 | 1.40 |
| 2240 | 857.9 | 28.029 | 0.07 | 1.47 |
| 2280 | 914.6 | 29.439 | 0.03 | 1.76 |
| 2320 | 929.8 | 29.651 | 0.02 | 5.23 |
| 2360 | 927.8 | 30.026 | 0.02 | 7.68 |
| 2400 | 942.1 | 29.877 | 0.00 | 6.12 |
| 2440 | 988.4 | 30.119 | 0.01 | 6.41 |
| 2480 | 1013.7 | 30.672 | 0.01 | 11.39 |

Another run, with the order's mean over the atoms, and the least move among the elements:

| T (K) | Enthalpy (meV/atom) | V (Å³/atom) | Mean order | Move |
| --- | --- | --- | --- | --- |
| 120 | 0.0 | 23.346 | 0.97 | 0.00 |
| 160 | 8.2 | 23.342 | 0.97 | 0.00 |
| 200 | 19.6 | 23.302 | 0.96 | 0.00 |
| 240 | 31.6 | 23.337 | 0.96 | 0.00 |
| 280 | 41.2 | 23.501 | 0.95 | 0.00 |
| 320 | 51.1 | 23.517 | 0.95 | 0.00 |
| 360 | 60.8 | 23.599 | 0.94 | 0.00 |
| 400 | 72.0 | 23.633 | 0.92 | 0.00 |
| 440 | 84.0 | 23.464 | 0.92 | 0.00 |
| 480 | 94.0 | 23.607 | 0.91 | 0.00 |
| 520 | 110.5 | 23.675 | 0.90 | 0.00 |
| 560 | 111.4 | 23.636 | 0.91 | 0.00 |
| 600 | 121.6 | 23.883 | 0.88 | 0.00 |
| 640 | 140.5 | 23.867 | 0.86 | 0.01 |
| 680 | 147.4 | 24.110 | 0.85 | 0.00 |
| 720 | 157.6 | 23.990 | 0.85 | 0.00 |
| 760 | 170.3 | 23.747 | 0.86 | 0.01 |
| 800 | 174.2 | 24.041 | 0.83 | 0.00 |
| 840 | 192.6 | 24.169 | 0.80 | 0.01 |
| 880 | 202.2 | 24.065 | 0.80 | 0.00 |
| 920 | 208.2 | 24.122 | 0.79 | 0.01 |
| 960 | 216.8 | 23.967 | 0.80 | 0.01 |
| 1000 | 240.1 | 23.967 | 0.78 | 0.01 |
| 1040 | 239.1 | 24.054 | 0.78 | 0.01 |
| 1080 | 269.0 | 24.293 | 0.78 | 0.01 |
| 1120 | 264.9 | 24.173 | 0.78 | 0.01 |
| 1160 | 280.5 | 24.049 | 0.76 | 0.01 |
| 1200 | 292.6 | 24.392 | 0.73 | 0.01 |
| 1240 | 306.1 | 24.883 | 0.70 | 0.01 |
| 1280 | 321.0 | 25.033 | 0.68 | 0.02 |
| 1320 | 330.6 | 25.114 | 0.64 | 0.03 |
| 1360 | 343.9 | 25.074 | 0.70 | 0.01 |
| 1400 | 346.0 | 24.887 | 0.72 | 0.03 |
| 1440 | 369.6 | 25.039 | 0.70 | 0.04 |
| 1480 | 401.1 | 25.330 | 0.65 | 0.02 |
| 1520 | 394.3 | 25.022 | 0.66 | 0.02 |
| 1560 | 394.7 | 25.008 | 0.68 | 0.02 |
| 1600 | 404.8 | 24.812 | 0.64 | 0.03 |
| 1640 | 417.1 | 24.920 | 0.61 | 0.02 |
| 1680 | 429.4 | 25.227 | 0.64 | 0.03 |
| 1720 | 446.9 | 25.417 | 0.58 | 0.03 |
| 1760 | 464.5 | 25.307 | 0.65 | 0.04 |
| 1800 | 468.1 | 25.591 | 0.65 | 0.06 |
| 1840 | 509.6 | 25.705 | 0.59 | 0.01 |
| 1880 | 525.0 | 26.130 | 0.47 | 0.18 |
| 1920 | 535.4 | 25.779 | 0.31 | 0.15 |
| 1960 | 587.0 | 26.266 | 0.28 | 0.36 |
| 2000 | 612.5 | 26.649 | 0.28 | 0.18 |
| 2040 | 610.8 | 26.606 | 0.26 | 0.25 |
| 2080 | 622.8 | 27.193 | 0.16 | 1.05 |
| 2120 | 687.6 | 27.827 | 0.13 | 1.27 |
| 2160 | 712.2 | 28.400 | 0.11 | 0.71 |
| 2200 | 788.1 | 28.861 | 0.08 | 1.41 |
| 2240 | 848.2 | 29.229 | 0.08 | 4.68 |
| 2280 | 881.8 | 28.875 | 0.05 | 2.19 |
| 2320 | 869.6 | 29.684 | 0.05 | 1.33 |
| 2360 | 903.0 | 29.798 | 0.02 | 3.38 |
| 2400 | 919.9 | 29.478 | 0.02 | 5.85 |
| 2440 | 974.9 | 30.259 | 0.02 | 3.76 |
| 2480 | 997.8 | 29.553 | 0.02 | 3.85 |
| 2520 | 1050.8 | 30.501 | 0.01 | 6.72 |

Read in the same way, the runs give:

| Run | Order lost (K) | Flows (K) |
| --- | --- | --- |
| 1 | 2080 | 2160 |
| 2 | 2160 | 2280 |
| 3 | 2080 | 2360 |

Over 3 independent heating runs the order was lost at 2107 ± 27 K. That error is the runs' scatter, and leaves out the potential's own. It is the standard error of the mean, or half the step between rows if that is larger.

### The crystal beside its own melt

A second copy of the box was melted, and cooled to 1640 K. That melt and the crystal were each followed there for 8 ps at zero pressure. The enthalpy is from the crystal at rest. Errors are from five blocks, and are doubled, since blocks so short are correlated.

|  | Enthalpy (meV/atom) | V (Å³/atom) |
| --- | --- | --- |
| Crystal | 456.6 ± 4.2 | 24.985 ± 0.259 |
| Melt | 645.8 ± 11.0 | 29.379 ± 0.160 |

So the heat of melting at that temperature is 645.8 − 456.6 = 189 ± 12 meV per atom, and the volume changes by 29.379/24.985 − 1 = 18%. A melt that is thick at that temperature may not have had time to settle, which those errors leave out.

A surface takes away the barrier to melting, so such a melt was stacked on a slab of the crystal 27.8 Å thick, cut across the a axis where that leaves the least dipole. That gave 720 atoms, 45.2 Å long, with two interfaces of 428 Å². Copies settled for 4 ps at each temperature and then ran for 40 ps at zero pressure. Melting takes up heat and freezing gives it out, so the enthalpy shows which side grows. The table has it in meV per atom, from the mean of each run's first three values.

| Time (ps) | 1320 K | 1490 K | 1650 K | 1820 K | 1980 K | 2150 K |
| --- | --- | --- | --- | --- | --- | --- |
| 1 | 4.3 | 4.0 | 2.2 | -3.7 | -18.8 | -20.7 |
| 3 | 1.1 | -0.9 | -5.7 | 2.5 | 7.0 | 6.1 |
| 5 | -5.4 | -3.1 | 3.5 | 1.2 | 11.8 | 14.6 |
| 7 | 2.0 | -7.2 | 1.1 | -6.1 | 33.8 | 22.6 |
| 9 | 8.6 | 0.1 | -7.6 | -11.1 | 24.3 | 33.0 |
| 11 | 5.0 | -15.1 | 1.1 | 10.7 | 28.8 | 29.9 |
| 13 | -2.9 | -9.5 | 4.4 | 36.2 | 31.8 | 41.9 |
| 15 | 7.4 | -17.4 | 2.2 | 15.8 | 38.3 | 58.5 |
| 17 | -2.4 | -13.3 | -0.5 | 25.6 | 39.7 | 40.9 |
| 19 | -3.2 | -17.3 | 2.3 | 70.8 | 37.9 | 41.2 |
| 21 | -6.6 | -18.6 | 6.4 | 62.0 | 42.7 | 49.1 |
| 23 | -6.4 | -2.9 | 25.5 | 47.9 | 28.8 | 38.8 |
| 25 | -6.7 | -9.2 | 24.3 | 32.4 | 60.3 | 62.4 |
| 27 | -8.2 | 0.0 | 22.4 | 48.6 | 58.9 | 52.2 |
| 29 | -1.8 | -5.0 | 24.8 | 43.2 | 49.9 | 61.8 |
| 31 | -10.6 | -0.5 | 16.0 | 56.8 | 35.7 | 54.6 |
| 33 | -7.4 | -8.0 | 27.7 | 59.2 | 40.1 | 83.9 |
| 35 | -11.7 | -7.1 | 28.1 | 41.5 | 43.2 | 72.5 |
| 37 | -5.5 | -10.0 | 30.8 | 33.2 | 58.2 | 61.2 |
| 39 | -8.6 | -18.9 | 21.7 | 49.4 | 63.5 | 62.5 |

The mean of the last three values, over the heat of melting of 189 meV per atom, is the run's rise, which is about the share of the box that melted between those times. It misses what melted sooner, so it can be small in a hot run whose slab has gone. Its error is from the scatter between successive values, taken 1.6 times since they are correlated. The table also gives the share of each element's atoms in the slab that ended within 1.5 Å of where they began, and the share of the melt's atoms within 0.7 Å of the crystal's lattice, carried on beyond its faces, at the start and at the end. A run melts if its rise is over 6% and over twice its error. If instead no element kept 30% of its places, its slab counts as gone, by melting while it settled, provided that a colder run melted. Otherwise it has only left its places, as sliding would do too. It grows if half the melt ends on the lattice, or if the enthalpy fell by 6% and the share on the lattice rose by 10 points, since a cold melt also gives out heat by relaxing.

| T (K) | Rise (%) | O kept (%) | Si kept (%) | Ti kept (%) | Se kept (%) | Melt on the lattice (%) | Verdict |
| --- | --- | --- | --- | --- | --- | --- | --- |
| 1320 | -5 ± 3 | 94 | 93 | 91 | 92 | 4 to 3 | steady |
| 1490 | -6 ± 4 | 91 | 88 | 83 | 87 | 3 to 5 | steady |
| 1650 | 14 ± 4 | 78 | 61 | 38 | 48 | 4 to 4 | melts |
| 1820 | 22 ± 8 | 62 | 26 | 2 | 12 | 3 to 2 | melts |
| 1980 | 29 ± 6 | 25 | 8 | 0 | 5 | 2 to 2 | melts |
| 2150 | 35 ± 7 | 6 | 2 | 0 | 1 | 1 to 2 | melts |

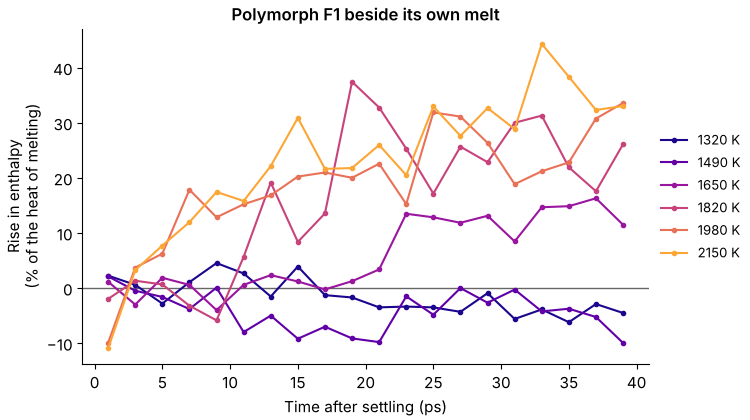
The enthalpy of a box of polymorph F1 and its melt against time, at 6 temperatures, from each run's start and as a share of the heat of melting. A rising line is melting, and a falling one is growth or a relaxing melt. A level line is a slab that neither melts nor grows, or one that has already gone.

Beside its own melt it melted from 1650 K, and at 1490 K did not clearly melt in 40 ps. It was never seen to grow, so the melting point may be well below 1650 K, and below runs in which the slab stood. A complex crystal grows far more slowly than it melts, and a slab this thin can melt a little below the bulk. This is melting to a liquid of the same composition, and a real sample may first split into other compounds, which takes longer than any of these runs.

### Runs at fixed temperatures

Independent runs began from the crystal at rest. Each settled for 10 ps and was measured for 20 ps at zero pressure, and then ran for 20 ps in its mean cell with a weak thermostat, so that the vibrations are undisturbed. The temperatures were chosen from the runs above. The enthalpy is measured from the crystal at rest, and errors are from five blocks.

| T set (K) | T found (K) | Enthalpy (meV/atom) | V (Å³/atom) | a (Å) | b (Å) | c (Å) | α (°) | β (°) | γ (°) |
| --- | --- | --- | --- | --- | --- | --- | --- | --- | --- |
| 300 | 300 | 78.3 ± 0.4 | 23.502 ± 0.033 | 3.528 ± 0.002 | 7.281 ± 0.019 | 28.412 ± 0.034 | 85.83 ± 0.13 | 93.40 ± 0.19 | 104.17 ± 0.24 |
| 600 | 599 | 158.0 ± 1.2 | 23.694 ± 0.080 | 3.537 ± 0.003 | 7.291 ± 0.023 | 28.506 ± 0.068 | 85.28 ± 0.17 | 93.57 ± 0.08 | 103.73 ± 0.11 |
| 900 | 908 | 243.0 ± 3.0 | 24.223 ± 0.086 | 3.550 ± 0.002 | 7.359 ± 0.031 | 28.804 ± 0.043 | 86.21 ± 0.27 | 93.79 ± 0.19 | 104.23 ± 0.17 |
| 1225 | 1210 | 328.3 ± 3.9 | 24.638 ± 0.076 | 3.541 ± 0.005 | 7.448 ± 0.016 | 29.017 ± 0.091 | 86.74 ± 0.14 | 93.01 ± 0.24 | 104.42 ± 0.25 |
| 1525 | 1503 | 415.6 ± 2.7 | 24.935 ± 0.070 | 3.555 ± 0.005 | 7.464 ± 0.032 | 28.889 ± 0.087 | 85.82 ± 0.34 | 94.69 ± 0.22 | 101.09 ± 0.59 |

A run that is still changing shows a drift. These are successive tenths of each measured stretch, as the enthalpy in meV per atom and V in Å³ per atom.

| Tenth | 300 K | 600 K | 900 K | 1225 K | 1525 K |
| --- | --- | --- | --- | --- | --- |
| 1 | 78.1, 23.580 | 156.9, 23.692 | 242.2, 24.134 | 316.5, 24.477 | 422.2, 25.437 |
| 2 | 77.9, 23.556 | 157.1, 23.570 | 237.2, 24.100 | 318.8, 24.503 | 417.8, 24.791 |
| 3 | 77.6, 23.359 | 160.9, 23.608 | 238.5, 23.931 | 323.5, 24.832 | 411.1, 24.691 |
| 4 | 79.4, 23.526 | 150.3, 23.677 | 227.9, 23.956 | 320.0, 24.805 | 412.8, 24.772 |
| 5 | 78.0, 23.340 | 153.6, 24.035 | 243.7, 24.334 | 336.9, 24.572 | 409.4, 24.993 |
| 6 | 76.5, 23.471 | 158.7, 23.987 | 244.0, 24.424 | 320.1, 24.643 | 414.4, 24.862 |
| 7 | 78.3, 23.504 | 156.4, 23.665 | 245.7, 24.339 | 337.2, 24.776 | 412.7, 25.065 |
| 8 | 78.0, 23.582 | 167.0, 23.475 | 253.3, 24.448 | 334.2, 24.843 | 407.6, 25.059 |
| 9 | 78.8, 23.646 | 161.1, 23.550 | 256.7, 24.545 | 331.9, 24.519 | 432.3, 24.802 |
| 10 | 80.8, 23.454 | 158.4, 23.687 | 240.9, 24.024 | 343.6, 24.406 | 415.5, 24.875 |

Straight lines were put through the runs at 300, 600, 900 and 1225 K. They take the two coldest runs, and further ones for as long as the framework stands, no element diffuses and the relaxed frame stays within 3 meV per atom of the coldest's (below). A line's slope is Σ (T − T̄) y / Σ (T − T̄)², where T is the temperature found and Σ (T − T̄)² = 461793 K². With y = ln V, the volume's expansion is 24.894/461793 = 54 ± 6 × 10⁻⁶/K. The same for a, b and c gives 5 ± 3, 25 ± 6 and 24 ± 3 × 10⁻⁶/K. With y the enthalpy in meV, the heat capacity is 126853/461793 = 0.2747 meV/K per atom, or 3.19 ± 0.05 k. The errors are from the blocks' errors, or from the points' scatter about the line where that is larger. These are means over that range with classical nuclei, and a classical harmonic crystal has exactly 3 k.

### Whether it survives

The last frame of each run was relaxed at 0 K, cell and all. A crystal that only vibrated returns to its starting energy, one that gathered defects ends above it, and an end below it is a lower structure or distortion that this box can hold. The framework counts as standing if the order's mean over the atoms is over 0.2 and some element's is over 0.3.

| T (K) | O order | Si order | Ti order | Se order | Mean order | Relaxed energy (meV/atom) | Relaxed V (Å³/atom) | Atoms off their sites |
| --- | --- | --- | --- | --- | --- | --- | --- | --- |
| 300 | 0.98 | 0.97 | 0.97 | 0.91 | 0.93 | 0.0 | 23.251 | 0 |
| 600 | 0.95 | 0.94 | 0.96 | 0.87 | 0.90 | 0.0 | 23.236 | 0 |
| 900 | 0.89 | 0.88 | 0.91 | 0.74 | 0.80 | 0.0 | 23.251 | 0 |
| 1225 | 0.88 | 0.86 | 0.89 | 0.69 | 0.76 | 0.0 | 23.250 | 0 |
| 1525 | 0.85 | 0.82 | 0.82 | 0.59 | 0.68 | 3.5 | 23.256 | 1 Si |

The framework stood for 50 ps at 300, 600, 900, 1225 and 1525 K. Relaxed at 0 K, the last frame from 300, 600, 900 and 1225 K returned to the starting structure. That from 1525 K ended 3.5 meV per atom above the starting structure, with 1 atom more than 0.7 Å from any starting site of its element. No element's own diffusion was resolved while the framework stood.

### Thermal motion

The atoms' paths were followed over the last 40 ps of each run.

The mean squared displacement of O, in Å²:

| Time (ps) | 300 K | 600 K | 900 K | 1225 K | 1525 K |
| --- | --- | --- | --- | --- | --- |
| 0.05 | 0.048 | 0.093 | 0.146 | 0.195 | 0.240 |
| 0.10 | 0.057 | 0.114 | 0.187 | 0.246 | 0.300 |
| 0.15 | 0.079 | 0.153 | 0.255 | 0.340 | 0.398 |
| 0.25 | 0.093 | 0.178 | 0.314 | 0.441 | 0.490 |
| 0.45 | 0.103 | 0.176 | 0.335 | 0.503 | 0.546 |
| 0.75 | 0.116 | 0.201 | 0.387 | 0.589 | 0.625 |
| 1.35 | 0.091 | 0.177 | 0.352 | 0.520 | 0.610 |
| 2.30 | 0.102 | 0.184 | 0.319 | 0.488 | 0.439 |
| 4.00 | 0.102 | 0.191 | 0.309 | 0.531 | 0.519 |
| 6.00 | 0.095 | 0.163 | 0.301 | 0.582 | 0.601 |
| 8.00 | 0.088 | 0.151 | 0.321 | 0.542 | 0.625 |
| 10.00 | 0.093 | 0.145 | 0.341 | 0.533 | 0.624 |
| 12.00 | 0.104 | 0.196 | 0.407 | 0.509 | 0.615 |
| 14.00 | 0.080 | 0.170 | 0.356 | 0.491 | 0.582 |
| 16.00 | 0.108 | 0.159 | 0.315 | 0.527 | 0.572 |

The mean squared displacement of Si, in Å²:

| Time (ps) | 300 K | 600 K | 900 K | 1225 K | 1525 K |
| --- | --- | --- | --- | --- | --- |
| 0.05 | 0.021 | 0.044 | 0.070 | 0.096 | 0.119 |
| 0.10 | 0.038 | 0.073 | 0.113 | 0.151 | 0.186 |
| 0.15 | 0.052 | 0.101 | 0.163 | 0.223 | 0.277 |
| 0.25 | 0.067 | 0.122 | 0.202 | 0.283 | 0.348 |
| 0.45 | 0.078 | 0.123 | 0.223 | 0.331 | 0.415 |
| 0.75 | 0.083 | 0.125 | 0.245 | 0.373 | 0.456 |
| 1.35 | 0.061 | 0.112 | 0.212 | 0.326 | 0.472 |
| 2.30 | 0.078 | 0.118 | 0.206 | 0.310 | 0.340 |
| 4.00 | 0.072 | 0.118 | 0.203 | 0.345 | 0.401 |
| 6.00 | 0.069 | 0.107 | 0.198 | 0.342 | 0.437 |
| 8.00 | 0.059 | 0.098 | 0.216 | 0.334 | 0.459 |
| 10.00 | 0.062 | 0.109 | 0.216 | 0.300 | 0.446 |
| 12.00 | 0.075 | 0.122 | 0.247 | 0.293 | 0.466 |
| 14.00 | 0.057 | 0.105 | 0.205 | 0.324 | 0.432 |
| 16.00 | 0.066 | 0.105 | 0.206 | 0.342 | 0.426 |

The mean squared displacement of Ti, in Å²:

| Time (ps) | 300 K | 600 K | 900 K | 1225 K | 1525 K |
| --- | --- | --- | --- | --- | --- |
| 0.05 | 0.025 | 0.053 | 0.080 | 0.108 | 0.135 |
| 0.10 | 0.042 | 0.088 | 0.142 | 0.197 | 0.257 |
| 0.15 | 0.058 | 0.117 | 0.191 | 0.263 | 0.345 |
| 0.25 | 0.070 | 0.135 | 0.233 | 0.326 | 0.443 |
| 0.45 | 0.083 | 0.138 | 0.251 | 0.359 | 0.516 |
| 0.75 | 0.090 | 0.119 | 0.252 | 0.365 | 0.553 |
| 1.35 | 0.063 | 0.119 | 0.225 | 0.352 | 0.590 |
| 2.30 | 0.084 | 0.122 | 0.230 | 0.311 | 0.417 |
| 4.00 | 0.078 | 0.127 | 0.225 | 0.333 | 0.480 |
| 6.00 | 0.073 | 0.121 | 0.207 | 0.366 | 0.517 |
| 8.00 | 0.063 | 0.115 | 0.242 | 0.340 | 0.521 |
| 10.00 | 0.063 | 0.119 | 0.246 | 0.319 | 0.530 |
| 12.00 | 0.073 | 0.132 | 0.224 | 0.335 | 0.538 |
| 14.00 | 0.073 | 0.128 | 0.237 | 0.321 | 0.544 |
| 16.00 | 0.071 | 0.115 | 0.236 | 0.344 | 0.528 |

The mean squared displacement of Se, in Å²:

| Time (ps) | 300 K | 600 K | 900 K | 1225 K | 1525 K |
| --- | --- | --- | --- | --- | --- |
| 0.05 | 0.020 | 0.040 | 0.061 | 0.081 | 0.099 |
| 0.10 | 0.053 | 0.107 | 0.166 | 0.221 | 0.274 |
| 0.15 | 0.076 | 0.150 | 0.239 | 0.322 | 0.403 |
| 0.25 | 0.090 | 0.172 | 0.283 | 0.394 | 0.499 |
| 0.45 | 0.094 | 0.159 | 0.281 | 0.407 | 0.540 |
| 0.75 | 0.099 | 0.149 | 0.293 | 0.433 | 0.569 |
| 1.35 | 0.077 | 0.146 | 0.259 | 0.397 | 0.588 |
| 2.30 | 0.099 | 0.151 | 0.263 | 0.372 | 0.440 |
| 4.00 | 0.090 | 0.151 | 0.257 | 0.398 | 0.502 |
| 6.00 | 0.086 | 0.140 | 0.250 | 0.412 | 0.538 |
| 8.00 | 0.075 | 0.136 | 0.272 | 0.398 | 0.555 |
| 10.00 | 0.076 | 0.144 | 0.278 | 0.365 | 0.544 |
| 12.00 | 0.090 | 0.157 | 0.284 | 0.371 | 0.537 |
| 14.00 | 0.077 | 0.147 | 0.270 | 0.380 | 0.534 |
| 16.00 | 0.084 | 0.140 | 0.277 | 0.394 | 0.525 |

U is the variance of an atom's position along one direction, for the atoms that kept to one site, with their mean position over each picosecond within 1 Å of it, and B = 8π²U is the thermal factor that diffraction would measure. Their errors are from the scatter among copies of one site, and from how far the run was off its temperature, and are doubled, since the copies don't move independently. The counts and the furthest move compare an atom's mean position in the last picosecond with that in the first, so they leave out vibration and fast turning. D is a sixth of the slope of the mean squared displacement, between a tenth and four tenths of the run. It is resolved if it's over three times its error, from resampling the atoms, and ten atoms went beyond 2 Å, or if it's over twice its error and five went beyond 6 Å. The element then diffuses if two went beyond 6 Å, and otherwise D is an upper limit. Short of that, it changes place if any atom went beyond 2 Å, and strays if over a quarter of its atoms didn't keep to one site. Otherwise it vibrates, off its site if half its atoms ended over 0.5 Å from any.

| T (K) | Element | Atoms | Kept one site | Median from a site (Å) | U (Å²) | B (Å²) | Over 2 Å | Over 6 Å | Furthest (Å) | D (cm²/s) | Verdict |
| --- | --- | --- | --- | --- | --- | --- | --- | --- | --- | --- | --- |
| 300 | O | 16 | 16 | 0.08 | 0.0161 ± 0.0006 | 1.27 ± 0.05 | 0 | 0 | 0.1 | not resolved | vibrates |
| 300 | Si | 48 | 48 | 0.07 | 0.0114 ± 0.0002 | 0.90 ± 0.02 | 0 | 0 | 0.1 | not resolved | vibrates |
| 300 | Ti | 32 | 32 | 0.07 | 0.0123 ± 0.0003 | 0.97 ± 0.02 | 0 | 0 | 0.2 | not resolved | vibrates |
| 300 | Se | 144 | 144 | 0.07 | 0.0143 ± 0.0002 | 1.13 ± 0.01 | 0 | 0 | 0.2 | not resolved | vibrates |
| 600 | O | 16 | 16 | 0.07 | 0.0291 ± 0.0004 | 2.30 ± 0.03 | 0 | 0 | 0.1 | not resolved | vibrates |
| 600 | Si | 48 | 48 | 0.06 | 0.0190 ± 0.0003 | 1.50 ± 0.02 | 0 | 0 | 0.2 | not resolved | vibrates |
| 600 | Ti | 32 | 32 | 0.08 | 0.0205 ± 0.0003 | 1.62 ± 0.02 | 0 | 0 | 0.2 | not resolved | vibrates |
| 600 | Se | 144 | 144 | 0.08 | 0.0245 ± 0.0002 | 1.94 ± 0.02 | 0 | 0 | 0.2 | not resolved | vibrates |
| 900 | O | 16 | 16 | 0.24 | 0.0549 ± 0.0012 | 4.33 ± 0.10 | 0 | 0 | 0.5 | not resolved | vibrates |
| 900 | Si | 48 | 48 | 0.15 | 0.0349 ± 0.0008 | 2.76 ± 0.06 | 0 | 0 | 0.4 | not resolved | vibrates |
| 900 | Ti | 32 | 32 | 0.15 | 0.0385 ± 0.0010 | 3.04 ± 0.08 | 0 | 0 | 0.2 | not resolved | vibrates |
| 900 | Se | 144 | 144 | 0.16 | 0.0442 ± 0.0009 | 3.49 ± 0.07 | 0 | 0 | 0.4 | not resolved | vibrates |
| 1225 | O | 16 | 16 | 0.13 | 0.0824 ± 0.0031 | 6.50 ± 0.25 | 0 | 0 | 0.5 | not resolved | vibrates |
| 1225 | Si | 48 | 48 | 0.12 | 0.0525 ± 0.0016 | 4.14 ± 0.12 | 0 | 0 | 0.5 | not resolved | vibrates |
| 1225 | Ti | 32 | 32 | 0.18 | 0.0560 ± 0.0016 | 4.43 ± 0.13 | 0 | 0 | 0.3 | not resolved | vibrates |
| 1225 | Se | 144 | 144 | 0.16 | 0.0647 ± 0.0017 | 5.11 ± 0.13 | 0 | 0 | 0.7 | not resolved | vibrates |
| 1525 | O | 16 | 16 | 0.38 | 0.0924 ± 0.0033 | 7.30 ± 0.26 | 0 | 0 | 0.4 | not resolved | vibrates |
| 1525 | Si | 48 | 43 | 0.34 | 0.0674 ± 0.0025 | 5.32 ± 0.20 | 0 | 0 | 1.0 | not resolved | vibrates |
| 1525 | Ti | 32 | 32 | 0.24 | 0.0854 ± 0.0032 | 6.74 ± 0.25 | 0 | 0 | 0.7 | not resolved | vibrates |
| 1525 | Se | 144 | 144 | 0.29 | 0.0881 ± 0.0027 | 6.96 ± 0.21 | 0 | 0 | 0.6 | not resolved | vibrates |

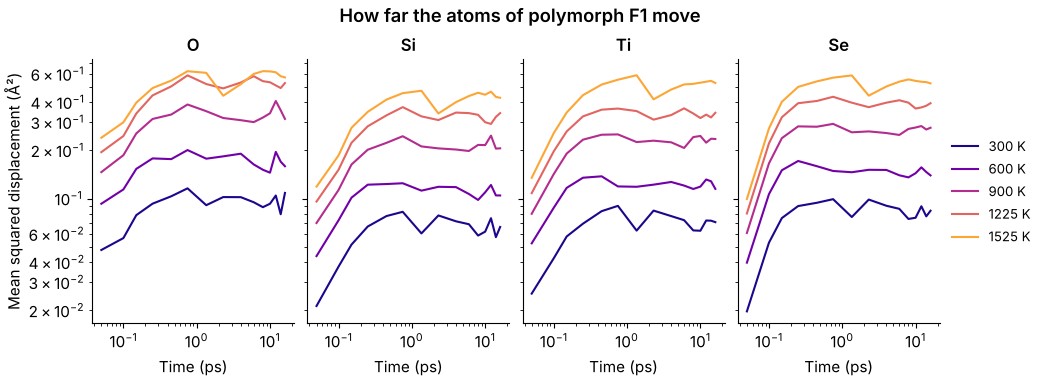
Each element's mean squared displacement against time in polymorph F1, with no defects put in. A level line is bounded motion, such as vibration or a group's turning, and one that keeps rising is hopping, diffusion or the sliding of layers or chains.

### Radial distributions

g(r) is the density of one element's atoms at a distance r from another's, over their mean density. It was gathered in the mean cell in steps of 0.05 Å, and is printed in steps of 0.1 Å from the first that isn't empty.

At 300 K:

| r (Å) | O–O | O–Si | O–Ti | O–Se | Si–Si | Si–Ti | Si–Se | Ti–Ti | Ti–Se | Se–Se |
| --- | --- | --- | --- | --- | --- | --- | --- | --- | --- | --- |
| 1.55 | 0 | 14.21 | 0 | 0 | 0 | 0 | 0 | 0 | 0 | 0 |
| 1.65 | 0 | 53.86 | 0 | 0 | 0 | 0 | 0 | 0 | 0 | 0 |
| 1.75 | 0 | 2.28 | 0 | 0 | 0 | 0 | 0 | 0 | 0 | 0 |
| 1.85 | 0 | 0 | 0 | 0 | 0 | 0 | 0 | 0 | 0 | 0 |
| 1.95 | 0 | 0 | 0 | 0 | 0 | 0 | 0 | 0 | 0 | 0 |
| 2.05 | 0 | 0 | 0 | 0 | 0 | 0 | 0 | 0 | 0 | 0 |
| 2.15 | 0 | 0 | 0 | 0 | 0 | 0 | 1.33 | 0 | 0 | 0 |
| 2.25 | 0 | 0 | 0 | 0 | 0 | 0 | 11.38 | 0 | 0.40 | 0 |
| 2.35 | 0 | 0 | 0 | 0 | 0 | 0 | 6.83 | 0 | 4.08 | 0 |
| 2.45 | 2.08 | 0 | 0 | 0 | 0 | 0 | 0.39 | 0 | 6.78 | 0 |
| 2.55 | 20.08 | 0 | 0 | 0 | 0 | 0 | 0.01 | 0 | 5.94 | 0 |
| 2.65 | 18.08 | 0 | 0 | 0 | 0 | 0 | 0 | 0 | 5.29 | 0 |
| 2.75 | 1.41 | 0 | 0 | 0 | 0 | 0 | 0 | 0 | 3.07 | 0 |
| 2.85 | 0 | 0 | 0 | 0.04 | 0.04 | 0 | 0 | 0 | 1.14 | 0 |
| 2.95 | 0.08 | 0.01 | 0 | 0.61 | 0.65 | 0 | 0 | 0 | 0.54 | 0 |
| 3.05 | 0.30 | 0.04 | 0 | 1.92 | 3.39 | 0 | 0 | 0 | 0.40 | 0.01 |
| 3.15 | 0.98 | 0.37 | 0 | 4.07 | 2.39 | 0.02 | 0 | 0.05 | 0.23 | 0.07 |
| 3.25 | 4.44 | 1.02 | 0 | 5.49 | 0.14 | 0.16 | 0 | 1.11 | 0.14 | 0.37 |
| 3.35 | 6.38 | 1.23 | 0 | 2.63 | 1.16 | 1.36 | 0 | 7.48 | 0.07 | 1.18 |
| 3.45 | 10.25 | 1.11 | 0 | 0.47 | 5.46 | 2.69 | 0 | 16.79 | 0.03 | 2.91 |
| 3.55 | 8.79 | 0.70 | 0 | 0.22 | 8.07 | 2.47 | 0.04 | 14.45 | 0.01 | 4.46 |
| 3.65 | 6.64 | 1.80 | 0 | 0.30 | 3.31 | 0.88 | 0.13 | 5.43 | 0 | 4.68 |
| 3.75 | 4.70 | 4.84 | 0 | 0.44 | 1.33 | 0.35 | 0.30 | 0.73 | 0 | 4.11 |
| 3.85 | 1.99 | 7.07 | 0 | 0.48 | 0.33 | 0.57 | 0.58 | 0.04 | 0.01 | 3.14 |
| 3.95 | 0.90 | 6.44 | 0 | 0.38 | 0.09 | 0.77 | 1.05 | 0 | 0.08 | 1.90 |
| 4.05 | 1.03 | 3.31 | 0 | 0.32 | 0 | 0.67 | 1.83 | 0 | 0.36 | 0.96 |
| 4.15 | 2.35 | 1.61 | 0 | 0.23 | 0 | 0.50 | 2.37 | 0 | 1.02 | 0.42 |
| 4.25 | 6.01 | 1.59 | 0 | 0.28 | 0 | 0.16 | 2.28 | 0 | 1.52 | 0.27 |
| 4.35 | 7.79 | 0.44 | 0 | 0.44 | 0.01 | 0.02 | 1.38 | 0 | 1.58 | 0.20 |
| 4.45 | 6.73 | 0.05 | 0 | 0.62 | 0.17 | 0 | 0.80 | 0 | 1.50 | 0.19 |
| 4.55 | 3.39 | 0.08 | 0 | 0.80 | 1.00 | 0 | 0.80 | 0 | 1.45 | 0.19 |
| 4.65 | 1.49 | 0.38 | 0 | 0.91 | 2.32 | 0 | 1.07 | 0 | 1.51 | 0.24 |
| 4.75 | 0.38 | 1.17 | 0 | 0.83 | 2.32 | 0 | 0.82 | 0 | 1.36 | 0.35 |
| 4.85 | 0.03 | 2.07 | 0 | 0.56 | 1.62 | 0 | 0.51 | 0 | 1.16 | 0.51 |
| 4.95 | 0.06 | 1.43 | 0 | 0.29 | 1.30 | 0.02 | 0.39 | 0 | 0.98 | 0.77 |
| 5.05 | 0 | 0.60 | 0.06 | 0.14 | 1.23 | 0.16 | 0.41 | 0 | 0.90 | 1.11 |
| 5.15 | 0 | 0.15 | 0.34 | 0.28 | 1.11 | 0.47 | 0.65 | 0 | 0.91 | 1.11 |
| 5.25 | 0 | 0.10 | 0.86 | 0.65 | 0.60 | 0.82 | 1.17 | 0 | 1.17 | 0.73 |
| 5.35 | 0 | 0.45 | 0.85 | 1.13 | 0.17 | 0.78 | 1.80 | 0 | 1.47 | 0.42 |
| 5.45 | 0 | 0.95 | 0.34 | 1.26 | 0.04 | 0.66 | 2.34 | 0.01 | 1.77 | 0.26 |
| 5.55 | 0 | 0.90 | 0.05 | 1.30 | 0.06 | 0.28 | 2.07 | 0.06 | 2.01 | 0.25 |
| 5.65 | 0 | 0.82 | 0 | 1.18 | 0.23 | 0.10 | 1.37 | 0.21 | 1.85 | 0.33 |
| 5.75 | 0 | 0.64 | 0 | 1.39 | 0.58 | 0.17 | 0.94 | 0.54 | 1.33 | 0.41 |
| 5.85 | 0 | 1.14 | 0 | 1.69 | 1.27 | 0.62 | 0.71 | 1.30 | 0.88 | 0.56 |
| 5.95 | 0 | 1.64 | 0.02 | 1.58 | 1.79 | 1.46 | 0.45 | 2.62 | 0.73 | 0.88 |

At 600 K:

| r (Å) | O–O | O–Si | O–Ti | O–Se | Si–Si | Si–Ti | Si–Se | Ti–Ti | Ti–Se | Se–Se |
| --- | --- | --- | --- | --- | --- | --- | --- | --- | --- | --- |
| 1.55 | 0 | 16.41 | 0 | 0 | 0 | 0 | 0 | 0 | 0 | 0 |
| 1.65 | 0 | 48.93 | 0 | 0 | 0 | 0 | 0 | 0 | 0 | 0 |
| 1.75 | 0 | 5.23 | 0 | 0 | 0 | 0 | 0 | 0 | 0 | 0 |
| 1.85 | 0 | 0.07 | 0 | 0 | 0 | 0 | 0 | 0 | 0 | 0 |
| 1.95 | 0 | 0 | 0 | 0 | 0 | 0 | 0 | 0 | 0 | 0 |
| 2.05 | 0 | 0 | 0 | 0 | 0 | 0 | 0.05 | 0 | 0 | 0 |
| 2.15 | 0 | 0 | 0 | 0 | 0 | 0 | 2.28 | 0 | 0.04 | 0 |
| 2.25 | 0 | 0 | 0 | 0 | 0 | 0 | 9.24 | 0 | 0.98 | 0 |
| 2.35 | 0.38 | 0 | 0 | 0 | 0 | 0 | 6.99 | 0 | 3.78 | 0 |
| 2.45 | 3.84 | 0 | 0 | 0 | 0 | 0 | 1.32 | 0 | 6.26 | 0 |
| 2.55 | 15.27 | 0 | 0 | 0 | 0 | 0 | 0.10 | 0 | 5.82 | 0 |
| 2.65 | 16.38 | 0 | 0 | 0 | 0 | 0 | 0.01 | 0 | 4.92 | 0 |
| 2.75 | 4.90 | 0 | 0 | 0.01 | 0 | 0 | 0 | 0 | 2.97 | 0 |
| 2.85 | 0.96 | 0 | 0 | 0.19 | 0.09 | 0 | 0 | 0 | 1.60 | 0 |
| 2.95 | 0.89 | 0.01 | 0 | 0.76 | 0.99 | 0 | 0 | 0 | 0.77 | 0.01 |
| 3.05 | 1.97 | 0.14 | 0 | 2.13 | 2.87 | 0.01 | 0 | 0.04 | 0.41 | 0.06 |
| 3.15 | 3.42 | 0.37 | 0 | 4.01 | 2.28 | 0.10 | 0 | 0.64 | 0.24 | 0.23 |
| 3.25 | 3.41 | 1.02 | 0 | 4.38 | 0.64 | 0.42 | 0 | 2.79 | 0.18 | 0.68 |
| 3.35 | 6.98 | 1.06 | 0 | 2.69 | 1.80 | 1.36 | 0 | 7.36 | 0.09 | 1.46 |
| 3.45 | 6.24 | 1.54 | 0 | 1.09 | 4.94 | 1.84 | 0.02 | 12.09 | 0.05 | 2.74 |
| 3.55 | 6.39 | 1.82 | 0 | 0.42 | 5.90 | 2.03 | 0.07 | 12.29 | 0.03 | 3.66 |
| 3.65 | 5.26 | 2.89 | 0 | 0.34 | 4.21 | 1.18 | 0.20 | 6.99 | 0.01 | 4.29 |
| 3.75 | 4.63 | 4.09 | 0 | 0.29 | 1.77 | 0.74 | 0.34 | 2.97 | 0.01 | 3.84 |
| 3.85 | 3.06 | 4.60 | 0 | 0.35 | 0.61 | 0.64 | 0.68 | 0.72 | 0.08 | 3.09 |
| 3.95 | 3.28 | 4.71 | 0 | 0.41 | 0.28 | 0.81 | 1.20 | 0.14 | 0.22 | 2.05 |
| 4.05 | 3.27 | 3.90 | 0 | 0.32 | 0.06 | 0.68 | 1.63 | 0.02 | 0.47 | 1.22 |
| 4.15 | 3.49 | 2.65 | 0 | 0.31 | 0 | 0.41 | 1.95 | 0.01 | 0.88 | 0.70 |
| 4.25 | 5.09 | 2.05 | 0 | 0.41 | 0.04 | 0.23 | 1.90 | 0 | 1.25 | 0.40 |
| 4.35 | 3.97 | 0.79 | 0 | 0.51 | 0.13 | 0.10 | 1.47 | 0 | 1.44 | 0.30 |
| 4.45 | 5.11 | 0.24 | 0 | 0.63 | 0.45 | 0.02 | 1.11 | 0 | 1.55 | 0.23 |
| 4.55 | 4.13 | 0.22 | 0 | 0.72 | 1.16 | 0.01 | 0.95 | 0 | 1.47 | 0.24 |
| 4.65 | 2.62 | 0.51 | 0 | 0.74 | 1.66 | 0.01 | 0.96 | 0 | 1.48 | 0.28 |
| 4.75 | 1.16 | 1.01 | 0 | 0.67 | 1.96 | 0.01 | 0.76 | 0 | 1.32 | 0.34 |
| 4.85 | 0.54 | 1.51 | 0 | 0.57 | 1.88 | 0.02 | 0.63 | 0 | 1.22 | 0.53 |
| 4.95 | 0.26 | 1.30 | 0.01 | 0.40 | 1.30 | 0.08 | 0.51 | 0 | 1.03 | 0.74 |
| 5.05 | 0 | 0.77 | 0.11 | 0.35 | 1.27 | 0.21 | 0.53 | 0 | 0.97 | 0.93 |
| 5.15 | 0 | 0.46 | 0.30 | 0.44 | 0.95 | 0.50 | 0.71 | 0 | 0.98 | 0.93 |
| 5.25 | 0 | 0.40 | 0.73 | 0.67 | 0.65 | 0.58 | 1.13 | 0.01 | 1.14 | 0.76 |
| 5.35 | 0 | 0.52 | 0.70 | 0.92 | 0.31 | 0.63 | 1.61 | 0.01 | 1.42 | 0.53 |
| 5.45 | 0 | 0.60 | 0.45 | 1.19 | 0.25 | 0.60 | 2.02 | 0.07 | 1.66 | 0.35 |
| 5.55 | 0 | 0.80 | 0.17 | 1.28 | 0.23 | 0.41 | 1.95 | 0.20 | 1.79 | 0.32 |
| 5.65 | 0 | 0.86 | 0.01 | 1.32 | 0.37 | 0.28 | 1.46 | 0.39 | 1.69 | 0.38 |
| 5.75 | 0 | 0.90 | 0.02 | 1.44 | 0.71 | 0.34 | 1.04 | 0.72 | 1.39 | 0.47 |
| 5.85 | 0 | 1.18 | 0.04 | 1.48 | 1.08 | 0.69 | 0.76 | 1.47 | 1.09 | 0.65 |
| 5.95 | 0 | 1.43 | 0.05 | 1.39 | 1.39 | 1.12 | 0.53 | 2.00 | 0.94 | 0.95 |

At 900 K:

| r (Å) | O–O | O–Si | O–Ti | O–Se | Si–Si | Si–Ti | Si–Se | Ti–Ti | Ti–Se | Se–Se |
| --- | --- | --- | --- | --- | --- | --- | --- | --- | --- | --- |
| 1.45 | 0 | 0.11 | 0 | 0 | 0 | 0 | 0 | 0 | 0 | 0 |
| 1.55 | 0 | 19.34 | 0 | 0 | 0 | 0 | 0 | 0 | 0 | 0 |
| 1.65 | 0 | 42.53 | 0 | 0 | 0 | 0 | 0 | 0 | 0 | 0 |
| 1.75 | 0 | 9.45 | 0 | 0 | 0 | 0 | 0 | 0 | 0 | 0 |
| 1.85 | 0 | 0.39 | 0 | 0 | 0 | 0 | 0 | 0 | 0 | 0 |
| 1.95 | 0 | 0 | 0 | 0 | 0 | 0 | 0 | 0 | 0 | 0 |
| 2.05 | 0 | 0 | 0 | 0 | 0 | 0 | 0.17 | 0 | 0 | 0 |
| 2.15 | 0 | 0 | 0 | 0 | 0 | 0 | 2.83 | 0 | 0.09 | 0 |
| 2.25 | 0 | 0 | 0 | 0 | 0 | 0 | 7.85 | 0 | 1.16 | 0 |
| 2.35 | 1.15 | 0 | 0 | 0 | 0 | 0 | 6.57 | 0 | 3.92 | 0.01 |
| 2.45 | 3.47 | 0 | 0 | 0 | 0 | 0 | 2.32 | 0 | 5.93 | 0 |
| 2.55 | 14.20 | 0 | 0 | 0 | 0 | 0 | 0.45 | 0 | 5.78 | 0.01 |
| 2.65 | 13.41 | 0 | 0 | 0 | 0 | 0 | 0.06 | 0 | 4.55 | 0.01 |
| 2.75 | 8.08 | 0.02 | 0 | 0.07 | 0.01 | 0 | 0 | 0 | 3.02 | 0 |
| 2.85 | 2.69 | 0.04 | 0 | 0.29 | 0.20 | 0 | 0 | 0 | 1.86 | 0.02 |
| 2.95 | 2.24 | 0.03 | 0 | 1.12 | 0.75 | 0.03 | 0 | 0.08 | 1.00 | 0.04 |
| 3.05 | 2.48 | 0.10 | 0 | 2.33 | 2.32 | 0.08 | 0 | 0.23 | 0.54 | 0.14 |
| 3.15 | 4.31 | 0.33 | 0 | 3.43 | 2.60 | 0.22 | 0 | 0.94 | 0.26 | 0.36 |
| 3.25 | 4.52 | 0.82 | 0 | 3.72 | 1.64 | 0.73 | 0 | 3.45 | 0.21 | 0.89 |
| 3.35 | 5.21 | 1.33 | 0 | 2.62 | 2.24 | 1.06 | 0.02 | 7.19 | 0.09 | 1.53 |
| 3.45 | 4.72 | 1.80 | 0 | 1.48 | 3.76 | 1.69 | 0.04 | 10.27 | 0.07 | 2.51 |
| 3.55 | 5.67 | 2.33 | 0 | 0.72 | 4.81 | 1.74 | 0.12 | 10.20 | 0.06 | 3.31 |
| 3.65 | 5.10 | 3.09 | 0 | 0.36 | 4.11 | 1.26 | 0.28 | 7.53 | 0.04 | 3.70 |
| 3.75 | 3.90 | 3.56 | 0 | 0.25 | 2.70 | 0.87 | 0.46 | 3.88 | 0.07 | 3.59 |
| 3.85 | 3.65 | 4.56 | 0 | 0.30 | 1.04 | 0.74 | 0.73 | 1.87 | 0.15 | 2.89 |
| 3.95 | 3.44 | 3.62 | 0 | 0.29 | 0.43 | 0.67 | 1.10 | 0.71 | 0.31 | 2.17 |
| 4.05 | 4.05 | 3.14 | 0 | 0.35 | 0.19 | 0.58 | 1.47 | 0.24 | 0.58 | 1.50 |
| 4.15 | 4.52 | 2.91 | 0 | 0.40 | 0.03 | 0.51 | 1.61 | 0.03 | 0.80 | 0.91 |
| 4.25 | 3.88 | 2.40 | 0 | 0.45 | 0.09 | 0.28 | 1.63 | 0.01 | 1.15 | 0.60 |
| 4.35 | 3.97 | 1.38 | 0 | 0.49 | 0.22 | 0.16 | 1.52 | 0 | 1.25 | 0.42 |
| 4.45 | 4.12 | 0.71 | 0 | 0.57 | 0.63 | 0.07 | 1.24 | 0 | 1.45 | 0.33 |
| 4.55 | 3.35 | 0.48 | 0 | 0.64 | 1.07 | 0.04 | 1.10 | 0 | 1.42 | 0.32 |
| 4.65 | 2.48 | 0.66 | 0 | 0.66 | 1.37 | 0.02 | 0.94 | 0 | 1.33 | 0.32 |
| 4.75 | 1.80 | 0.75 | 0 | 0.61 | 1.72 | 0.04 | 0.78 | 0 | 1.21 | 0.38 |
| 4.85 | 1.26 | 1.12 | 0 | 0.55 | 1.68 | 0.06 | 0.66 | 0 | 1.11 | 0.52 |
| 4.95 | 0.89 | 1.10 | 0.04 | 0.49 | 1.43 | 0.13 | 0.56 | 0 | 1.03 | 0.69 |
| 5.05 | 0.28 | 1.00 | 0.20 | 0.49 | 1.21 | 0.19 | 0.61 | 0 | 1.02 | 0.82 |
| 5.15 | 0.11 | 0.69 | 0.29 | 0.57 | 1.09 | 0.42 | 0.79 | 0.01 | 1.10 | 0.84 |
| 5.25 | 0.05 | 0.62 | 0.50 | 0.69 | 0.70 | 0.46 | 1.07 | 0.02 | 1.25 | 0.76 |
| 5.35 | 0.03 | 0.62 | 0.55 | 0.93 | 0.49 | 0.57 | 1.46 | 0.04 | 1.44 | 0.62 |
| 5.45 | 0.02 | 0.68 | 0.42 | 1.03 | 0.32 | 0.56 | 1.68 | 0.08 | 1.64 | 0.48 |
| 5.55 | 0 | 0.76 | 0.29 | 1.16 | 0.29 | 0.48 | 1.74 | 0.21 | 1.71 | 0.45 |
| 5.65 | 0 | 0.77 | 0.15 | 1.31 | 0.40 | 0.42 | 1.49 | 0.41 | 1.64 | 0.45 |
| 5.75 | 0 | 0.88 | 0.08 | 1.33 | 0.62 | 0.45 | 1.18 | 0.75 | 1.51 | 0.51 |
| 5.85 | 0 | 0.89 | 0.12 | 1.42 | 0.91 | 0.73 | 0.91 | 1.24 | 1.22 | 0.68 |
| 5.95 | 0 | 1.10 | 0.11 | 1.34 | 1.00 | 1.09 | 0.68 | 1.67 | 1.10 | 0.94 |

At 1225 K:

| r (Å) | O–O | O–Si | O–Ti | O–Se | Si–Si | Si–Ti | Si–Se | Ti–Ti | Ti–Se | Se–Se |
| --- | --- | --- | --- | --- | --- | --- | --- | --- | --- | --- |
| 1.45 | 0 | 0.62 | 0 | 0 | 0 | 0 | 0 | 0 | 0 | 0 |
| 1.55 | 0 | 21.28 | 0 | 0 | 0 | 0 | 0 | 0 | 0 | 0 |
| 1.65 | 0 | 40.04 | 0 | 0 | 0 | 0 | 0 | 0 | 0 | 0 |
| 1.75 | 0 | 10.12 | 0 | 0 | 0 | 0 | 0 | 0 | 0 | 0 |
| 1.85 | 0 | 1.02 | 0 | 0 | 0 | 0 | 0 | 0 | 0 | 0 |
| 1.95 | 0 | 0.03 | 0 | 0 | 0 | 0 | 0.01 | 0 | 0 | 0 |
| 2.05 | 0 | 0 | 0 | 0 | 0 | 0 | 0.34 | 0 | 0 | 0 |
| 2.15 | 0 | 0 | 0 | 0 | 0 | 0 | 3.16 | 0 | 0.18 | 0 |
| 2.25 | 0 | 0 | 0 | 0 | 0 | 0 | 7.45 | 0 | 1.50 | 0 |
| 2.35 | 1.45 | 0 | 0 | 0 | 0 | 0 | 6.03 | 0 | 3.76 | 0 |
| 2.45 | 5.13 | 0 | 0 | 0 | 0 | 0 | 2.63 | 0 | 5.81 | 0.01 |
| 2.55 | 13.04 | 0 | 0 | 0.01 | 0 | 0 | 0.71 | 0 | 5.24 | 0.02 |
| 2.65 | 12.87 | 0 | 0 | 0.02 | 0 | 0 | 0.16 | 0 | 4.41 | 0.02 |
| 2.75 | 9.20 | 0 | 0 | 0.14 | 0.02 | 0 | 0.03 | 0.02 | 2.93 | 0.03 |
| 2.85 | 3.99 | 0.03 | 0 | 0.51 | 0.17 | 0 | 0.01 | 0 | 1.96 | 0.04 |
| 2.95 | 3.05 | 0.07 | 0 | 1.37 | 0.87 | 0.02 | 0 | 0.23 | 1.26 | 0.08 |
| 3.05 | 3.32 | 0.12 | 0 | 2.32 | 2.10 | 0.17 | 0 | 0.79 | 0.64 | 0.20 |
| 3.15 | 3.35 | 0.44 | 0 | 3.21 | 2.77 | 0.53 | 0 | 1.99 | 0.41 | 0.50 |
| 3.25 | 4.10 | 0.81 | 0 | 3.30 | 2.12 | 0.64 | 0.02 | 3.95 | 0.28 | 0.96 |
| 3.35 | 4.92 | 1.34 | 0 | 2.71 | 2.71 | 1.13 | 0.04 | 7.28 | 0.15 | 1.65 |
| 3.45 | 5.25 | 2.07 | 0 | 1.62 | 4.09 | 1.40 | 0.08 | 8.61 | 0.11 | 2.36 |
| 3.55 | 4.90 | 2.77 | 0 | 0.77 | 4.05 | 1.38 | 0.16 | 8.93 | 0.07 | 3.02 |
| 3.65 | 3.86 | 3.29 | 0 | 0.36 | 3.71 | 1.25 | 0.30 | 6.74 | 0.06 | 3.25 |
| 3.75 | 4.51 | 3.65 | 0 | 0.33 | 2.55 | 0.96 | 0.53 | 4.35 | 0.12 | 3.21 |
| 3.85 | 3.36 | 3.76 | 0 | 0.33 | 1.22 | 0.84 | 0.81 | 2.25 | 0.23 | 2.75 |
| 3.95 | 4.23 | 3.75 | 0 | 0.32 | 0.61 | 0.61 | 1.08 | 1.57 | 0.38 | 2.26 |
| 4.05 | 4.57 | 3.15 | 0 | 0.34 | 0.21 | 0.56 | 1.32 | 0.43 | 0.55 | 1.63 |
| 4.15 | 3.67 | 2.86 | 0 | 0.39 | 0.12 | 0.47 | 1.47 | 0.14 | 0.77 | 1.15 |
| 4.25 | 4.19 | 2.28 | 0 | 0.40 | 0.16 | 0.37 | 1.47 | 0.05 | 1.09 | 0.75 |
| 4.35 | 4.36 | 1.55 | 0 | 0.45 | 0.35 | 0.23 | 1.45 | 0.04 | 1.22 | 0.53 |
| 4.45 | 4.12 | 0.80 | 0 | 0.53 | 0.70 | 0.14 | 1.28 | 0.02 | 1.25 | 0.41 |
| 4.55 | 3.02 | 0.59 | 0 | 0.55 | 1.01 | 0.06 | 1.13 | 0.01 | 1.24 | 0.40 |
| 4.65 | 2.75 | 0.63 | 0 | 0.54 | 1.48 | 0.08 | 1.04 | 0 | 1.25 | 0.37 |
| 4.75 | 1.76 | 0.86 | 0.01 | 0.67 | 1.65 | 0.05 | 0.83 | 0 | 1.17 | 0.44 |
| 4.85 | 1.44 | 1.02 | 0.04 | 0.63 | 1.68 | 0.10 | 0.68 | 0 | 1.08 | 0.53 |
| 4.95 | 0.87 | 1.09 | 0.04 | 0.58 | 1.48 | 0.17 | 0.61 | 0.02 | 1.00 | 0.66 |
| 5.05 | 0.29 | 0.89 | 0.22 | 0.54 | 1.12 | 0.23 | 0.65 | 0.01 | 1.05 | 0.76 |
| 5.15 | 0.19 | 0.83 | 0.27 | 0.63 | 0.90 | 0.30 | 0.80 | 0.03 | 1.15 | 0.77 |
| 5.25 | 0.08 | 0.77 | 0.46 | 0.74 | 0.74 | 0.43 | 1.07 | 0.03 | 1.32 | 0.73 |
| 5.35 | 0.03 | 0.71 | 0.35 | 0.92 | 0.54 | 0.46 | 1.35 | 0.04 | 1.46 | 0.64 |
| 5.45 | 0 | 0.78 | 0.38 | 1.10 | 0.39 | 0.49 | 1.56 | 0.09 | 1.65 | 0.55 |
| 5.55 | 0 | 0.75 | 0.32 | 1.14 | 0.42 | 0.51 | 1.57 | 0.24 | 1.75 | 0.53 |
| 5.65 | 0 | 0.77 | 0.23 | 1.19 | 0.41 | 0.51 | 1.42 | 0.49 | 1.61 | 0.52 |
| 5.75 | 0 | 0.82 | 0.17 | 1.31 | 0.51 | 0.61 | 1.20 | 0.83 | 1.45 | 0.58 |
| 5.85 | 0.04 | 0.86 | 0.17 | 1.34 | 0.62 | 0.77 | 0.98 | 1.15 | 1.26 | 0.73 |
| 5.95 | 0.02 | 0.84 | 0.18 | 1.31 | 0.86 | 0.91 | 0.74 | 1.35 | 1.08 | 0.92 |

At 1525 K:

| r (Å) | O–O | O–Si | O–Ti | O–Se | Si–Si | Si–Ti | Si–Se | Ti–Ti | Ti–Se | Se–Se |
| --- | --- | --- | --- | --- | --- | --- | --- | --- | --- | --- |
| 1.45 | 0 | 0.68 | 0 | 0 | 0 | 0 | 0 | 0 | 0 | 0 |
| 1.55 | 0 | 20.82 | 0 | 0 | 0 | 0 | 0 | 0 | 0 | 0 |
| 1.65 | 0 | 38.50 | 0 | 0 | 0 | 0 | 0 | 0 | 0 | 0 |
| 1.75 | 0 | 12.19 | 0 | 0 | 0 | 0 | 0 | 0 | 0 | 0 |
| 1.85 | 0 | 1.44 | 0 | 0 | 0 | 0 | 0 | 0 | 0 | 0 |
| 1.95 | 0 | 0 | 0 | 0 | 0 | 0 | 0.02 | 0 | 0 | 0 |
| 2.05 | 0 | 0 | 0 | 0 | 0 | 0 | 0.47 | 0 | 0.01 | 0 |
| 2.15 | 0 | 0 | 0 | 0 | 0 | 0 | 3.35 | 0 | 0.22 | 0 |
| 2.25 | 0.15 | 0 | 0 | 0 | 0 | 0 | 6.68 | 0 | 1.58 | 0.01 |
| 2.35 | 1.86 | 0 | 0 | 0 | 0 | 0 | 5.75 | 0 | 4.00 | 0.01 |
| 2.45 | 6.06 | 0 | 0 | 0 | 0 | 0 | 3.03 | 0 | 5.29 | 0.02 |
| 2.55 | 10.84 | 0 | 0 | 0 | 0 | 0 | 0.95 | 0 | 5.20 | 0.02 |
| 2.65 | 12.45 | 0 | 0 | 0.05 | 0.01 | 0 | 0.31 | 0 | 4.12 | 0.02 |
| 2.75 | 10.12 | 0 | 0 | 0.22 | 0.14 | 0 | 0.07 | 0.02 | 3.08 | 0.03 |
| 2.85 | 4.78 | 0.08 | 0 | 0.54 | 0.36 | 0.03 | 0.02 | 0.07 | 1.98 | 0.06 |
| 2.95 | 3.85 | 0.14 | 0 | 1.50 | 1.14 | 0.09 | 0.01 | 0.43 | 1.35 | 0.13 |
| 3.05 | 2.64 | 0.20 | 0 | 2.39 | 2.07 | 0.34 | 0.01 | 1.16 | 0.73 | 0.30 |
| 3.15 | 3.75 | 0.65 | 0 | 3.10 | 2.70 | 0.51 | 0.01 | 2.25 | 0.54 | 0.67 |
| 3.25 | 4.91 | 1.01 | 0 | 3.05 | 2.23 | 0.77 | 0.04 | 3.75 | 0.27 | 1.06 |
| 3.35 | 4.50 | 1.67 | 0 | 2.67 | 2.54 | 1.06 | 0.06 | 6.79 | 0.22 | 1.63 |
| 3.45 | 5.12 | 2.03 | 0 | 1.72 | 3.48 | 1.16 | 0.12 | 7.34 | 0.15 | 2.28 |
| 3.55 | 3.61 | 2.68 | 0 | 0.96 | 3.91 | 1.32 | 0.25 | 7.60 | 0.11 | 2.77 |
| 3.65 | 4.02 | 3.07 | 0 | 0.43 | 3.43 | 1.08 | 0.39 | 6.52 | 0.14 | 3.04 |
| 3.75 | 4.23 | 3.31 | 0 | 0.36 | 2.75 | 0.90 | 0.54 | 4.70 | 0.16 | 2.90 |
| 3.85 | 4.63 | 3.54 | 0 | 0.32 | 1.49 | 0.76 | 0.82 | 3.07 | 0.26 | 2.59 |
| 3.95 | 4.10 | 3.38 | 0 | 0.31 | 0.70 | 0.70 | 1.00 | 1.77 | 0.39 | 2.16 |
| 4.05 | 4.04 | 3.16 | 0 | 0.29 | 0.44 | 0.59 | 1.23 | 1.01 | 0.58 | 1.65 |
| 4.15 | 4.02 | 3.01 | 0 | 0.35 | 0.22 | 0.52 | 1.33 | 0.43 | 0.79 | 1.23 |
| 4.25 | 3.30 | 2.25 | 0 | 0.41 | 0.30 | 0.33 | 1.35 | 0.31 | 0.94 | 0.92 |
| 4.35 | 4.01 | 1.62 | 0 | 0.49 | 0.46 | 0.22 | 1.38 | 0.10 | 1.12 | 0.69 |
| 4.45 | 3.79 | 1.18 | 0 | 0.52 | 0.73 | 0.17 | 1.32 | 0.03 | 1.23 | 0.57 |
| 4.55 | 2.95 | 0.91 | 0.01 | 0.56 | 1.11 | 0.15 | 1.20 | 0.03 | 1.24 | 0.49 |
| 4.65 | 3.27 | 0.72 | 0 | 0.56 | 1.43 | 0.11 | 1.05 | 0 | 1.31 | 0.50 |
| 4.75 | 2.21 | 0.75 | 0.01 | 0.57 | 1.60 | 0.09 | 0.90 | 0 | 1.10 | 0.48 |
| 4.85 | 1.55 | 0.97 | 0.04 | 0.61 | 1.57 | 0.14 | 0.75 | 0.02 | 1.13 | 0.53 |
| 4.95 | 1.03 | 0.93 | 0.11 | 0.60 | 1.41 | 0.18 | 0.73 | 0.01 | 1.01 | 0.64 |
| 5.05 | 0.44 | 0.96 | 0.11 | 0.56 | 1.17 | 0.23 | 0.76 | 0 | 0.99 | 0.67 |
| 5.15 | 0.25 | 0.85 | 0.31 | 0.70 | 0.83 | 0.31 | 0.85 | 0.02 | 1.07 | 0.69 |
| 5.25 | 0.16 | 0.76 | 0.33 | 0.76 | 0.78 | 0.34 | 1.01 | 0.07 | 1.24 | 0.66 |
| 5.35 | 0.16 | 0.65 | 0.38 | 0.85 | 0.49 | 0.42 | 1.24 | 0.13 | 1.36 | 0.63 |
| 5.45 | 0.03 | 0.76 | 0.38 | 0.99 | 0.49 | 0.45 | 1.39 | 0.18 | 1.52 | 0.59 |
| 5.55 | 0.02 | 0.71 | 0.30 | 1.21 | 0.37 | 0.54 | 1.40 | 0.28 | 1.61 | 0.58 |
| 5.65 | 0 | 0.63 | 0.20 | 1.14 | 0.51 | 0.61 | 1.35 | 0.49 | 1.62 | 0.62 |
| 5.75 | 0 | 0.88 | 0.24 | 1.32 | 0.54 | 0.63 | 1.16 | 0.61 | 1.52 | 0.68 |
| 5.85 | 0 | 0.87 | 0.17 | 1.24 | 0.68 | 0.84 | 0.97 | 1.02 | 1.45 | 0.79 |
| 5.95 | 0.04 | 0.87 | 0.14 | 1.29 | 0.75 | 1.03 | 0.84 | 1.25 | 1.27 | 0.96 |

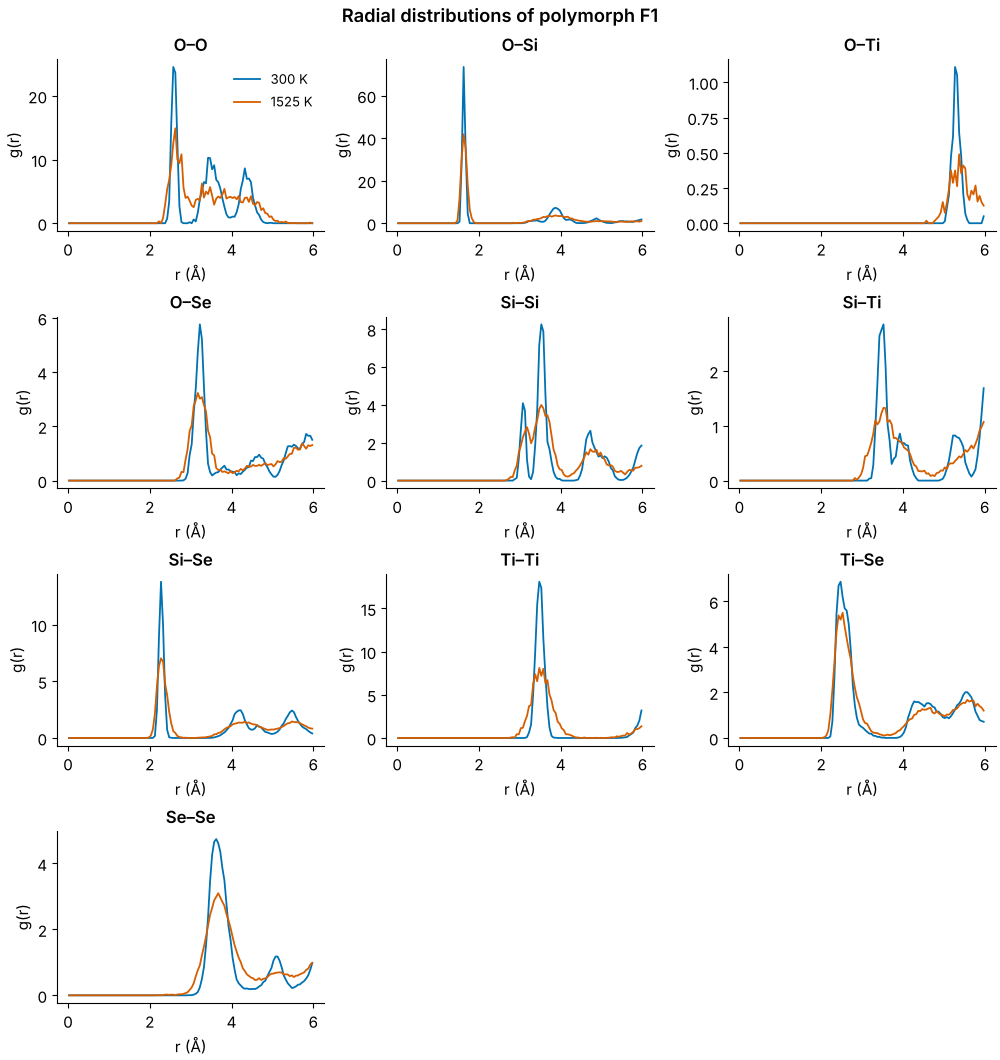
The radial distribution of each pair of elements in polymorph F1, at 300 and 1525 K.

The number of neighbours is the integral of 4πr²ρ g(r) out to the minimum after the first peak, on the finer steps. A peak under 0.8 doesn't count, and a pair is left out unless g(r), smoothed, then falls to under 1 and under 0.6 of the peak within the range gathered.

| T (K) | Pair | Peak (Å) | Height | Minimum (Å) | Of the second round the first | Of the first round the second |
| --- | --- | --- | --- | --- | --- | --- |
| 300 | O–O | 2.58 | 24.5 | 2.95 | 1.00 | 1.00 |
| 600 | O–O | 2.62 | 19.9 | 2.95 | 1.02 | 1.02 |
| 300 | O–Si | 1.62 | 73.5 | 1.90 | 2.00 | 0.67 |
| 600 | O–Si | 1.62 | 61.1 | 2.00 | 2.00 | 0.67 |
| 900 | O–Si | 1.62 | 48.7 | 2.05 | 2.00 | 0.67 |
| 1225 | O–Si | 1.62 | 45.7 | 2.10 | 2.00 | 0.67 |
| 1525 | O–Si | 1.62 | 41.8 | 2.05 | 2.00 | 0.67 |
| 300 | O–Ti | 5.28 | 1.1 | 5.75 | 0.50 | 0.25 |
| 300 | O–Se | 3.23 | 5.8 | 4.20 | 6.17 | 0.69 |
| 600 | O–Se | 3.23 | 4.8 | 3.75 | 5.37 | 0.60 |
| 900 | O–Se | 3.23 | 4.0 | 3.80 | 5.35 | 0.59 |
| 1225 | O–Se | 3.23 | 3.6 | 3.90 | 5.48 | 0.61 |
| 1525 | O–Se | 3.18 | 3.2 | 3.95 | 5.59 | 0.62 |
| 300 | Si–Si | 3.08 | 4.1 | 3.30 | 0.67 | 0.67 |
| 900 | Si–Si | 3.58 | 4.9 | 4.20 | 3.34 | 3.34 |
| 1225 | Si–Si | 3.48 | 4.2 | 4.20 | 3.34 | 3.34 |
| 1525 | Si–Si | 3.53 | 4.0 | 4.20 | 3.34 | 3.34 |
| 300 | Si–Ti | 3.53 | 2.9 | 4.50 | 1.00 | 1.50 |
| 600 | Si–Ti | 3.53 | 2.1 | 4.70 | 1.00 | 1.50 |
| 900 | Si–Ti | 3.58 | 1.8 | 4.70 | 1.00 | 1.50 |
| 1225 | Si–Ti | 3.53 | 1.4 | 4.75 | 1.00 | 1.50 |
| 1525 | Si–Ti | 3.53 | 1.3 | 4.75 | 0.99 | 1.49 |
| 300 | Si–Se | 2.27 | 13.8 | 2.70 | 3.33 | 1.11 |
| 600 | Si–Se | 2.27 | 10.4 | 2.85 | 3.33 | 1.11 |
| 900 | Si–Se | 2.27 | 8.7 | 3.00 | 3.33 | 1.11 |
| 1225 | Si–Se | 2.27 | 7.8 | 3.00 | 3.33 | 1.11 |
| 1525 | Si–Se | 2.27 | 7.0 | 3.05 | 3.34 | 1.11 |
| 300 | Ti–Ti | 3.48 | 18.1 | 4.05 | 4.00 | 4.00 |
| 600 | Ti–Ti | 3.53 | 13.5 | 4.35 | 4.00 | 4.00 |
| 900 | Ti–Ti | 3.48 | 10.6 | 4.45 | 4.00 | 4.00 |
| 1225 | Ti–Ti | 3.53 | 9.5 | 4.70 | 4.00 | 4.00 |
| 1525 | Ti–Ti | 3.48 | 8.1 | 4.75 | 4.00 | 4.00 |
| 300 | Ti–Se | 2.48 | 6.9 | 3.75 | 6.00 | 1.33 |
| 600 | Ti–Se | 2.48 | 6.4 | 3.70 | 5.99 | 1.33 |
| 900 | Ti–Se | 2.53 | 6.0 | 3.65 | 5.99 | 1.33 |
| 1225 | Ti–Se | 2.48 | 6.1 | 3.65 | 5.98 | 1.33 |
| 1525 | Ti–Se | 2.53 | 5.5 | 3.60 | 5.96 | 1.33 |
| 300 | Se–Se | 3.62 | 4.7 | 4.50 | 10.93 | 10.93 |
| 600 | Se–Se | 3.68 | 4.3 | 4.50 | 10.94 | 10.94 |
| 900 | Se–Se | 3.68 | 3.8 | 4.55 | 10.86 | 10.86 |
| 1225 | Se–Se | 3.73 | 3.3 | 4.65 | 10.96 | 10.96 |
| 1525 | Se–Se | 3.68 | 3.1 | 4.65 | 10.91 | 10.91 |

### Vibrational spectra

Each element's spectrum is the power of the Fourier transform of its velocities, in overlapping windows of 4 ps, with the frequencies corrected for the time step. For comparison the 720 harmonic modes of the same box were found at 0 K by finite displacements, up to 33.2 THz, and none is imaginary beyond 0.3i THz. The difference between the two is from expansion and anharmonic motion.

The spectrum of O in 1/THz, smoothed by a Gaussian of σ = 0.45 THz, up to 37.9 THz and without the empty rows:

| THz | Harmonic | 300 K | 600 K | 900 K | 1225 K | 1525 K |
| --- | --- | --- | --- | --- | --- | --- |
| 0.38 | 0.004 | 0.006 | 0.004 | 0.006 | 0.007 | 0.007 |
| 1.12 | 0.015 | 0.016 | 0.015 | 0.017 | 0.020 | 0.018 |
| 1.88 | 0.029 | 0.024 | 0.031 | 0.030 | 0.032 | 0.030 |
| 2.62 | 0.031 | 0.027 | 0.037 | 0.032 | 0.031 | 0.034 |
| 3.38 | 0.032 | 0.028 | 0.033 | 0.031 | 0.029 | 0.033 |
| 4.12 | 0.029 | 0.028 | 0.031 | 0.030 | 0.030 | 0.033 |
| 4.88 | 0.028 | 0.029 | 0.030 | 0.029 | 0.031 | 0.029 |
| 5.62 | 0.016 | 0.017 | 0.023 | 0.026 | 0.028 | 0.029 |
| 6.38 | 0.046 | 0.043 | 0.053 | 0.056 | 0.050 | 0.059 |
| 7.12 | 0.125 | 0.104 | 0.125 | 0.116 | 0.099 | 0.108 |
| 7.88 | 0.136 | 0.152 | 0.140 | 0.143 | 0.144 | 0.146 |
| 8.62 | 0.104 | 0.146 | 0.118 | 0.147 | 0.142 | 0.140 |
| 9.38 | 0.104 | 0.111 | 0.097 | 0.092 | 0.091 | 0.085 |
| 10.12 | 0.051 | 0.045 | 0.044 | 0.042 | 0.048 | 0.047 |
| 10.88 | 0.023 | 0.028 | 0.035 | 0.043 | 0.043 | 0.041 |
| 11.62 | 0.050 | 0.036 | 0.035 | 0.031 | 0.029 | 0.029 |
| 12.38 | 0.024 | 0.017 | 0.018 | 0.015 | 0.016 | 0.018 |
| 13.12 | 0.008 | 0.010 | 0.012 | 0.014 | 0.015 | 0.017 |
| 13.88 | 0.011 | 0.013 | 0.013 | 0.013 | 0.015 | 0.015 |
| 14.62 | 0.011 | 0.013 | 0.011 | 0.010 | 0.010 | 0.011 |
| 15.38 | 0.007 | 0.008 | 0.006 | 0.005 | 0.005 | 0.006 |
| 16.12 | 0.001 | 0.002 | 0.002 | 0.003 | 0.004 | 0.004 |
| 16.88 | 0.000 | 0.001 | 0.001 | 0.002 | 0.004 | 0.004 |
| 17.62 | 0.000 | 0.001 | 0.002 | 0.004 | 0.006 | 0.007 |
| 18.38 | 0.000 | 0.003 | 0.005 | 0.009 | 0.010 | 0.011 |
| 19.12 | 0.006 | 0.013 | 0.013 | 0.015 | 0.015 | 0.014 |
| 19.88 | 0.020 | 0.025 | 0.019 | 0.018 | 0.015 | 0.015 |
| 20.62 | 0.030 | 0.032 | 0.024 | 0.015 | 0.012 | 0.012 |
| 21.38 | 0.034 | 0.021 | 0.015 | 0.008 | 0.007 | 0.008 |
| 22.12 | 0.007 | 0.006 | 0.006 | 0.005 | 0.004 | 0.006 |
| 22.88 | 0.000 | 0.002 | 0.002 | 0.003 | 0.003 | 0.004 |
| 23.62 | 0.000 | 0.001 | 0.001 | 0.002 | 0.003 | 0.003 |
| 24.38 | 0.000 | 0.001 | 0.001 | 0.002 | 0.003 | 0.004 |
| 25.12 | 0.000 | 0.001 | 0.001 | 0.002 | 0.003 | 0.004 |
| 25.88 | 0.000 | 0.001 | 0.002 | 0.003 | 0.004 | 0.005 |
| 26.62 | 0.000 | 0.001 | 0.002 | 0.004 | 0.006 | 0.009 |
| 27.38 | 0.000 | 0.001 | 0.003 | 0.007 | 0.010 | 0.014 |
| 28.12 | 0.000 | 0.003 | 0.006 | 0.013 | 0.020 | 0.026 |
| 28.88 | 0.000 | 0.007 | 0.016 | 0.031 | 0.038 | 0.046 |
| 29.62 | 0.010 | 0.035 | 0.061 | 0.066 | 0.063 | 0.060 |
| 30.38 | 0.096 | 0.102 | 0.100 | 0.073 | 0.068 | 0.050 |
| 31.12 | 0.139 | 0.099 | 0.070 | 0.047 | 0.045 | 0.032 |
| 31.88 | 0.060 | 0.038 | 0.029 | 0.027 | 0.027 | 0.020 |
| 32.62 | 0.023 | 0.020 | 0.018 | 0.017 | 0.017 | 0.013 |
| 33.38 | 0.016 | 0.011 | 0.009 | 0.009 | 0.009 | 0.007 |
| 34.12 | 0.002 | 0.003 | 0.003 | 0.004 | 0.004 | 0.003 |
| 34.88 | 0.000 | 0.001 | 0.001 | 0.002 | 0.002 | 0.002 |
| 35.62 | 0.000 | 0.000 | 0.001 | 0.001 | 0.002 | 0.002 |
| 36.38 | 0.000 | 0.000 | 0.001 | 0.001 | 0.001 | 0.001 |
| 37.12 | 0.000 | 0.000 | 0.000 | 0.001 | 0.001 | 0.001 |
| 37.88 | 0.000 | 0.000 | 0.000 | 0.001 | 0.001 | 0.001 |

The spectrum of Si in 1/THz, smoothed by a Gaussian of σ = 0.45 THz, up to 37.9 THz and without the empty rows:

| THz | Harmonic | 300 K | 600 K | 900 K | 1225 K | 1525 K |
| --- | --- | --- | --- | --- | --- | --- |
| 0.38 | 0.006 | 0.008 | 0.005 | 0.008 | 0.008 | 0.010 |
| 1.12 | 0.018 | 0.022 | 0.019 | 0.022 | 0.023 | 0.025 |
| 1.88 | 0.032 | 0.030 | 0.034 | 0.035 | 0.035 | 0.035 |
| 2.62 | 0.040 | 0.034 | 0.041 | 0.038 | 0.040 | 0.041 |
| 3.38 | 0.039 | 0.034 | 0.039 | 0.037 | 0.037 | 0.039 |
| 4.12 | 0.037 | 0.035 | 0.039 | 0.041 | 0.042 | 0.044 |
| 4.88 | 0.039 | 0.036 | 0.037 | 0.036 | 0.035 | 0.032 |
| 5.62 | 0.015 | 0.013 | 0.015 | 0.015 | 0.015 | 0.015 |
| 6.38 | 0.005 | 0.006 | 0.008 | 0.010 | 0.011 | 0.014 |
| 7.12 | 0.011 | 0.011 | 0.012 | 0.016 | 0.015 | 0.018 |
| 7.88 | 0.012 | 0.013 | 0.012 | 0.017 | 0.021 | 0.025 |
| 8.62 | 0.013 | 0.019 | 0.020 | 0.030 | 0.036 | 0.041 |
| 9.38 | 0.024 | 0.028 | 0.035 | 0.046 | 0.052 | 0.058 |
| 10.12 | 0.034 | 0.035 | 0.058 | 0.070 | 0.078 | 0.085 |
| 10.88 | 0.066 | 0.072 | 0.104 | 0.110 | 0.118 | 0.119 |
| 11.62 | 0.128 | 0.125 | 0.143 | 0.144 | 0.139 | 0.134 |
| 12.38 | 0.166 | 0.164 | 0.162 | 0.149 | 0.139 | 0.136 |
| 13.12 | 0.166 | 0.171 | 0.157 | 0.143 | 0.131 | 0.122 |
| 13.88 | 0.153 | 0.150 | 0.126 | 0.100 | 0.096 | 0.086 |
| 14.62 | 0.106 | 0.094 | 0.072 | 0.057 | 0.053 | 0.047 |
| 15.38 | 0.053 | 0.046 | 0.033 | 0.026 | 0.023 | 0.022 |
| 16.12 | 0.020 | 0.010 | 0.010 | 0.010 | 0.012 | 0.013 |
| 16.88 | 0.002 | 0.003 | 0.004 | 0.008 | 0.010 | 0.012 |
| 17.62 | 0.000 | 0.002 | 0.005 | 0.010 | 0.014 | 0.016 |
| 18.38 | 0.000 | 0.005 | 0.009 | 0.020 | 0.023 | 0.023 |
| 19.12 | 0.009 | 0.021 | 0.020 | 0.028 | 0.029 | 0.026 |
| 19.88 | 0.029 | 0.039 | 0.027 | 0.029 | 0.025 | 0.023 |
| 20.62 | 0.035 | 0.041 | 0.028 | 0.020 | 0.016 | 0.015 |
| 21.38 | 0.034 | 0.022 | 0.016 | 0.010 | 0.009 | 0.009 |
| 22.12 | 0.007 | 0.006 | 0.006 | 0.006 | 0.005 | 0.006 |
| 22.88 | 0.000 | 0.002 | 0.002 | 0.003 | 0.003 | 0.004 |
| 23.62 | 0.000 | 0.001 | 0.001 | 0.002 | 0.002 | 0.003 |
| 24.38 | 0.000 | 0.001 | 0.001 | 0.002 | 0.002 | 0.002 |
| 25.12 | 0.000 | 0.001 | 0.001 | 0.001 | 0.002 | 0.002 |
| 25.88 | 0.000 | 0.000 | 0.001 | 0.001 | 0.001 | 0.002 |
| 26.62 | 0.000 | 0.000 | 0.001 | 0.001 | 0.001 | 0.002 |
| 27.38 | 0.000 | 0.000 | 0.001 | 0.001 | 0.001 | 0.002 |
| 28.12 | 0.000 | 0.000 | 0.001 | 0.002 | 0.002 | 0.003 |
| 28.88 | 0.000 | 0.001 | 0.002 | 0.003 | 0.004 | 0.005 |
| 29.62 | 0.001 | 0.003 | 0.006 | 0.007 | 0.006 | 0.005 |
| 30.38 | 0.009 | 0.010 | 0.009 | 0.007 | 0.006 | 0.005 |
| 31.12 | 0.013 | 0.009 | 0.006 | 0.004 | 0.004 | 0.003 |
| 31.88 | 0.005 | 0.003 | 0.003 | 0.003 | 0.002 | 0.002 |
| 32.62 | 0.002 | 0.002 | 0.002 | 0.002 | 0.002 | 0.001 |
| 33.38 | 0.001 | 0.001 | 0.001 | 0.001 | 0.001 | 0.001 |

The spectrum of Ti in 1/THz, smoothed by a Gaussian of σ = 0.45 THz, up to 37.9 THz and without the empty rows:

| THz | Harmonic | 300 K | 600 K | 900 K | 1225 K | 1525 K |
| --- | --- | --- | --- | --- | --- | --- |
| 0.38 | 0.010 | 0.014 | 0.007 | 0.012 | 0.013 | 0.018 |
| 1.12 | 0.028 | 0.036 | 0.031 | 0.039 | 0.040 | 0.046 |
| 1.88 | 0.049 | 0.056 | 0.057 | 0.068 | 0.068 | 0.076 |
| 2.62 | 0.084 | 0.086 | 0.095 | 0.102 | 0.100 | 0.108 |
| 3.38 | 0.091 | 0.092 | 0.097 | 0.095 | 0.095 | 0.097 |
| 4.12 | 0.064 | 0.065 | 0.069 | 0.069 | 0.074 | 0.077 |
| 4.88 | 0.054 | 0.059 | 0.065 | 0.065 | 0.077 | 0.080 |
| 5.62 | 0.068 | 0.073 | 0.082 | 0.090 | 0.099 | 0.103 |
| 6.38 | 0.081 | 0.105 | 0.113 | 0.126 | 0.120 | 0.118 |
| 7.12 | 0.136 | 0.149 | 0.139 | 0.132 | 0.118 | 0.120 |
| 7.88 | 0.145 | 0.125 | 0.125 | 0.124 | 0.125 | 0.119 |
| 8.62 | 0.144 | 0.143 | 0.144 | 0.134 | 0.135 | 0.117 |
| 9.38 | 0.185 | 0.146 | 0.135 | 0.114 | 0.108 | 0.093 |
| 10.12 | 0.121 | 0.108 | 0.090 | 0.072 | 0.066 | 0.061 |
| 10.88 | 0.051 | 0.039 | 0.036 | 0.035 | 0.034 | 0.035 |
| 11.62 | 0.006 | 0.012 | 0.017 | 0.020 | 0.020 | 0.021 |
| 12.38 | 0.005 | 0.009 | 0.012 | 0.013 | 0.013 | 0.013 |
| 13.12 | 0.005 | 0.006 | 0.007 | 0.008 | 0.008 | 0.009 |
| 13.88 | 0.002 | 0.003 | 0.004 | 0.004 | 0.005 | 0.006 |
| 14.62 | 0.001 | 0.002 | 0.002 | 0.003 | 0.003 | 0.004 |
| 15.38 | 0.000 | 0.001 | 0.001 | 0.002 | 0.002 | 0.003 |
| 16.12 | 0.000 | 0.000 | 0.001 | 0.001 | 0.002 | 0.002 |
| 16.88 | 0.000 | 0.000 | 0.001 | 0.001 | 0.001 | 0.002 |
| 17.62 | 0.000 | 0.000 | 0.001 | 0.001 | 0.001 | 0.001 |
| 18.38 | 0.000 | 0.000 | 0.000 | 0.001 | 0.001 | 0.001 |
| 19.12 | 0.000 | 0.000 | 0.000 | 0.000 | 0.001 | 0.001 |

The spectrum of Se in 1/THz, smoothed by a Gaussian of σ = 0.45 THz, up to 37.9 THz and without the empty rows:

| THz | Harmonic | 300 K | 600 K | 900 K | 1225 K | 1525 K |
| --- | --- | --- | --- | --- | --- | --- |
| 0.38 | 0.019 | 0.027 | 0.016 | 0.023 | 0.025 | 0.032 |
| 1.12 | 0.069 | 0.083 | 0.076 | 0.084 | 0.092 | 0.099 |
| 1.88 | 0.147 | 0.148 | 0.156 | 0.164 | 0.169 | 0.169 |
| 2.62 | 0.201 | 0.194 | 0.209 | 0.206 | 0.211 | 0.216 |
| 3.38 | 0.198 | 0.191 | 0.207 | 0.200 | 0.199 | 0.198 |
| 4.12 | 0.180 | 0.172 | 0.175 | 0.175 | 0.173 | 0.172 |
| 4.88 | 0.153 | 0.153 | 0.143 | 0.138 | 0.137 | 0.128 |
| 5.62 | 0.095 | 0.094 | 0.090 | 0.088 | 0.088 | 0.086 |
| 6.38 | 0.063 | 0.066 | 0.070 | 0.073 | 0.067 | 0.065 |
| 7.12 | 0.056 | 0.053 | 0.050 | 0.045 | 0.037 | 0.035 |
| 7.88 | 0.030 | 0.029 | 0.025 | 0.025 | 0.024 | 0.024 |
| 8.62 | 0.020 | 0.023 | 0.021 | 0.023 | 0.023 | 0.022 |
| 9.38 | 0.022 | 0.021 | 0.020 | 0.019 | 0.019 | 0.017 |
| 10.12 | 0.016 | 0.015 | 0.015 | 0.014 | 0.014 | 0.013 |
| 10.88 | 0.011 | 0.010 | 0.012 | 0.012 | 0.012 | 0.012 |
| 11.62 | 0.011 | 0.011 | 0.012 | 0.012 | 0.011 | 0.011 |
| 12.38 | 0.011 | 0.012 | 0.011 | 0.010 | 0.010 | 0.009 |
| 13.12 | 0.010 | 0.011 | 0.010 | 0.008 | 0.008 | 0.007 |
| 13.88 | 0.008 | 0.008 | 0.007 | 0.005 | 0.006 | 0.005 |
| 14.62 | 0.005 | 0.005 | 0.004 | 0.003 | 0.003 | 0.003 |
| 15.38 | 0.002 | 0.002 | 0.002 | 0.001 | 0.001 | 0.001 |
| 16.12 | 0.001 | 0.001 | 0.001 | 0.001 | 0.001 | 0.001 |
| 16.88 | 0.000 | 0.000 | 0.000 | 0.000 | 0.001 | 0.001 |
| 17.62 | 0.000 | 0.000 | 0.000 | 0.000 | 0.001 | 0.001 |
| 18.38 | 0.000 | 0.000 | 0.000 | 0.000 | 0.000 | 0.001 |

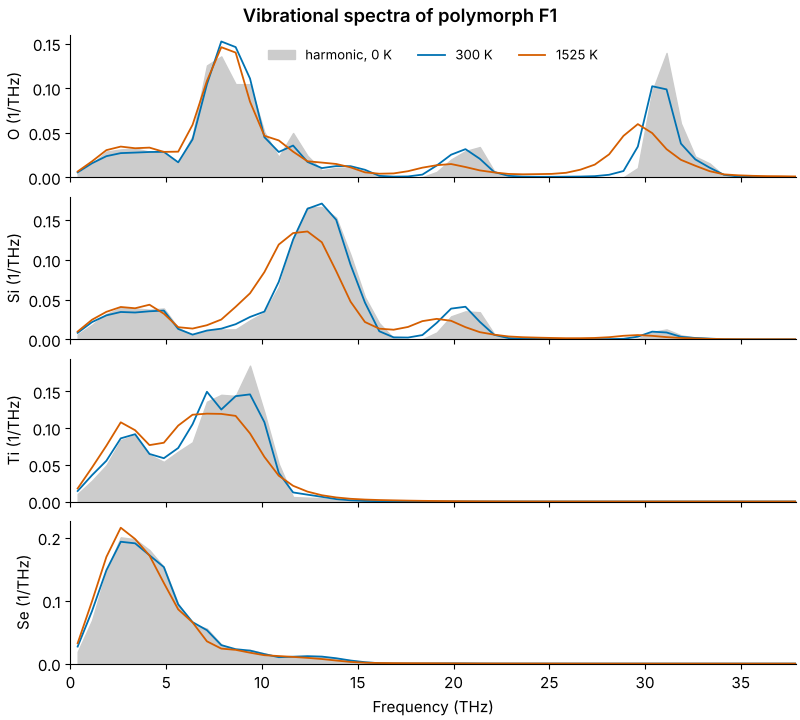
Each element's vibrational spectrum in polymorph F1, from its velocities at 300 and 1525 K, over the harmonic spectrum of the same box at 0 K (grey). Each curve has an area of 1.

Each element's mean frequency is the first moment of its spectrum before smoothing, from 0.2 THz to a quarter above the highest harmonic mode. Broad tails count in it, so it can rise while the peaks fall. The table has it in THz, with the error from the scatter between parts of the run, and its change from the harmonic one.

| Element | Harmonic | 300 K | 600 K | 900 K | 1225 K | 1525 K |
| --- | --- | --- | --- | --- | --- | --- |
| O | 14.85 | 14.49 ± 0.28 (−2.5%) | 14.18 ± 0.65 (−4.5%) | 13.80 ± 0.28 (−7.1%) | 14.00 ± 0.21 (−5.8%) | 13.55 ± 0.18 (−8.8%) |
| Si | 12.21 | 12.28 ± 0.09 (+0.6%) | 11.83 ± 0.08 (−3.1%) | 11.68 ± 0.05 (−4.3%) | 11.56 ± 0.07 (−5.3%) | 11.39 ± 0.04 (−6.7%) |
| Ti | 6.89 | 6.71 ± 0.06 (−2.6%) | 6.69 ± 0.07 (−3.0%) | 6.49 ± 0.03 (−5.9%) | 6.45 ± 0.06 (−6.5%) | 6.28 ± 0.06 (−8.9%) |
| Se | 4.45 | 4.41 ± 0.02 (−0.8%) | 4.38 ± 0.02 (−1.5%) | 4.29 ± 0.02 (−3.6%) | 4.23 ± 0.05 (−5.0%) | 4.14 ± 0.02 (−7.0%) |

## Valence photoemission of Ti2Si3Se9O, polymorph F1

An X-ray ejects a valence electron from close to a nucleus, where its orbital is much as in the free atom. So the spectrum is the density of filled states, with each element's s, p, d and f parts weighted by that atomic shell's cross-section: I(E) = Σ (σ/s) × D(E), with s the share that is explained below. The weights fall at different rates as the photons harden, so two photon energies tell the orbitals apart.

The states are from r²SCAN, at a cutoff of 500 eV, on the structure that r²SCAN+rVV10 relaxed, and are repeated in LAK, a meta-GGA of another design, for an error bar. Their energies are Kohn–Sham levels, which put localised bands at too small a binding energy. Spin–orbit splitting, satellites, lifetimes and the angle of emission are left out. Spectra are broadened to 0.6 eV at half height.

A cross-section is for a whole electron, while D(E) counts only the part of each state that lies inside the atoms' spheres. So each cross-section is divided by the share of the free atom's orbital that lies inside the same sphere. That is rough where the share is small, as for a cation's empty outer shells.

Nothing bound by more than 34 eV is shown.

Ordering of polymorph F1: F1-1, Cm, 30 atoms, standing for orderings with 100% of the polymorph's weight at 300 K. Taken as metals: Ti2Si3Se9O, TiSe2.

For reference, SiSe2, TiSe2 and SiO2 are relaxed in the same way and put through the same calculation. They made up the lowest mixture of competing phases at 0 K in the learned potential of the structure search. DFT may favour another mixture, so a sample that split could hold other phases, with other spectra.

The cross-sections are calculated for free atoms in their ground configurations, in the Hartree–Fock–Slater model, without relativity. For each electron of a shell l they are σ = (4π²αω/3)[l R(l − 1)² + (l + 1) R(l + 1)²]/(2l + 1), with R the radial dipole integral to the continuum. Each orbital is given the cross-section of the element's outermost shell of that kind. Where the filled s or p shell beneath is in the valence too, states within 6 eV of that deep band's peak are given the deep shell's cross-section instead. A d or f part with no such shell in the valence is mostly the neighbours' tails, and gets no weight.

| Shell | Level in the free atom (eV) | Barns per electron at 1.5 keV | Barns per electron at 6 keV | Radius set for the sphere (Å) | Share inside it |
| --- | --- | --- | --- | --- | --- |
| O 2s | -29.2 | 934 | 18.3 | 0.85 | 0.85 |
| O 2p | -14.2 | 63.5 | 0.31 | 0.85 | 0.778 |
| Si 3s | -13.6 | 538 | 16.4 | 1.11 | 0.571 |
| Si 3p | -6.5 | 92.5 | 0.771 | 1.11 | 0.358 |
| Ti 4s | -6.2 | 237 | 10.4 | 1.45 | 0.315 |
| Ti 4p | -3.4 | 58.3 | 0.831 | 1.45 | 0.104 |
| Ti 3d | -8.6 | 90.9 | 0.285 | 1.45 | 0.938 |
| Se 4s | -20.4 | 1070 | 63.6 | 1.2 | 0.805 |
| Se 4p | -9.6 | 695 | 18 | 1.2 | 0.602 |

### Ti2Si3Se9O, polymorph F1, ordering F1-1

In r²SCAN, on a 11×5×2 mesh, the Fermi level is at 3.5010 eV. The settings and the last cycles are below, and then, as a sample of VASP's projections, those of the highest filled band at the first k-point. The atoms are 2 O, 6 Si, 4 Ti, 18 Se, in that order.

```
ENCUT = 500
ISMEAR = 0
SIGMA = 0.1
METAGGA = R2SCAN
LORBIT = 1
RWIGS = 0.85 1.11 1.45 1.2

       N       E                     dE             d eps       ncg     rms          rms(c)
DAV:  13    -0.413109387466E+03   -0.97271E-04   -0.16500E-03 21656   0.177E-01    0.329E-02
DAV:  14    -0.413109395127E+03   -0.76606E-05   -0.20114E-04 20168   0.856E-02
   1 F= -.41310940E+03 E0= -.41310647E+03  d E =-.585859E-02

band    96 # energy    3.41836994 # occ.  1.75751933
ion      s     py     pz     px    dxy    dyz    dz2    dxz  x2-y2  fy3x2   fxyz   fyz2    fz3   fxz2   fzx2    fx3    tot
    1  0.000  0.000  0.000  0.000  0.000  0.000  0.000  0.000  0.000  0.000  0.000  0.000  0.000  0.000  0.000  0.000  0.000
    2  0.000  0.001  0.000  0.000  0.000  0.000  0.000  0.000  0.000  0.000  0.000  0.000  0.000  0.000  0.000  0.000  0.001
    3  0.000  0.000  0.000  0.000  0.000  0.000  0.000  0.000  0.000  0.000  0.000  0.000  0.000  0.000  0.000  0.000  0.000
    4  0.000  0.000  0.000  0.000  0.000  0.000  0.000  0.000  0.000  0.000  0.000  0.000  0.000  0.000  0.000  0.000  0.000
    5  0.000  0.000  0.000  0.000  0.000  0.000  0.000  0.000  0.000  0.000  0.000  0.000  0.000  0.000  0.000  0.000  0.000
    6  0.000  0.002  0.000  0.000  0.006  0.001  0.000  0.000  0.000  0.000  0.000  0.000  0.000  0.000  0.000  0.000  0.010
    7  0.000  0.000  0.000  0.000  0.000  0.000  0.000  0.000  0.000  0.000  0.000  0.000  0.000  0.000  0.000  0.000  0.000
    8  0.000  0.000  0.000  0.000  0.000  0.000  0.000  0.000  0.000  0.000  0.000  0.000  0.000  0.000  0.000  0.000  0.000
    9  0.000  0.000  0.000  0.000  0.005  0.189  0.000  0.000  0.000  0.000  0.000  0.001  0.000  0.000  0.000  0.000  0.196
   10  0.000  0.000  0.000  0.000  0.006  0.080  0.000  0.000  0.000  0.000  0.000  0.000  0.000  0.000  0.000  0.000  0.087
   11  0.000  0.000  0.000  0.000  0.000  0.000  0.000  0.000  0.000  0.000  0.000  0.000  0.000  0.000  0.000  0.000  0.000
   12  0.000  0.000  0.000  0.000  0.000  0.000  0.000  0.000  0.000  0.000  0.000  0.000  0.000  0.000  0.000  0.000  0.000
   13  0.000  0.000  0.000  0.000  0.000  0.000  0.000  0.000  0.000  0.000  0.000  0.000  0.000  0.000  0.000  0.000  0.000
   14  0.000  0.000  0.000  0.000  0.000  0.000  0.000  0.000  0.000  0.000  0.000  0.000  0.000  0.000  0.000  0.000  0.000
   15  0.000  0.000  0.000  0.000  0.000  0.000  0.000  0.000  0.000  0.000  0.000  0.000  0.000  0.000  0.000  0.000  0.000
   16  0.000  0.000  0.000  0.000  0.000  0.000  0.000  0.000  0.000  0.000  0.000  0.000  0.000  0.000  0.000  0.000  0.000
   17  0.000  0.019  0.000  0.000  0.000  0.000  0.000  0.000  0.000  0.000  0.000  0.000  0.000  0.000  0.000  0.000  0.019
   18  0.000  0.346  0.000  0.000  0.001  0.000  0.000  0.000  0.000  0.000  0.000  0.000  0.000  0.000  0.000  0.000  0.348
   19  0.000  0.002  0.000  0.000  0.000  0.001  0.000  0.000  0.000  0.000  0.000  0.000  0.000  0.000  0.000  0.000  0.003
   20  0.000  0.006  0.000  0.000  0.000  0.002  0.000  0.000  0.000  0.000  0.000  0.000  0.000  0.000  0.000  0.000  0.009
   21  0.000  0.004  0.000  0.000  0.000  0.001  0.000  0.000  0.000  0.000  0.000  0.000  0.000  0.000  0.000  0.000  0.005
   22  0.000  0.001  0.000  0.000  0.000  0.000  0.000  0.000  0.000  0.000  0.000  0.000  0.000  0.000  0.000  0.000  0.001
   23  0.000  0.001  0.000  0.000  0.000  0.000  0.000  0.000  0.000  0.000  0.000  0.000  0.000  0.000  0.000  0.000  0.001
   24  0.000  0.000  0.000  0.000  0.000  0.000  0.000  0.000  0.000  0.000  0.000  0.000  0.000  0.000  0.000  0.000  0.000
   25  0.000  0.000  0.000  0.000  0.000  0.000  0.000  0.000  0.000  0.000  0.000  0.000  0.000  0.000  0.000  0.000  0.000
   26  0.000  0.000  0.000  0.000  0.000  0.000  0.000  0.000  0.000  0.000  0.000  0.000  0.000  0.000  0.000  0.000  0.000
   27  0.000  0.000  0.000  0.000  0.000  0.000  0.000  0.000  0.000  0.000  0.000  0.000  0.000  0.000  0.000  0.000  0.000
   28  0.000  0.000  0.000  0.000  0.000  0.000  0.000  0.000  0.000  0.000  0.000  0.000  0.000  0.000  0.000  0.000  0.000
   29  0.000  0.000  0.000  0.000  0.000  0.000  0.000  0.000  0.000  0.000  0.000  0.000  0.000  0.000  0.000  0.000  0.000
   30  0.000  0.000  0.000  0.000  0.000  0.000  0.000  0.000  0.000  0.000  0.000  0.000  0.000  0.000  0.000  0.000  0.000
tot    0.000  0.382  0.000  0.000  0.018  0.275  0.000  0.000  0.000  0.001  0.001  0.002  0.000  0.000  0.000  0.000  0.679
```

In LAK, on a 11×5×2 mesh, the Fermi level is at 3.6994 eV. The settings and the last cycles are below, and then, as a sample of VASP's projections, those of the highest filled band at the first k-point. The atoms are 2 O, 6 Si, 4 Ti, 18 Se, in that order.

```
ENCUT = 500
ISMEAR = 0
SIGMA = 0.1
METAGGA = LAK
LORBIT = 1
RWIGS = 0.85 1.11 1.45 1.2

       N       E                     dE             d eps       ncg     rms          rms(c)
DAV:  13     0.192190999582E+03   -0.54650E-04   -0.57408E-04 21728   0.134E-01    0.257E-02
DAV:  14     0.192190988616E+03   -0.10965E-04   -0.26847E-04 20360   0.834E-02
   1 F= 0.19219099E+03 E0= 0.19219384E+03  d E =-.570437E-02

band    96 # energy    3.61513923 # occ.  1.76655191
ion      s     py     pz     px    dxy    dyz    dz2    dxz  x2-y2  fy3x2   fxyz   fyz2    fz3   fxz2   fzx2    fx3    tot
    1  0.000  0.000  0.000  0.000  0.000  0.000  0.000  0.000  0.000  0.000  0.000  0.000  0.000  0.000  0.000  0.000  0.000
    2  0.000  0.001  0.000  0.000  0.000  0.000  0.000  0.000  0.000  0.000  0.000  0.000  0.000  0.000  0.000  0.000  0.001
    3  0.000  0.000  0.000  0.000  0.000  0.000  0.000  0.000  0.000  0.000  0.000  0.000  0.000  0.000  0.000  0.000  0.000
    4  0.000  0.000  0.000  0.000  0.000  0.000  0.000  0.000  0.000  0.000  0.000  0.000  0.000  0.000  0.000  0.000  0.000
    5  0.000  0.000  0.000  0.000  0.000  0.000  0.000  0.000  0.000  0.000  0.000  0.000  0.000  0.000  0.000  0.000  0.000
    6  0.000  0.002  0.000  0.000  0.006  0.001  0.000  0.000  0.000  0.000  0.000  0.000  0.000  0.000  0.000  0.000  0.010
    7  0.000  0.000  0.000  0.000  0.000  0.000  0.000  0.000  0.000  0.000  0.000  0.000  0.000  0.000  0.000  0.000  0.000
    8  0.000  0.000  0.000  0.000  0.000  0.000  0.000  0.000  0.000  0.000  0.000  0.000  0.000  0.000  0.000  0.000  0.000
    9  0.000  0.000  0.000  0.000  0.005  0.181  0.000  0.000  0.000  0.000  0.000  0.001  0.000  0.000  0.000  0.000  0.188
   10  0.000  0.000  0.000  0.000  0.005  0.074  0.000  0.000  0.000  0.000  0.000  0.000  0.000  0.000  0.000  0.000  0.080
   11  0.000  0.000  0.000  0.000  0.000  0.000  0.000  0.000  0.000  0.000  0.000  0.000  0.000  0.000  0.000  0.000  0.000
   12  0.000  0.000  0.000  0.000  0.000  0.000  0.000  0.000  0.000  0.000  0.000  0.000  0.000  0.000  0.000  0.000  0.000
   13  0.000  0.000  0.000  0.000  0.000  0.000  0.000  0.000  0.000  0.000  0.000  0.000  0.000  0.000  0.000  0.000  0.000
   14  0.000  0.000  0.000  0.000  0.000  0.000  0.000  0.000  0.000  0.000  0.000  0.000  0.000  0.000  0.000  0.000  0.000
   15  0.000  0.000  0.000  0.000  0.000  0.000  0.000  0.000  0.000  0.000  0.000  0.000  0.000  0.000  0.000  0.000  0.000
   16  0.000  0.000  0.000  0.000  0.000  0.000  0.000  0.000  0.000  0.000  0.000  0.000  0.000  0.000  0.000  0.000  0.000
   17  0.000  0.019  0.000  0.000  0.000  0.000  0.000  0.000  0.000  0.000  0.000  0.000  0.000  0.000  0.000  0.000  0.019
   18  0.000  0.355  0.000  0.000  0.001  0.000  0.000  0.000  0.000  0.000  0.000  0.000  0.000  0.000  0.000  0.000  0.357
   19  0.000  0.002  0.000  0.000  0.000  0.001  0.000  0.000  0.000  0.000  0.000  0.000  0.000  0.000  0.000  0.000  0.003
   20  0.000  0.006  0.000  0.000  0.000  0.002  0.000  0.000  0.000  0.000  0.000  0.000  0.000  0.000  0.000  0.000  0.009
   21  0.000  0.003  0.000  0.000  0.000  0.001  0.000  0.000  0.000  0.000  0.000  0.000  0.000  0.000  0.000  0.000  0.004
   22  0.000  0.001  0.000  0.000  0.000  0.000  0.000  0.000  0.000  0.000  0.000  0.000  0.000  0.000  0.000  0.000  0.001
   23  0.000  0.001  0.000  0.000  0.000  0.000  0.000  0.000  0.000  0.000  0.000  0.000  0.000  0.000  0.000  0.000  0.001
   24  0.000  0.000  0.000  0.000  0.000  0.000  0.000  0.000  0.000  0.000  0.000  0.000  0.000  0.000  0.000  0.000  0.000
   25  0.000  0.000  0.000  0.000  0.000  0.000  0.000  0.000  0.000  0.000  0.000  0.000  0.000  0.000  0.000  0.000  0.000
   26  0.000  0.000  0.000  0.000  0.000  0.000  0.000  0.000  0.000  0.000  0.000  0.000  0.000  0.000  0.000  0.000  0.000
   27  0.000  0.000  0.000  0.000  0.000  0.000  0.000  0.000  0.000  0.000  0.000  0.000  0.000  0.000  0.000  0.000  0.000
   28  0.000  0.000  0.000  0.000  0.000  0.000  0.000  0.000  0.000  0.000  0.000  0.000  0.000  0.000  0.000  0.000  0.000
   29  0.000  0.000  0.000  0.000  0.000  0.000  0.000  0.000  0.000  0.000  0.000  0.000  0.000  0.000  0.000  0.000  0.000
   30  0.000  0.000  0.000  0.000  0.000  0.000  0.000  0.000  0.000  0.000  0.000  0.000  0.000  0.000  0.000  0.000  0.000
tot    0.000  0.390  0.000  0.000  0.017  0.261  0.000  0.000  0.000  0.001  0.001  0.002  0.000  0.000  0.000  0.000  0.672
```

The filled states of r²SCAN, per eV and atom, summed from VASP's projections with a Gaussian of standard deviation 0.15 eV, and the two spectra in barns per eV and atom, are below. Rows with next to no filled states are left out.

| Binding energy (eV) | O s | O p | Si s | Si p | Si d | Ti s | Ti p | Ti d | Se s | Se p | At 1.5 keV | At 6 keV |
| --- | --- | --- | --- | --- | --- | --- | --- | --- | --- | --- | --- | --- |
| -0.2 | 0.000 | 0.000 | 0.000 | 0.000 | 0.000 | 0.000 | 0.000 | 0.002 | 0.000 | 0.001 | 5.34 | 0.133 |
| 0.0 | 0.000 | 0.000 | 0.000 | 0.000 | 0.000 | 0.000 | 0.000 | 0.007 | 0.000 | 0.009 | 14.9 | 0.375 |
| 0.2 | 0.000 | 0.000 | 0.000 | 0.000 | 0.000 | 0.000 | 0.000 | 0.012 | 0.000 | 0.022 | 32.3 | 0.822 |
| 0.4 | 0.000 | 0.000 | 0.000 | 0.000 | 0.001 | 0.000 | 0.000 | 0.014 | 0.000 | 0.041 | 62.1 | 1.59 |
| 0.6 | 0.000 | 0.000 | 0.000 | 0.001 | 0.001 | 0.000 | 0.000 | 0.023 | 0.001 | 0.084 | 108 | 2.8 |
| 0.8 | 0.000 | 0.001 | 0.000 | 0.001 | 0.002 | 0.000 | 0.002 | 0.035 | 0.002 | 0.136 | 167 | 4.33 |
| 1.0 | 0.000 | 0.001 | 0.001 | 0.002 | 0.003 | 0.001 | 0.004 | 0.041 | 0.003 | 0.194 | 229 | 5.94 |
| 1.2 | 0.000 | 0.001 | 0.001 | 0.003 | 0.004 | 0.001 | 0.006 | 0.042 | 0.003 | 0.242 | 279 | 7.25 |
| 1.4 | 0.000 | 0.002 | 0.001 | 0.003 | 0.004 | 0.002 | 0.008 | 0.040 | 0.004 | 0.258 | 311 | 8.11 |
| 1.6 | 0.000 | 0.004 | 0.001 | 0.004 | 0.004 | 0.003 | 0.010 | 0.041 | 0.005 | 0.266 | 339 | 8.84 |
| 1.8 | 0.000 | 0.006 | 0.001 | 0.005 | 0.004 | 0.003 | 0.012 | 0.046 | 0.006 | 0.300 | 373 | 9.75 |
| 2.0 | 0.000 | 0.009 | 0.001 | 0.006 | 0.005 | 0.004 | 0.014 | 0.063 | 0.007 | 0.342 | 405 | 10.6 |
| 2.2 | 0.000 | 0.010 | 0.001 | 0.008 | 0.005 | 0.004 | 0.013 | 0.082 | 0.007 | 0.338 | 421 | 11 |
| 2.4 | 0.000 | 0.012 | 0.001 | 0.010 | 0.006 | 0.003 | 0.012 | 0.099 | 0.008 | 0.340 | 423 | 11 |
| 2.6 | 0.000 | 0.014 | 0.001 | 0.011 | 0.006 | 0.003 | 0.011 | 0.108 | 0.007 | 0.332 | 422 | 10.9 |
| 2.8 | 0.000 | 0.017 | 0.001 | 0.015 | 0.007 | 0.003 | 0.010 | 0.109 | 0.008 | 0.334 | 423 | 11 |
| 3.0 | 0.000 | 0.018 | 0.002 | 0.019 | 0.007 | 0.004 | 0.011 | 0.107 | 0.009 | 0.339 | 424 | 11 |
| 3.2 | 0.000 | 0.017 | 0.002 | 0.023 | 0.007 | 0.004 | 0.012 | 0.096 | 0.010 | 0.332 | 415 | 10.8 |
| 3.4 | 0.000 | 0.020 | 0.002 | 0.023 | 0.007 | 0.004 | 0.014 | 0.076 | 0.009 | 0.310 | 394 | 10.3 |
| 3.6 | 0.000 | 0.023 | 0.002 | 0.024 | 0.007 | 0.005 | 0.014 | 0.056 | 0.008 | 0.280 | 368 | 9.66 |
| 3.8 | 0.000 | 0.021 | 0.002 | 0.029 | 0.006 | 0.007 | 0.013 | 0.041 | 0.009 | 0.259 | 350 | 9.27 |
| 4.0 | 0.000 | 0.021 | 0.003 | 0.031 | 0.006 | 0.011 | 0.012 | 0.035 | 0.012 | 0.263 | 336 | 9.04 |
| 4.2 | 0.000 | 0.020 | 0.003 | 0.029 | 0.006 | 0.013 | 0.009 | 0.029 | 0.012 | 0.235 | 314 | 8.53 |
| 4.4 | 0.000 | 0.017 | 0.003 | 0.025 | 0.004 | 0.014 | 0.007 | 0.024 | 0.012 | 0.199 | 285 | 7.84 |
| 4.6 | 0.000 | 0.020 | 0.003 | 0.028 | 0.004 | 0.015 | 0.006 | 0.021 | 0.011 | 0.194 | 261 | 7.22 |
| 4.8 | 0.000 | 0.031 | 0.004 | 0.029 | 0.004 | 0.013 | 0.004 | 0.017 | 0.010 | 0.167 | 239 | 6.59 |
| 5.0 | 0.001 | 0.059 | 0.005 | 0.032 | 0.005 | 0.012 | 0.003 | 0.013 | 0.011 | 0.149 | 217 | 5.98 |
| 5.2 | 0.001 | 0.061 | 0.004 | 0.034 | 0.005 | 0.010 | 0.002 | 0.010 | 0.010 | 0.136 | 198 | 5.4 |
| 5.4 | 0.001 | 0.050 | 0.003 | 0.037 | 0.004 | 0.007 | 0.002 | 0.007 | 0.009 | 0.126 | 176 | 4.77 |
| 5.6 | 0.001 | 0.047 | 0.003 | 0.034 | 0.004 | 0.003 | 0.001 | 0.005 | 0.008 | 0.102 | 150 | 4.06 |
| 5.8 | 0.001 | 0.051 | 0.003 | 0.031 | 0.003 | 0.002 | 0.001 | 0.003 | 0.008 | 0.084 | 124 | 3.36 |
| 6.0 | 0.001 | 0.058 | 0.005 | 0.024 | 0.003 | 0.001 | 0.001 | 0.002 | 0.007 | 0.053 | 102 | 2.81 |
| 6.2 | 0.002 | 0.054 | 0.010 | 0.023 | 0.003 | 0.000 | 0.001 | 0.001 | 0.009 | 0.048 | 90.8 | 2.58 |
| 6.4 | 0.002 | 0.057 | 0.012 | 0.021 | 0.003 | 0.000 | 0.000 | 0.001 | 0.010 | 0.043 | 86.1 | 2.53 |
| 6.6 | 0.002 | 0.063 | 0.014 | 0.019 | 0.003 | 0.000 | 0.000 | 0.001 | 0.012 | 0.035 | 81.9 | 2.5 |
| 6.8 | 0.001 | 0.049 | 0.017 | 0.017 | 0.003 | 0.000 | 0.000 | 0.001 | 0.013 | 0.033 | 75.4 | 2.38 |
| 7.0 | 0.001 | 0.022 | 0.015 | 0.010 | 0.001 | 0.000 | 0.000 | 0.000 | 0.010 | 0.025 | 65.7 | 2.13 |
| 7.2 | 0.001 | 0.013 | 0.015 | 0.009 | 0.001 | 0.000 | 0.000 | 0.000 | 0.009 | 0.022 | 56.4 | 1.84 |
| 7.4 | 0.001 | 0.013 | 0.014 | 0.010 | 0.001 | 0.000 | 0.000 | 0.000 | 0.007 | 0.021 | 46.8 | 1.51 |
| 7.6 | 0.000 | 0.007 | 0.008 | 0.006 | 0.000 | 0.000 | 0.000 | 0.000 | 0.004 | 0.012 | 39.4 | 1.28 |
| 7.8 | 0.000 | 0.003 | 0.009 | 0.003 | 0.000 | 0.000 | 0.000 | 0.000 | 0.004 | 0.010 | 48.3 | 1.64 |
| 8.0 | 0.000 | 0.004 | 0.029 | 0.006 | 0.001 | 0.000 | 0.000 | 0.000 | 0.015 | 0.028 | 76.3 | 2.67 |
| 8.2 | 0.001 | 0.006 | 0.044 | 0.007 | 0.001 | 0.000 | 0.000 | 0.001 | 0.024 | 0.042 | 96.5 | 3.41 |
| 8.4 | 0.000 | 0.004 | 0.036 | 0.005 | 0.001 | 0.000 | 0.000 | 0.000 | 0.018 | 0.032 | 86.8 | 3.07 |
| 8.6 | 0.000 | 0.001 | 0.020 | 0.002 | 0.000 | 0.000 | 0.000 | 0.000 | 0.009 | 0.016 | 60.1 | 2.13 |
| 8.8 | 0.000 | 0.000 | 0.012 | 0.001 | 0.000 | 0.000 | 0.000 | 0.000 | 0.005 | 0.009 | 42 | 1.48 |
| 9.0 | 0.000 | 0.001 | 0.017 | 0.001 | 0.000 | 0.000 | 0.000 | 0.000 | 0.006 | 0.012 | 39.8 | 1.39 |
| 9.2 | 0.000 | 0.007 | 0.019 | 0.003 | 0.001 | 0.000 | 0.000 | 0.000 | 0.007 | 0.013 | 44.5 | 1.52 |
| 9.4 | 0.001 | 0.035 | 0.023 | 0.010 | 0.003 | 0.000 | 0.000 | 0.000 | 0.010 | 0.012 | 46.1 | 1.55 |
| 9.6 | 0.001 | 0.044 | 0.018 | 0.012 | 0.003 | 0.000 | 0.000 | 0.000 | 0.008 | 0.006 | 39.5 | 1.31 |
| 9.8 | 0.001 | 0.027 | 0.013 | 0.006 | 0.002 | 0.000 | 0.000 | 0.000 | 0.004 | 0.003 | 28.2 | 0.912 |
| 10.0 | 0.001 | 0.016 | 0.010 | 0.004 | 0.001 | 0.000 | 0.000 | 0.000 | 0.002 | 0.003 | 18.2 | 0.582 |
| 10.2 | 0.000 | 0.005 | 0.003 | 0.001 | 0.000 | 0.000 | 0.000 | 0.000 | 0.001 | 0.001 | 13.8 | 0.466 |
| 10.4 | 0.000 | 0.014 | 0.006 | 0.003 | 0.001 | 0.000 | 0.000 | 0.000 | 0.004 | 0.001 | 18.4 | 0.673 |
| 10.6 | 0.000 | 0.037 | 0.017 | 0.007 | 0.002 | 0.000 | 0.000 | 0.000 | 0.010 | 0.002 | 26.5 | 0.985 |
| 10.8 | 0.000 | 0.030 | 0.016 | 0.005 | 0.001 | 0.000 | 0.000 | 0.000 | 0.008 | 0.002 | 28.3 | 1.03 |
| 11.0 | 0.000 | 0.020 | 0.013 | 0.003 | 0.001 | 0.000 | 0.000 | 0.000 | 0.004 | 0.002 | 23.7 | 0.837 |
| 11.2 | 0.000 | 0.016 | 0.013 | 0.002 | 0.001 | 0.000 | 0.000 | 0.000 | 0.003 | 0.002 | 16.8 | 0.573 |
| 11.4 | 0.000 | 0.006 | 0.005 | 0.001 | 0.000 | 0.000 | 0.000 | 0.000 | 0.001 | 0.001 | 9.2 | 0.305 |
| 11.6 | 0.000 | 0.001 | 0.000 | 0.000 | 0.000 | 0.000 | 0.000 | 0.000 | 0.000 | 0.000 | 3.71 | 0.132 |
| 12.0 | 0.000 | 0.000 | 0.000 | 0.000 | 0.000 | 0.000 | 0.000 | 0.000 | 0.002 | 0.000 | 19.1 | 1.11 |
| 12.2 | 0.000 | 0.000 | 0.000 | 0.000 | 0.000 | 0.000 | 0.001 | 0.001 | 0.028 | 0.000 | 61.4 | 3.58 |
| 12.4 | 0.000 | 0.000 | 0.000 | 0.000 | 0.000 | 0.001 | 0.003 | 0.004 | 0.088 | 0.001 | 141 | 8.24 |
| 12.6 | 0.000 | 0.000 | 0.001 | 0.001 | 0.000 | 0.002 | 0.005 | 0.006 | 0.179 | 0.001 | 251 | 14.6 |
| 12.8 | 0.000 | 0.001 | 0.002 | 0.003 | 0.001 | 0.002 | 0.007 | 0.009 | 0.293 | 0.002 | 352 | 20.5 |
| 13.0 | 0.000 | 0.000 | 0.002 | 0.004 | 0.001 | 0.003 | 0.007 | 0.008 | 0.302 | 0.002 | 411 | 24 |
| 13.2 | 0.000 | 0.000 | 0.002 | 0.005 | 0.001 | 0.003 | 0.007 | 0.008 | 0.328 | 0.003 | 439 | 25.6 |
| 13.4 | 0.000 | 0.000 | 0.002 | 0.006 | 0.001 | 0.004 | 0.006 | 0.007 | 0.337 | 0.003 | 444 | 25.9 |
| 13.6 | 0.000 | 0.001 | 0.004 | 0.007 | 0.001 | 0.004 | 0.005 | 0.004 | 0.310 | 0.004 | 430 | 25 |
| 13.8 | 0.000 | 0.001 | 0.005 | 0.009 | 0.002 | 0.004 | 0.003 | 0.002 | 0.287 | 0.004 | 416 | 24.1 |
| 14.0 | 0.001 | 0.001 | 0.007 | 0.010 | 0.002 | 0.004 | 0.002 | 0.001 | 0.308 | 0.004 | 404 | 23.4 |
| 14.2 | 0.001 | 0.001 | 0.010 | 0.009 | 0.002 | 0.003 | 0.001 | 0.001 | 0.267 | 0.004 | 378 | 21.8 |
| 14.4 | 0.001 | 0.001 | 0.014 | 0.008 | 0.002 | 0.002 | 0.001 | 0.000 | 0.245 | 0.004 | 336 | 19.3 |
| 14.6 | 0.001 | 0.001 | 0.014 | 0.007 | 0.001 | 0.001 | 0.000 | 0.000 | 0.202 | 0.004 | 277 | 15.8 |
| 14.8 | 0.001 | 0.001 | 0.015 | 0.004 | 0.001 | 0.000 | 0.000 | 0.000 | 0.128 | 0.003 | 213 | 12 |
| 15.0 | 0.000 | 0.001 | 0.015 | 0.002 | 0.000 | 0.000 | 0.000 | 0.000 | 0.103 | 0.003 | 166 | 9.26 |
| 15.2 | 0.000 | 0.001 | 0.015 | 0.002 | 0.000 | 0.000 | 0.000 | 0.000 | 0.091 | 0.003 | 135 | 7.48 |
| 15.4 | 0.000 | 0.000 | 0.012 | 0.001 | 0.000 | 0.000 | 0.000 | 0.000 | 0.067 | 0.002 | 107 | 5.93 |
| 15.6 | 0.000 | 0.000 | 0.010 | 0.000 | 0.000 | 0.000 | 0.000 | 0.000 | 0.053 | 0.002 | 82.1 | 4.52 |
| 15.8 | 0.000 | 0.000 | 0.007 | 0.000 | 0.000 | 0.000 | 0.000 | 0.000 | 0.035 | 0.001 | 62.1 | 3.41 |
| 16.0 | 0.000 | 0.000 | 0.006 | 0.000 | 0.000 | 0.000 | 0.000 | 0.000 | 0.031 | 0.001 | 47.7 | 2.61 |
| 16.2 | 0.000 | 0.000 | 0.005 | 0.000 | 0.000 | 0.000 | 0.000 | 0.000 | 0.025 | 0.001 | 33.1 | 1.81 |
| 16.4 | 0.000 | 0.000 | 0.001 | 0.000 | 0.000 | 0.000 | 0.000 | 0.000 | 0.006 | 0.000 | 16.6 | 0.907 |
| 21.6 | 0.006 | 0.000 | 0.000 | 0.000 | 0.000 | 0.000 | 0.000 | 0.000 | 0.000 | 0.000 | 29.2 | 0.578 |
| 21.8 | 0.064 | 0.001 | 0.003 | 0.005 | 0.002 | 0.000 | 0.000 | 0.000 | 0.000 | 0.000 | 67.7 | 1.34 |
| 22.0 | 0.122 | 0.001 | 0.006 | 0.009 | 0.004 | 0.000 | 0.000 | 0.000 | 0.000 | 0.000 | 86.3 | 1.71 |
| 22.2 | 0.042 | 0.000 | 0.002 | 0.003 | 0.002 | 0.000 | 0.000 | 0.000 | 0.000 | 0.000 | 66.4 | 1.32 |
| 22.4 | 0.010 | 0.000 | 0.001 | 0.001 | 0.000 | 0.000 | 0.000 | 0.000 | 0.000 | 0.000 | 54.2 | 1.09 |
| 22.6 | 0.070 | 0.001 | 0.007 | 0.004 | 0.002 | 0.000 | 0.000 | 0.000 | 0.000 | 0.000 | 75.1 | 1.53 |
| 22.8 | 0.112 | 0.001 | 0.012 | 0.007 | 0.003 | 0.000 | 0.000 | 0.000 | 0.000 | 0.000 | 84.2 | 1.71 |
| 23.0 | 0.033 | 0.000 | 0.003 | 0.002 | 0.001 | 0.000 | 0.000 | 0.000 | 0.000 | 0.000 | 54.1 | 1.1 |
| 23.2 | 0.002 | 0.000 | 0.000 | 0.000 | 0.000 | 0.000 | 0.000 | 0.000 | 0.000 | 0.000 | 19 | 0.387 |

The peaks at 1.5 keV are below. A peak's place in LAK is the energy that has the same share of the electrons above it.

| Phase | Binding energy (eV) | In LAK (eV) | Height (b/eV per atom) | Made of |
| --- | --- | --- | --- | --- |
| F1-1 | 2.9 ± 0.1 | 3.0 | 424 | Se p 91% |
| F1-1 | 8.2 ± 0.1 | 8.3 | 96.5 | Se p 39%, Si s 34%, Se s 25% |
| F1-1 | 13.3 ± <0.1 | 13.3 | 444 | Se s 97% |
| F1-1 | 22.0 ± 0.6 | 22.6 | 86.3 | O s 94% |
| F1-1 | 22.7 ± 0.6 | 23.3 | 84.6 | O s 90% |

### SiSe2, a competing phase

In r²SCAN, on a 5×5×4 mesh, the highest filled level is at 1.7390 eV. The settings and the last cycles are below, and then, as a sample of VASP's projections, those of the highest filled band at the first k-point. The atoms are 4 Si, 8 Se, in that order.

```
ENCUT = 500
ISMEAR = 0
SIGMA = 0.03
METAGGA = R2SCAN
LORBIT = 1
RWIGS = 1.11 1.2

       N       E                     dE             d eps       ncg     rms          rms(c)
DAV:   6    -0.155808535308E+03   -0.36599E-04   -0.25269E-04  4281   0.620E-02    0.303E-02
DAV:   7    -0.155808527897E+03    0.74115E-05   -0.99446E-06  2817   0.148E-02
   1 F= -.15580853E+03 E0= -.15580853E+03  d E =-.358798E-12

band    32 # energy    1.65498977 # occ.  2.00000000
ion      s     py     pz     px    dxy    dyz    dz2    dxz  x2-y2    tot
    1  0.000  0.000  0.000  0.000  0.000  0.000  0.004  0.002  0.003  0.010
    2  0.000  0.000  0.000  0.000  0.000  0.000  0.004  0.002  0.003  0.010
    3  0.000  0.000  0.000  0.000  0.000  0.000  0.004  0.002  0.003  0.010
    4  0.000  0.000  0.000  0.000  0.000  0.000  0.004  0.002  0.003  0.010
    5  0.000  0.000  0.042  0.029  0.000  0.000  0.000  0.000  0.000  0.072
    6  0.000  0.000  0.042  0.029  0.000  0.000  0.000  0.000  0.000  0.072
    7  0.000  0.000  0.042  0.029  0.000  0.000  0.000  0.000  0.000  0.072
    8  0.000  0.000  0.042  0.029  0.000  0.000  0.000  0.000  0.000  0.072
    9  0.000  0.000  0.039  0.027  0.000  0.000  0.000  0.000  0.000  0.068
   10  0.000  0.000  0.039  0.027  0.000  0.000  0.000  0.000  0.000  0.068
   11  0.000  0.000  0.039  0.027  0.000  0.000  0.000  0.000  0.000  0.068
   12  0.000  0.000  0.039  0.027  0.000  0.000  0.000  0.000  0.000  0.068
tot    0.001  0.001  0.327  0.226  0.000  0.002  0.019  0.008  0.012  0.596
```

In LAK, on a 5×5×4 mesh, the highest filled level is at 1.8244 eV. The settings and the last cycles are below, and then, as a sample of VASP's projections, those of the highest filled band at the first k-point. The atoms are 4 Si, 8 Se, in that order.

```
ENCUT = 500
ISMEAR = 0
SIGMA = 0.03
METAGGA = LAK
LORBIT = 1
RWIGS = 1.11 1.2

       N       E                     dE             d eps       ncg     rms          rms(c)
DAV:   7     0.969170671232E+02   -0.38476E-04   -0.89648E-05  3713   0.541E-02    0.661E-03
DAV:   8     0.969170691796E+02    0.20563E-05   -0.36173E-06  2236   0.912E-03
   1 F= 0.96917069E+02 E0= 0.96917069E+02  d E =-.431622E-16

band    32 # energy    1.76316697 # occ.  2.00000000
ion      s     py     pz     px    dxy    dyz    dz2    dxz  x2-y2    tot
    1  0.000  0.000  0.000  0.000  0.000  0.000  0.004  0.002  0.003  0.010
    2  0.000  0.000  0.000  0.000  0.000  0.000  0.004  0.002  0.003  0.010
    3  0.000  0.000  0.000  0.000  0.000  0.000  0.004  0.002  0.003  0.010
    4  0.000  0.000  0.000  0.000  0.000  0.000  0.004  0.002  0.003  0.010
    5  0.000  0.000  0.041  0.030  0.000  0.000  0.000  0.000  0.000  0.072
    6  0.000  0.000  0.041  0.030  0.000  0.000  0.000  0.000  0.000  0.072
    7  0.000  0.000  0.041  0.030  0.000  0.000  0.000  0.000  0.000  0.072
    8  0.000  0.000  0.041  0.030  0.000  0.000  0.000  0.000  0.000  0.072
    9  0.000  0.000  0.038  0.028  0.000  0.000  0.000  0.000  0.000  0.067
   10  0.000  0.000  0.038  0.028  0.000  0.000  0.000  0.000  0.000  0.067
   11  0.000  0.000  0.038  0.028  0.000  0.000  0.000  0.000  0.000  0.067
   12  0.000  0.000  0.038  0.028  0.000  0.000  0.000  0.000  0.000  0.067
tot    0.002  0.002  0.317  0.233  0.000  0.002  0.019  0.008  0.012  0.594
```

The filled states of r²SCAN, per eV and atom, summed from VASP's projections with a Gaussian of standard deviation 0.15 eV, and the two spectra in barns per eV and atom, are below. Rows with next to no filled states are left out.

| Binding energy (eV) | Si s | Si p | Si d | Se s | Se p | Se d | At 1.5 keV | At 6 keV |
| --- | --- | --- | --- | --- | --- | --- | --- | --- |
| -0.4 | 0.000 | 0.000 | 0.000 | 0.000 | 0.002 | 0.000 | 30.8 | 0.804 |
| -0.2 | 0.000 | 0.000 | 0.001 | 0.000 | 0.037 | 0.000 | 122 | 3.19 |
| 0.0 | 0.001 | 0.003 | 0.007 | 0.001 | 0.234 | 0.001 | 303 | 7.9 |
| 0.2 | 0.002 | 0.007 | 0.016 | 0.003 | 0.504 | 0.003 | 500 | 13.1 |
| 0.4 | 0.002 | 0.010 | 0.019 | 0.004 | 0.576 | 0.004 | 604 | 15.8 |
| 0.6 | 0.003 | 0.012 | 0.017 | 0.006 | 0.530 | 0.004 | 584 | 15.4 |
| 0.8 | 0.003 | 0.012 | 0.014 | 0.007 | 0.421 | 0.003 | 485 | 12.8 |
| 1.0 | 0.002 | 0.010 | 0.010 | 0.006 | 0.272 | 0.002 | 373 | 9.89 |
| 1.2 | 0.002 | 0.012 | 0.009 | 0.005 | 0.223 | 0.002 | 312 | 8.32 |
| 1.4 | 0.002 | 0.020 | 0.010 | 0.007 | 0.247 | 0.002 | 315 | 8.42 |
| 1.6 | 0.002 | 0.032 | 0.010 | 0.010 | 0.284 | 0.003 | 352 | 9.42 |
| 1.8 | 0.002 | 0.046 | 0.010 | 0.012 | 0.309 | 0.003 | 402 | 10.8 |
| 2.0 | 0.003 | 0.069 | 0.012 | 0.016 | 0.382 | 0.005 | 447 | 12 |
| 2.2 | 0.003 | 0.077 | 0.012 | 0.017 | 0.389 | 0.005 | 446 | 11.9 |
| 2.4 | 0.002 | 0.064 | 0.008 | 0.014 | 0.294 | 0.005 | 393 | 10.6 |
| 2.6 | 0.004 | 0.061 | 0.006 | 0.015 | 0.252 | 0.004 | 326 | 8.82 |
| 2.8 | 0.004 | 0.049 | 0.005 | 0.014 | 0.192 | 0.004 | 265 | 7.23 |
| 3.0 | 0.004 | 0.040 | 0.003 | 0.011 | 0.141 | 0.003 | 229 | 6.22 |
| 3.2 | 0.003 | 0.053 | 0.004 | 0.008 | 0.165 | 0.004 | 236 | 6.29 |
| 3.4 | 0.004 | 0.077 | 0.006 | 0.008 | 0.228 | 0.006 | 262 | 6.88 |
| 3.6 | 0.004 | 0.070 | 0.004 | 0.008 | 0.198 | 0.005 | 273 | 7.2 |
| 3.8 | 0.005 | 0.077 | 0.004 | 0.013 | 0.206 | 0.006 | 275 | 7.32 |
| 4.0 | 0.006 | 0.081 | 0.003 | 0.014 | 0.213 | 0.006 | 268 | 7.17 |
| 4.2 | 0.003 | 0.065 | 0.002 | 0.010 | 0.166 | 0.004 | 256 | 6.84 |
| 4.4 | 0.003 | 0.078 | 0.002 | 0.013 | 0.190 | 0.005 | 252 | 6.78 |
| 4.6 | 0.002 | 0.088 | 0.002 | 0.017 | 0.214 | 0.005 | 223 | 6.04 |
| 4.8 | 0.001 | 0.038 | 0.001 | 0.008 | 0.092 | 0.002 | 141 | 3.83 |
| 5.0 | 0.000 | 0.004 | 0.000 | 0.001 | 0.010 | 0.000 | 55.5 | 1.52 |
| 5.4 | 0.001 | 0.000 | 0.000 | 0.001 | 0.001 | 0.000 | 17 | 0.659 |
| 5.6 | 0.007 | 0.001 | 0.000 | 0.008 | 0.008 | 0.000 | 52.6 | 2.09 |
| 5.8 | 0.030 | 0.003 | 0.001 | 0.031 | 0.032 | 0.001 | 123 | 4.86 |
| 6.0 | 0.066 | 0.005 | 0.001 | 0.062 | 0.068 | 0.003 | 208 | 8.15 |
| 6.2 | 0.096 | 0.007 | 0.002 | 0.085 | 0.097 | 0.004 | 255 | 10 |
| 6.4 | 0.082 | 0.006 | 0.002 | 0.072 | 0.081 | 0.003 | 227 | 8.88 |
| 6.6 | 0.037 | 0.002 | 0.001 | 0.031 | 0.035 | 0.001 | 157 | 6.07 |
| 6.8 | 0.027 | 0.002 | 0.000 | 0.016 | 0.022 | 0.001 | 122 | 4.55 |
| 7.0 | 0.060 | 0.004 | 0.001 | 0.027 | 0.045 | 0.003 | 142 | 5.1 |
| 7.2 | 0.087 | 0.005 | 0.001 | 0.033 | 0.062 | 0.004 | 170 | 5.96 |
| 7.4 | 0.084 | 0.004 | 0.001 | 0.026 | 0.057 | 0.004 | 168 | 5.76 |
| 7.6 | 0.068 | 0.003 | 0.001 | 0.017 | 0.044 | 0.003 | 142 | 4.74 |
| 7.8 | 0.056 | 0.002 | 0.000 | 0.009 | 0.035 | 0.003 | 113 | 3.65 |
| 8.0 | 0.055 | 0.002 | 0.000 | 0.006 | 0.032 | 0.003 | 85.2 | 2.67 |
| 8.2 | 0.030 | 0.001 | 0.000 | 0.002 | 0.017 | 0.001 | 52.7 | 1.62 |
| 8.4 | 0.007 | 0.000 | 0.000 | 0.000 | 0.004 | 0.000 | 22.9 | 0.69 |
| 8.6 | 0.000 | 0.000 | 0.000 | 0.000 | 0.000 | 0.000 | 6.42 | 0.191 |
| 12.0 | 0.000 | 0.000 | 0.000 | 0.011 | 0.000 | 0.000 | 98.9 | 5.79 |
| 12.2 | 0.000 | 0.006 | 0.002 | 0.133 | 0.002 | 0.000 | 326 | 19.1 |
| 12.4 | 0.001 | 0.024 | 0.006 | 0.530 | 0.006 | 0.000 | 681 | 39.9 |
| 12.6 | 0.003 | 0.044 | 0.010 | 0.922 | 0.011 | 0.001 | 915 | 53.5 |
| 12.8 | 0.005 | 0.034 | 0.006 | 0.660 | 0.009 | 0.001 | 820 | 47.8 |
| 13.0 | 0.012 | 0.014 | 0.002 | 0.295 | 0.006 | 0.001 | 566 | 32.7 |
| 13.2 | 0.022 | 0.011 | 0.002 | 0.258 | 0.007 | 0.001 | 390 | 22.2 |
| 13.4 | 0.023 | 0.008 | 0.001 | 0.209 | 0.006 | 0.001 | 284 | 16 |
| 13.6 | 0.013 | 0.003 | 0.001 | 0.102 | 0.003 | 0.000 | 197 | 11 |
| 13.8 | 0.012 | 0.002 | 0.000 | 0.064 | 0.003 | 0.000 | 170 | 9.36 |
| 14.0 | 0.030 | 0.003 | 0.000 | 0.130 | 0.007 | 0.000 | 228 | 12.4 |
| 14.2 | 0.056 | 0.004 | 0.001 | 0.229 | 0.012 | 0.001 | 301 | 16.2 |
| 14.4 | 0.055 | 0.003 | 0.000 | 0.218 | 0.011 | 0.001 | 298 | 16.1 |
| 14.6 | 0.036 | 0.001 | 0.000 | 0.135 | 0.006 | 0.000 | 212 | 11.4 |
| 14.8 | 0.011 | 0.000 | 0.000 | 0.043 | 0.002 | 0.000 | 106 | 5.68 |
| 15.0 | 0.001 | 0.000 | 0.000 | 0.004 | 0.000 | 0.000 | 34.8 | 1.87 |

The peaks at 1.5 keV are below. A peak's place in LAK is the energy that has the same share of the electrons above it.

| Phase | Binding energy (eV) | In LAK (eV) | Height (b/eV per atom) | Made of |
| --- | --- | --- | --- | --- |
| SiSe2 | 0.5 ± <0.1 | 0.5 | 607 | Se p 98% |
| SiSe2 | 2.1 ± <0.1 | 2.1 | 454 | Se p 91% |
| SiSe2 | 3.8 ± <0.1 | 3.8 | 275 | Se p 86% |
| SiSe2 | 6.2 ± <0.1 | 6.2 | 255 | Se s 36%, Se p 35%, Si s 28% |
| SiSe2 | 7.3 ± <0.1 | 7.3 | 173 | Si s 42%, Se p 36%, Se s 21% |
| SiSe2 | 12.6 ± 0.1 | 12.5 | 915 | Se s 98% |
| SiSe2 | 14.3 ± <0.1 | 14.3 | 312 | Se s 82%, Si s 14% |

### TiSe2, a competing phase

In r²SCAN, on a 12×12×6 mesh, the Fermi level is at 4.4974 eV. The settings and the last cycles are below, and then, as a sample of VASP's projections, those of the highest filled band at the first k-point. The atoms are 1 Ti, 2 Se, in that order.

```
ENCUT = 500
ISMEAR = 0
SIGMA = 0.1
METAGGA = R2SCAN
LORBIT = 1
RWIGS = 1.45 1.2

       N       E                     dE             d eps       ncg     rms          rms(c)
DAV:   6    -0.476817017625E+02   -0.77912E-05   -0.94311E-05  6020   0.675E-02    0.805E-03
DAV:   7    -0.476817008467E+02    0.91580E-06   -0.50655E-06  2831   0.351E-02
   1 F= -.47681701E+02 E0= -.47680686E+02  d E =-.202966E-02

band    10 # energy    4.37000159 # occ.  1.92839737
ion      s     py     pz     px    dxy    dyz    dz2    dxz  x2-y2  fy3x2   fxyz   fyz2    fz3   fxz2   fzx2    fx3    tot
    1  0.000  0.000  0.024  0.000  0.000  0.000  0.000  0.000  0.000  0.015  0.000  0.000  0.014  0.000  0.000  0.000  0.053
    2  0.001  0.000  0.307  0.000  0.000  0.000  0.001  0.000  0.000  0.000  0.000  0.000  0.000  0.000  0.000  0.000  0.309
    3  0.001  0.000  0.307  0.000  0.000  0.000  0.001  0.000  0.000  0.000  0.000  0.000  0.000  0.000  0.000  0.000  0.309
tot    0.002  0.000  0.639  0.000  0.000  0.000  0.001  0.000  0.000  0.015  0.000  0.000  0.014  0.000  0.000  0.000  0.671
```

In LAK, on a 12×12×6 mesh, the Fermi level is at 4.7726 eV. The settings and the last cycles are below, and then, as a sample of VASP's projections, those of the highest filled band at the first k-point. The atoms are 1 Ti, 2 Se, in that order.

```
ENCUT = 500
ISMEAR = 0
SIGMA = 0.1
METAGGA = LAK
LORBIT = 1
RWIGS = 1.45 1.2

       N       E                     dE             d eps       ncg     rms          rms(c)
DAV:   8     0.229056808102E+02   -0.34484E-05   -0.20284E-05  6312   0.715E-02    0.282E-03
DAV:   9     0.229056795585E+02   -0.12517E-05   -0.18030E-06  2728   0.113E-02
   1 F= 0.22905680E+02 E0= 0.22906622E+02  d E =-.188566E-02

band    10 # energy    4.55205363 # occ.  1.99818442
ion      s     py     pz     px    dxy    dyz    dz2    dxz  x2-y2  fy3x2   fxyz   fyz2    fz3   fxz2   fzx2    fx3    tot
    1  0.000  0.000  0.025  0.000  0.000  0.000  0.000  0.000  0.000  0.015  0.000  0.000  0.014  0.000  0.000  0.000  0.054
    2  0.001  0.000  0.304  0.000  0.000  0.000  0.001  0.000  0.000  0.000  0.000  0.000  0.000  0.000  0.000  0.000  0.306
    3  0.001  0.000  0.304  0.000  0.000  0.000  0.001  0.000  0.000  0.000  0.000  0.000  0.000  0.000  0.000  0.000  0.306
tot    0.003  0.000  0.634  0.000  0.000  0.000  0.001  0.000  0.000  0.015  0.000  0.000  0.014  0.000  0.000  0.000  0.667
```

The filled states of r²SCAN, per eV and atom, summed from VASP's projections with a Gaussian of standard deviation 0.15 eV, and the two spectra in barns per eV and atom, are below. Rows with next to no filled states are left out.

| Binding energy (eV) | Ti s | Ti p | Ti d | Ti f | Se s | Se p | Se d | At 1.5 keV | At 6 keV |
| --- | --- | --- | --- | --- | --- | --- | --- | --- | --- |
| -0.4 | 0.000 | 0.000 | 0.001 | 0.000 | 0.000 | 0.000 | 0.000 | 3.24 | 0.077 |
| -0.2 | 0.000 | 0.000 | 0.008 | 0.000 | 0.000 | 0.003 | 0.000 | 13.3 | 0.324 |
| 0.0 | 0.000 | 0.001 | 0.025 | 0.001 | 0.000 | 0.023 | 0.001 | 34.9 | 0.866 |
| 0.2 | 0.000 | 0.003 | 0.029 | 0.002 | 0.000 | 0.053 | 0.001 | 65.8 | 1.66 |
| 0.4 | 0.000 | 0.004 | 0.028 | 0.003 | 0.001 | 0.073 | 0.001 | 104 | 2.65 |
| 0.6 | 0.001 | 0.008 | 0.049 | 0.004 | 0.002 | 0.129 | 0.002 | 146 | 3.72 |
| 0.8 | 0.000 | 0.009 | 0.056 | 0.004 | 0.002 | 0.142 | 0.002 | 186 | 4.74 |
| 1.0 | 0.000 | 0.014 | 0.047 | 0.004 | 0.002 | 0.163 | 0.002 | 243 | 6.21 |
| 1.2 | 0.001 | 0.025 | 0.074 | 0.007 | 0.004 | 0.268 | 0.003 | 333 | 8.53 |
| 1.4 | 0.003 | 0.034 | 0.089 | 0.009 | 0.007 | 0.354 | 0.004 | 423 | 10.9 |
| 1.6 | 0.005 | 0.040 | 0.094 | 0.009 | 0.009 | 0.407 | 0.005 | 470 | 12.2 |
| 1.8 | 0.005 | 0.036 | 0.096 | 0.008 | 0.010 | 0.370 | 0.004 | 460 | 12 |
| 2.0 | 0.004 | 0.028 | 0.098 | 0.006 | 0.009 | 0.303 | 0.004 | 443 | 11.5 |
| 2.2 | 0.006 | 0.026 | 0.145 | 0.005 | 0.010 | 0.326 | 0.005 | 495 | 12.8 |
| 2.4 | 0.009 | 0.028 | 0.331 | 0.005 | 0.012 | 0.491 | 0.009 | 620 | 15.8 |
| 2.6 | 0.009 | 0.027 | 0.496 | 0.005 | 0.011 | 0.624 | 0.012 | 722 | 18.3 |
| 2.8 | 0.009 | 0.033 | 0.426 | 0.004 | 0.012 | 0.610 | 0.011 | 711 | 18 |
| 3.0 | 0.009 | 0.036 | 0.259 | 0.003 | 0.009 | 0.466 | 0.008 | 592 | 15.1 |
| 3.2 | 0.009 | 0.028 | 0.147 | 0.002 | 0.007 | 0.309 | 0.005 | 445 | 11.5 |
| 3.4 | 0.011 | 0.020 | 0.101 | 0.002 | 0.008 | 0.226 | 0.004 | 344 | 9.08 |
| 3.6 | 0.020 | 0.018 | 0.084 | 0.002 | 0.011 | 0.216 | 0.004 | 301 | 8.21 |
| 3.8 | 0.022 | 0.015 | 0.063 | 0.002 | 0.014 | 0.192 | 0.003 | 296 | 8.25 |
| 4.0 | 0.019 | 0.021 | 0.058 | 0.001 | 0.013 | 0.208 | 0.002 | 337 | 9.31 |
| 4.2 | 0.023 | 0.034 | 0.085 | 0.002 | 0.014 | 0.316 | 0.003 | 420 | 11.5 |
| 4.4 | 0.033 | 0.043 | 0.109 | 0.002 | 0.016 | 0.415 | 0.004 | 478 | 13 |
| 4.6 | 0.037 | 0.035 | 0.085 | 0.002 | 0.013 | 0.357 | 0.003 | 447 | 12.2 |
| 4.8 | 0.041 | 0.015 | 0.055 | 0.001 | 0.008 | 0.243 | 0.003 | 350 | 9.74 |
| 5.0 | 0.036 | 0.006 | 0.038 | 0.001 | 0.006 | 0.163 | 0.002 | 253 | 7.15 |
| 5.2 | 0.032 | 0.003 | 0.030 | 0.000 | 0.004 | 0.128 | 0.001 | 177 | 5.07 |
| 5.4 | 0.021 | 0.001 | 0.019 | 0.000 | 0.002 | 0.080 | 0.001 | 110 | 3.15 |
| 5.6 | 0.005 | 0.000 | 0.004 | 0.000 | 0.000 | 0.019 | 0.000 | 50.3 | 1.44 |
| 5.8 | 0.000 | 0.000 | 0.000 | 0.000 | 0.000 | 0.001 | 0.000 | 15 | 0.432 |
| 12.4 | 0.000 | 0.001 | 0.001 | 0.000 | 0.022 | 0.000 | 0.000 | 204 | 11.9 |
| 12.6 | 0.001 | 0.009 | 0.013 | 0.002 | 0.310 | 0.002 | 0.000 | 602 | 35.2 |
| 12.8 | 0.004 | 0.029 | 0.043 | 0.005 | 1.021 | 0.006 | 0.000 | 1070 | 62.6 |
| 13.0 | 0.008 | 0.032 | 0.044 | 0.005 | 1.119 | 0.007 | 0.000 | 1220 | 71.4 |
| 13.2 | 0.010 | 0.022 | 0.021 | 0.003 | 0.708 | 0.005 | 0.000 | 986 | 57.6 |
| 13.4 | 0.010 | 0.014 | 0.007 | 0.002 | 0.406 | 0.003 | 0.000 | 649 | 37.9 |
| 13.6 | 0.011 | 0.008 | 0.002 | 0.001 | 0.250 | 0.003 | 0.000 | 410 | 23.9 |
| 13.8 | 0.012 | 0.004 | 0.001 | 0.001 | 0.177 | 0.002 | 0.000 | 282 | 16.4 |
| 14.0 | 0.013 | 0.003 | 0.000 | 0.000 | 0.151 | 0.002 | 0.000 | 216 | 12.5 |
| 14.2 | 0.012 | 0.001 | 0.000 | 0.000 | 0.123 | 0.002 | 0.000 | 164 | 9.54 |
| 14.4 | 0.008 | 0.001 | 0.000 | 0.000 | 0.075 | 0.001 | 0.000 | 106 | 6.18 |
| 14.6 | 0.003 | 0.000 | 0.000 | 0.000 | 0.024 | 0.000 | 0.000 | 51.5 | 3 |
| 14.8 | 0.000 | 0.000 | 0.000 | 0.000 | 0.003 | 0.000 | 0.000 | 17 | 0.989 |

The peaks at 1.5 keV are below. A peak's place in LAK is the energy that has the same share of the electrons above it.

| Phase | Binding energy (eV) | In LAK (eV) | Height (b/eV per atom) | Made of |
| --- | --- | --- | --- | --- |
| TiSe2 | 2.7 ± 0.1 | 2.8 | 733 | Se p 89% |
| TiSe2 | 4.4 ± 0.1 | 4.5 | 478 | Se p 85% |
| TiSe2 | 13.0 ± 0.1 | 13.1 | 1220 | Se s 98% |

### SiO2, a competing phase

In r²SCAN, on a 7×7×5 mesh, the highest filled level is at 1.4767 eV. The settings and the last cycles are below, and then, as a sample of VASP's projections, those of the highest filled band at the first k-point. The atoms are 6 O, 3 Si, in that order.

```
ENCUT = 500
ISMEAR = 0
SIGMA = 0.03
METAGGA = R2SCAN
LORBIT = 1
RWIGS = 0.85 1.11

       N       E                     dE             d eps       ncg     rms          rms(c)
DAV:   6    -0.895652153252E+02   -0.15893E-04   -0.26049E-05  2288   0.460E-02    0.309E-02
DAV:   7    -0.895652171575E+02   -0.18323E-05   -0.47132E-06  1912   0.279E-02
   1 F= -.89565217E+02 E0= -.89565217E+02  d E =-.148271E-12

band    24 # energy    1.21608558 # occ.  2.00000000
ion      s     py     pz     px    dxy    dyz    dz2    dxz  x2-y2    tot
    1  0.000  0.007  0.005  0.031  0.000  0.000  0.000  0.000  0.000  0.043
    2  0.000  0.064  0.097  0.040  0.000  0.000  0.000  0.000  0.000  0.201
    3  0.000  0.025  0.057  0.025  0.000  0.000  0.000  0.000  0.000  0.107
    4  0.000  0.007  0.069  0.051  0.000  0.000  0.000  0.000  0.000  0.127
    5  0.000  0.084  0.089  0.017  0.000  0.000  0.000  0.000  0.000  0.191
    6  0.000  0.015  0.001  0.017  0.000  0.000  0.000  0.000  0.000  0.034
    7  0.000  0.001  0.001  0.000  0.004  0.001  0.000  0.000  0.000  0.007
    8  0.000  0.000  0.000  0.001  0.001  0.000  0.000  0.000  0.004  0.007
    9  0.000  0.000  0.002  0.000  0.001  0.002  0.000  0.000  0.002  0.007
tot    0.001  0.203  0.321  0.183  0.006  0.003  0.000  0.001  0.006  0.725
```

In LAK, on a 7×7×5 mesh, the highest filled level is at 1.5100 eV. The settings and the last cycles are below, and then, as a sample of VASP's projections, those of the highest filled band at the first k-point. The atoms are 6 O, 3 Si, in that order.

```
ENCUT = 500
ISMEAR = 0
SIGMA = 0.03
METAGGA = LAK
LORBIT = 1
RWIGS = 0.85 1.11

       N       E                     dE             d eps       ncg     rms          rms(c)
DAV:   6    -0.687094810593E+02   -0.80581E-05   -0.16482E-04  3456   0.113E-01    0.317E-02
DAV:   7    -0.687094803325E+02    0.72683E-06   -0.61699E-05  2696   0.865E-02
   1 F= -.68709480E+02 E0= -.68709480E+02  d E =-.401737E-29

band    24 # energy    1.25653105 # occ.  2.00000000
ion      s     py     pz     px    dxy    dyz    dz2    dxz  x2-y2    tot
    1  0.000  0.004  0.002  0.029  0.000  0.000  0.000  0.000  0.000  0.036
    2  0.000  0.067  0.091  0.035  0.000  0.000  0.000  0.000  0.000  0.195
    3  0.000  0.023  0.065  0.033  0.000  0.000  0.000  0.000  0.000  0.121
    4  0.000  0.005  0.060  0.047  0.000  0.000  0.000  0.000  0.000  0.111
    5  0.000  0.089  0.095  0.015  0.000  0.000  0.000  0.000  0.000  0.200
    6  0.000  0.013  0.004  0.024  0.000  0.000  0.000  0.000  0.000  0.040
    7  0.000  0.001  0.001  0.000  0.005  0.001  0.000  0.000  0.000  0.007
    8  0.000  0.000  0.001  0.000  0.001  0.000  0.000  0.001  0.004  0.007
    9  0.000  0.000  0.002  0.000  0.001  0.001  0.000  0.000  0.002  0.007
tot    0.001  0.201  0.321  0.184  0.006  0.003  0.000  0.001  0.006  0.723
```

The filled states of r²SCAN, per eV and atom, summed from VASP's projections with a Gaussian of standard deviation 0.15 eV, and the two spectra in barns per eV and atom, are below. Rows with next to no filled states are left out.

| Binding energy (eV) | O s | O p | Si s | Si p | Si d | At 1.5 keV | At 6 keV |
| --- | --- | --- | --- | --- | --- | --- | --- |
| -0.4 | 0.000 | 0.002 | 0.000 | 0.000 | 0.000 | 3.33 | 0.0206 |
| -0.2 | 0.000 | 0.057 | 0.000 | 0.000 | 0.001 | 12.4 | 0.0777 |
| 0.0 | 0.001 | 0.331 | 0.001 | 0.002 | 0.005 | 28 | 0.179 |
| 0.2 | 0.002 | 0.565 | 0.002 | 0.004 | 0.011 | 41.4 | 0.274 |
| 0.4 | 0.003 | 0.496 | 0.002 | 0.004 | 0.012 | 46.6 | 0.328 |
| 0.6 | 0.004 | 0.448 | 0.002 | 0.006 | 0.015 | 49.6 | 0.375 |
| 0.8 | 0.005 | 0.540 | 0.003 | 0.009 | 0.022 | 57.2 | 0.452 |
| 1.0 | 0.007 | 0.697 | 0.004 | 0.012 | 0.036 | 65.6 | 0.524 |
| 1.2 | 0.007 | 0.696 | 0.004 | 0.013 | 0.044 | 68 | 0.543 |
| 1.4 | 0.007 | 0.626 | 0.003 | 0.013 | 0.047 | 63.8 | 0.514 |
| 1.6 | 0.008 | 0.518 | 0.002 | 0.014 | 0.040 | 57.2 | 0.472 |
| 1.8 | 0.007 | 0.424 | 0.002 | 0.013 | 0.034 | 52.4 | 0.446 |
| 2.0 | 0.008 | 0.459 | 0.003 | 0.015 | 0.039 | 50.6 | 0.44 |
| 2.2 | 0.008 | 0.432 | 0.002 | 0.016 | 0.038 | 49 | 0.436 |
| 2.4 | 0.007 | 0.367 | 0.002 | 0.014 | 0.034 | 48.1 | 0.455 |
| 2.6 | 0.010 | 0.382 | 0.005 | 0.015 | 0.035 | 51 | 0.526 |
| 2.8 | 0.013 | 0.404 | 0.005 | 0.020 | 0.036 | 55.7 | 0.607 |
| 3.0 | 0.016 | 0.398 | 0.005 | 0.027 | 0.033 | 56.5 | 0.627 |
| 3.2 | 0.016 | 0.370 | 0.003 | 0.032 | 0.028 | 47 | 0.52 |
| 3.4 | 0.006 | 0.146 | 0.001 | 0.014 | 0.011 | 27.7 | 0.303 |
| 3.6 | 0.001 | 0.014 | 0.000 | 0.001 | 0.001 | 10.3 | 0.111 |
| 4.2 | 0.000 | 0.002 | 0.000 | 0.001 | 0.000 | 3.1 | 0.023 |
| 4.4 | 0.000 | 0.029 | 0.000 | 0.009 | 0.003 | 11.5 | 0.0868 |
| 4.6 | 0.001 | 0.141 | 0.001 | 0.046 | 0.012 | 28.2 | 0.218 |
| 4.8 | 0.002 | 0.295 | 0.002 | 0.098 | 0.024 | 49.2 | 0.389 |
| 5.0 | 0.003 | 0.379 | 0.003 | 0.130 | 0.028 | 67.7 | 0.542 |
| 5.2 | 0.003 | 0.457 | 0.004 | 0.165 | 0.030 | 77.9 | 0.629 |
| 5.4 | 0.002 | 0.474 | 0.003 | 0.176 | 0.028 | 72.1 | 0.6 |
| 5.6 | 0.002 | 0.213 | 0.004 | 0.079 | 0.012 | 52.6 | 0.508 |
| 5.8 | 0.002 | 0.092 | 0.008 | 0.031 | 0.005 | 39.1 | 0.524 |
| 6.0 | 0.004 | 0.118 | 0.017 | 0.036 | 0.007 | 40.8 | 0.7 |
| 6.2 | 0.006 | 0.148 | 0.025 | 0.044 | 0.009 | 47 | 0.878 |
| 6.4 | 0.006 | 0.136 | 0.026 | 0.039 | 0.008 | 45.5 | 0.884 |
| 6.6 | 0.004 | 0.074 | 0.017 | 0.021 | 0.004 | 37.9 | 0.773 |
| 6.8 | 0.003 | 0.054 | 0.016 | 0.013 | 0.003 | 37.8 | 0.828 |
| 7.0 | 0.005 | 0.086 | 0.030 | 0.019 | 0.005 | 52.1 | 1.2 |
| 7.2 | 0.010 | 0.149 | 0.058 | 0.030 | 0.008 | 68.7 | 1.61 |
| 7.4 | 0.010 | 0.149 | 0.061 | 0.028 | 0.008 | 65.8 | 1.56 |
| 7.6 | 0.003 | 0.052 | 0.022 | 0.009 | 0.003 | 45.2 | 1.09 |
| 7.8 | 0.002 | 0.025 | 0.013 | 0.004 | 0.001 | 35 | 0.876 |
| 8.0 | 0.003 | 0.052 | 0.030 | 0.006 | 0.002 | 52.1 | 1.34 |
| 8.2 | 0.007 | 0.134 | 0.081 | 0.015 | 0.004 | 82.2 | 2.14 |
| 8.4 | 0.008 | 0.166 | 0.103 | 0.017 | 0.005 | 92.4 | 2.42 |
| 8.6 | 0.004 | 0.087 | 0.058 | 0.007 | 0.002 | 72.4 | 1.92 |
| 8.8 | 0.002 | 0.048 | 0.034 | 0.003 | 0.001 | 44.4 | 1.19 |
| 9.0 | 0.001 | 0.024 | 0.018 | 0.001 | 0.000 | 24 | 0.654 |
| 9.2 | 0.000 | 0.010 | 0.008 | 0.000 | 0.000 | 11.3 | 0.312 |
| 9.4 | 0.000 | 0.002 | 0.001 | 0.000 | 0.000 | 4.12 | 0.114 |
| 17.8 | 0.018 | 0.000 | 0.000 | 0.002 | 0.001 | 189 | 3.64 |
| 18.0 | 0.347 | 0.003 | 0.000 | 0.036 | 0.016 | 547 | 10.5 |
| 18.2 | 1.216 | 0.012 | 0.001 | 0.128 | 0.057 | 882 | 17 |
| 18.4 | 0.855 | 0.009 | 0.003 | 0.090 | 0.039 | 833 | 16.1 |
| 18.6 | 0.283 | 0.004 | 0.012 | 0.025 | 0.011 | 551 | 10.8 |
| 18.8 | 0.315 | 0.005 | 0.025 | 0.023 | 0.010 | 370 | 7.35 |
| 19.0 | 0.215 | 0.003 | 0.020 | 0.015 | 0.006 | 303 | 6.12 |
| 19.2 | 0.212 | 0.004 | 0.029 | 0.011 | 0.005 | 296 | 6.06 |
| 19.4 | 0.289 | 0.005 | 0.044 | 0.013 | 0.006 | 313 | 6.48 |
| 19.6 | 0.222 | 0.004 | 0.039 | 0.007 | 0.003 | 321 | 6.7 |
| 19.8 | 0.278 | 0.005 | 0.056 | 0.006 | 0.003 | 316 | 6.65 |
| 20.0 | 0.239 | 0.004 | 0.051 | 0.004 | 0.002 | 267 | 5.65 |
| 20.2 | 0.117 | 0.002 | 0.026 | 0.001 | 0.001 | 170 | 3.61 |
| 20.4 | 0.037 | 0.001 | 0.009 | 0.000 | 0.000 | 78 | 1.66 |
| 20.6 | 0.004 | 0.000 | 0.001 | 0.000 | 0.000 | 24.9 | 0.53 |

The peaks at 1.5 keV are below. A peak's place in LAK is the energy that has the same share of the electrons above it.

| Phase | Binding energy (eV) | In LAK (eV) | Height (b/eV per atom) | Made of |
| --- | --- | --- | --- | --- |
| SiO2 | 1.2 ± <0.1 | 1.2 | 68 | O p 79%, O s 12% |
| SiO2 | 2.9 ± <0.1 | 2.9 | 57 | O p 56%, O s 26%, Si p 11% |
| SiO2 | 5.2 ± 0.1 | 5.3 | 77.9 | Si p 49%, O p 43% |
| SiO2 | 6.3 ± 0.1 | 6.4 | 47.5 | Si s 45%, O p 22%, Si p 20%, O s 13% |
| SiO2 | 7.3 ± 0.1 | 7.4 | 70.5 | Si s 65%, O p 14%, O s 12% |
| SiO2 | 8.4 ± 0.1 | 8.5 | 92.4 | Si s 79%, O p 11% |
| SiO2 | 18.3 ± 0.6 | 18.9 | 911 | O s 97% |
| SiO2 | 19.7 ± 0.5 | 20.2 | 321 | O s 86%, Si s 14% |

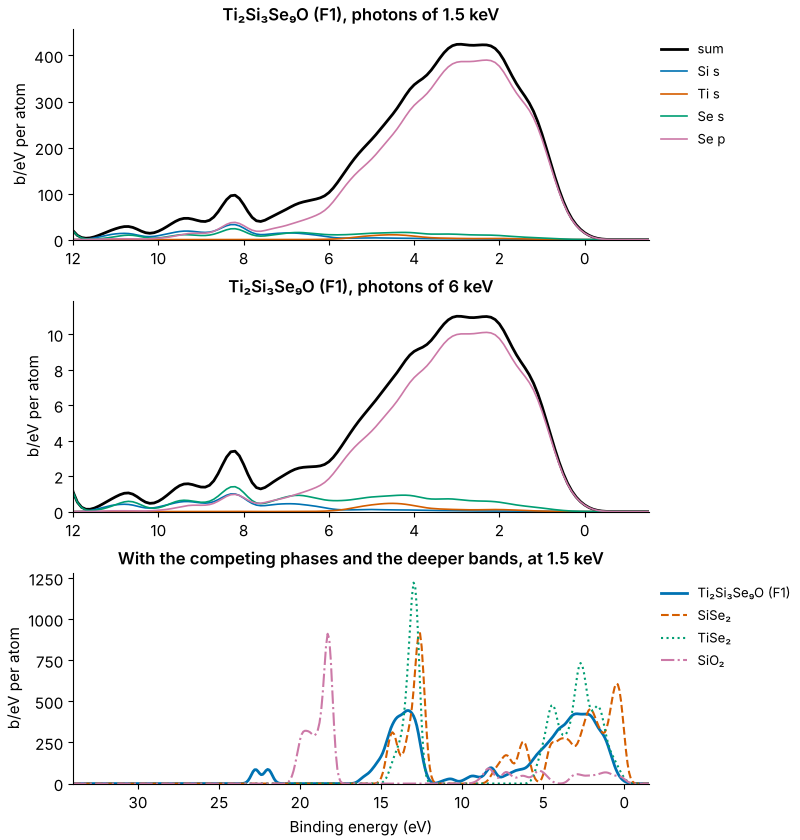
The valence photoemission of Ti2Si3Se9O (F1) in r²SCAN without spin–orbit coupling, by orbital at two photon energies, and beside its competing phases. Each crystal's energies are counted from its own valence top, or Fermi level if it has no gap, and lines are drawn 0.6 eV wide. The first two panels are scaled to the upper band, so a deeper peak may run off them.

Each is the whole time from the start to the converged result. Like runs can differ several times over from one machine to another.

```
```

## Surface energies, cleavage and equilibrium shape of Ti₂Si₃Se₉O, polymorph F1

### Set-up

The slabs are cut from polymorph F1, in its state F1-1, as DFT relaxed it. Miller indices refer to the conventional Cm cell with a = 14.208, b = 3.565 and c = 28.850 Å, α = 90.0°, β = 100.8° and γ = 90.0°.

A face's energy γ is what it costs to make a unit of its area, found from a slab with two faces: γ = (E_slab − N e_crystal)/2A, where the slab has N atoms and A is the area of one side. It sets which faces a crystal shows, where it cleaves, and how much small particles or thin films pay for their surface.

The many faces and cuts are ranked first in PET-MAD, an open machine-learned potential trained on r²SCAN, with the D3 dispersion correction added. The faces tried are the lattice's densest planes and those whose planes of atoms lie furthest apart. Each is cut between every two planes of atoms, through a plane whose atoms can be shared between the two sides, and along the path that breaks the weakest bonds, which needn't be flat. Every slab has the crystal's own composition. The lowest cuts are relaxed with their middle held, first in their own symmetry and then after a random shake of 0.1 Å.

### The ranking in PET-MAD

| Face | Spacing of lattice planes (Å) | Widest empty space between planes of atoms (Å) | Faces of its kind, with their opposites |
| --- | --- | --- | --- |
| (001) | 28.34 | 2.46 | 2 |
| (2 0 −1) | 7.09 | 0.56 | 2 |
| (100) | 6.98 | 0.74 | 2 |
| (1 0 −1) | 6.78 | 0.82 | 2 |
| (201) | 6.50 | 0.53 | 2 |
| (2 0 −3) | 6.19 | 0.92 | 2 |
| (101) | 5.84 | 1.35 | 2 |
| (1 0 −2) | 5.51 | 0.54 | 2 |
| (203) | 5.17 | 0.71 | 2 |
| (2 0 −5) | 4.87 | 0.50 | 2 |
| (010) | 1.78 | 1.78 | 2 |
| (4 0 −1) | 3.54 | 0.98 | 2 |

For the cuts that were relaxed the program returned the following, with energies in J/m². Each relaxation has at most 90 steps, and a shake is kept only if it gains over 0.02 J/m² and 4%. A result is rejected if an atom moves over 3 Å, atoms come too close, the slab swells by 2.4 Å or its surface energy falls below −0.03 J/m², which may also drop a real reconstruction. Broken bonds are counted for one surface cell, whose area is given. A bond's cutoff is put in the widest gap among that pair's distances in the crystal, between 1.15 and 1.4 times the shortest, which gives 2.06 Å for Si–O, 2.85 Å for Si–Se and 2.86 Å for Ti–Se.

| Face | Atoms | Area (Å²) | Like sides | Broken bonds | Largest move (Å) | As cut | Relaxed | Shaken |
| --- | --- | --- | --- | --- | --- | --- | --- | --- |
| (1 0 −1) | 60 | 105.8 | no | none | 0.07 | 0.164 | 0.162 | 0.162 |
| (1 0 −1) | 120 | 211.7 | no | 2 Si–Se | 2.84 | 0.339 | 0.281 | 0.231 |
| (2 0 −3) | 60 | 115.9 | no | 1 Ti–Se | 0.42 | 0.281 | 0.242 | 0.242 |
| (2 0 −3) | 60 | 115.9 | no | 1 Si–Se | 1.36 | 0.339 | 0.282 | 0.276 |
| (2 0 −1) | 60 | 101.2 | no | 1 Ti–Se | 0.53 | 0.333 | 0.286 | 0.286 |
| (1 0 −1) | 120 | 211.7 | no | 2 Ti–Se | 1.74 | 0.369 | 0.309 | 0.286 |
| (2 0 −1) | 60 | 101.2 | no | 1 Si–Se | 1.36 | 0.363 | 0.296 | 0.296 |
| (1 0 −1) | 120 | 211.7 | no | 2 Ti–Se | 2.04 | 0.377 | 0.311 | 0.311 |
| (1 0 −2) | 60 | 130.2 | no | 2 Ti–Se | 0.43 | 0.385 | 0.319 | 0.319 |
| (1 0 −2) | 60 | 130.2 | no | 1 Ti–Se, 1 Si–O | 1.85 | 0.554 | 0.372 | 0.342 |
| (2 0 −3) | 60 | 115.9 | no | 1 Si–Se | 0.31 | 0.361 | 0.348 | 0.348 |
| (1 0 −2) | 120 | 260.4 | no | 1 Si–Se, 1 Ti–Se, 2 Si–O | 1.84 | 0.594 | 0.403 | 0.374 |
| (1 0 −2) | 120 | 260.4 | no | 1 Si–Se, 1 Ti–Se, 2 Si–O | 1.85 | 0.592 | 0.418 | 0.388 |
| (1 0 −2) | 120 | 260.4 | no | 2 Si–O, 2 Si–Se | 2.27 | 0.613 | 0.483 | 0.466 |
| (001) | 30 | 25.3 | no | 1 Ti–Se | 1.20 | 0.680 | 0.496 | 0.496 |
| (100) | 60 | 102.9 | no | 2 Si–Se | 1.36 | 0.589 | 0.512 | 0.512 |
| (2 0 −1) | 60 | 101.2 | no | 2 Ti–Se, 4 Si–Se | 2.59 | 1.067 | 0.777 | 0.547 |
| (100) | 120 | 205.7 | no | 6 Ti–Se, 3 Si–Se | 1.52 | 0.892 | 0.704 | 0.549 |
| (001) | 30 | 25.3 | no | 1 Ti–Se | 0.40 | 0.732 | 0.553 | 0.553 |
| (2 0 −1) | 60 | 101.2 | no | 4 Ti–Se, 2 Si–Se | 2.75 | 1.043 | 0.758 | 0.553 |
| (001) | 30 | 25.3 | no | 1 Si–Se | 1.53 | 0.884 | 0.625 | 0.595 |
| (2 0 −5) | 60 | 147.5 | no | 1 Ti–Se, 6 Si–Se | 2.94 | 1.106 | 0.861 (cut to 40 steps, as more were rejected) | 0.619 |
| (2 0 −3) | 60 | 115.9 | no | 1 Si–Se, 6 Ti–Se | 2.59 | 1.070 | 0.636 (cut to 40 steps, as more were rejected) | rejected |
| (100) | 60 | 102.9 | no | 2 Ti–Se, 1 Si–Se | 0.39 | 0.695 | 0.636 | 0.636 |
| (2 0 −5) | 120 | 295.0 | no | 5 Ti–Se, 12 Si–Se | 2.49 | 1.260 | 0.718 (cut to 40 steps, as more were rejected) | rejected |
| (001) | 60 | 50.7 | no | 1 Si–Se, 1 Ti–Se | 2.52 | 0.885 | 0.728 | 0.728 |
| (100) | 120 | 205.7 | no | 6 Ti–Se, 3 Si–Se | 1.80 | 0.878 | 0.734 | 0.734 |
| (201) | 120 | 220.8 | no | 6 Si–Se, 4 Ti–Se | 2.97 | 1.135 | 0.741 (cut to 40 steps, as more were rejected) | rejected |
| (010) | 180 | 402.7 | yes | 12 Si–Se, 16 Ti–Se | 1.56 | 1.244 | 0.814 | 0.814 |
| (201) | 60 | 110.4 | no | 3 Si–Se, 2 Ti–Se | 2.76 | 1.135 | 0.818 | rejected |
| (010) | 180 | 402.7 | no | 12 Si–Se, 16 Ti–Se | 1.55 | 1.243 | 0.846 | 0.846 |
| (101) | 120 | 245.7 | no | 11 Ti–Se, 2 Si–O, 2 Si–Se | 2.54 | 1.204 | 0.890 (cut to 40 steps, as more were rejected) | rejected |
| (2 0 −5) | 120 | 295.0 | no | 5 Ti–Se, 12 Si–Se | 2.75 | 1.259 | 0.892 (cut to 40 steps, as more were rejected) | rejected |
| (203) | 120 | 277.6 | no | 8 Si–Se, 9 Ti–Se | 1.93 | 1.272 | 0.920 (cut to 40 steps, as more were rejected) | rejected |
| (4 0 −1) | 90 | 202.5 | no | 8 Ti–Se, 7 Si–Se | 2.93 | 1.340 | 0.958 (cut to 40 steps, as more were rejected) | rejected |
| (4 0 −1) | 90 | 202.5 | no | 1 Si–O, 6 Si–Se, 8 Ti–Se | 2.03 | 1.415 | 0.992 (cut to 40 steps, as more were rejected) | rejected |
| (2 0 −5) | 120 | 295.0 | no | 5 Ti–Se, 12 Si–Se | 2.70 | 1.272 | 1.038 (cut to 40 steps, as more were rejected) | rejected |
| (4 0 −1) | 180 | 405.0 | no | 16 Si–Se, 16 Ti–Se | 2.39 | 1.438 | 1.051 (cut to 40 steps, as more were rejected) | rejected |
| (203) | 60 | 138.8 | no | 2 Si–Se, 6 Ti–Se, 1 Si–O | 1.84 | 1.283 | 1.081 (cut to 40 steps, as more were rejected) | rejected |
| (101) | 60 | 122.8 | no | 5 Ti–Se, 1 Si–O, 1 Si–Se | 0.83 | 1.239 | 1.148 | 1.148 |
| (4 0 −1) | 180 | 405.0 | no | 16 Si–Se, 16 Ti–Se | 1.21 | 1.466 | 1.169 (cut to 15 steps, as more were rejected) | rejected |

A face's best cut is its lowest, though a tie within 5% goes to one with like sides, and then to the one with fewest atoms.

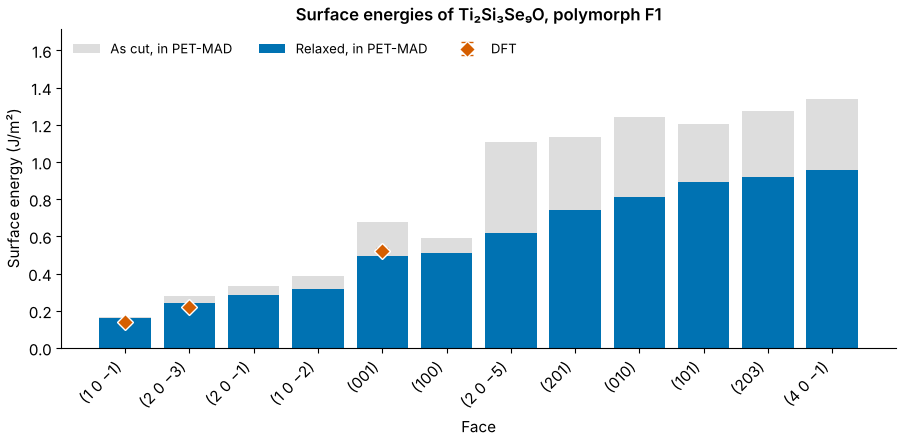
The energy of each face's best cut, before and after relaxing in PET-MAD, and in DFT for the faces that were run there, with their numerical errors where those are larger than the markers.

### The equilibrium shape

By Wulff's construction, the shape of least surface energy for its volume has each face at a distance from the centre in proportion to its γ. A face whose plane lies outside the others' doesn't appear. Where a slab's sides differ, both get their mean energy.

| Face | γ (J/m²) | Share of the area |
| --- | --- | --- |
| (1 0 −1) | 0.162 | 60% |
| (2 0 −3) | 0.242 | 5% |
| (2 0 −1) | 0.286 | 2% |
| (1 0 −2) | 0.319 | none |
| (001) | 0.496 | 20% |
| (100) | 0.512 | none |
| (2 0 −5) | 0.619 | none |
| (201) | 0.741 | none |
| (010) | 0.814 | 13% |
| (101) | 0.890 | none |
| (203) | 0.920 | none |
| (4 0 −1) | 0.958 | none |

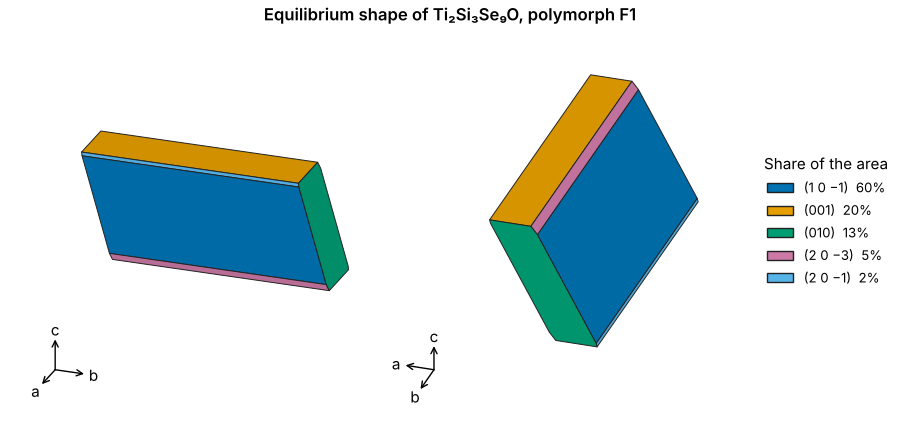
The equilibrium shape by Wulff's construction from PET-MAD's surface energies, seen from two directions. Faces that symmetry makes equal share a colour with their opposites, and the arrows are the cell's edges.

The mean over the area is Σ share × γ = 0.321 J/m², and the faces' spread about it is 72% of that. With the distances in units of γ, the shape has an area of 5.095 and a volume of 0.546, so its shape factor A/V^(2/3) is 7.63, against (36π)^(1/3) = 4.84 for a sphere. The crystal has 23.93 Å³ an atom, so a particle whose volume is that of a cube of side L has a surface energy per atom of 20.07 meV/Å² × 7.63 × 23.93 Å³/L, which is 73 meV for 5 nm, 18 meV for 20 nm and 4 meV for 100 nm.

### Slabs in DFT

The faces (1 0 −1), (2 0 −3) and (001) are calculated in r²SCAN+rVV10, in VASP with a 600 eV cutoff. Each run starts from PET-MAD's slab. After each DFT point, the next geometry is the least of PET-MAD's energy with its slope corrected to DFT's forces, within 0.2 Å.

#### The (1 0 −1) face

The slab has 60 atoms in 2 repeats of the crystal, and as cut is 12.7 Å thick between its outermost atoms, with 14.7 Å of vacuum. Its surface cell is 3.565 by 29.684 Å at 90.0°, with an area of 105.83 Å², and its k-mesh is 7×1×1. The cut breaks no bond of the crystal's first shells. For speed the projectors are applied in real space, here and in the crystal's run. Its two sides differ, so a dipole correction is applied, and the energy is the mean of the two. The 21 atoms nearest the middle are held.

The crystal itself is calculated first, in a cell with the same surface vectors and a 7×1×4 mesh, so that errors of the mesh cancel. VASP printed:

```
  FREE ENERGIE OF THE ION-ELECTRON SYSTEM (eV)
  ---------------------------------------------------
  free  energy   TOTEN  =      -408.29153733 eV

  energy  without entropy=     -408.29017511  energy(sigma->0) =     -408.29085622

 POSITION                                       TOTAL-FORCE (eV/Angst)
 -----------------------------------------------------------------------------------
      1.78259     16.99026      2.07182         0.000000     -0.013801     -0.016573
      1.78259     19.12454      3.55551        -0.000000     -0.010477     -0.004867
      1.78259     12.30552      3.41737         0.000000      0.017627     -0.027489
      1.78259     15.82691      3.20750         0.000000      0.017009     -0.019452
      1.78259     18.63229      2.01482        -0.000000     -0.002133      0.017618
      1.78259     20.45704      4.53590         0.000000      0.002551     -0.018453
      1.78259      0.46019      2.80646         0.000000      0.013040     -0.028444
      1.78259      3.98741      1.56349        -0.000000     -0.013823      0.012456
      1.78259     24.33767      4.45773         0.000000      0.005899     -0.027550
      3.56517     27.16216      3.53906         0.000000      0.043899      0.015873
      1.78259      6.50481      4.80630         0.000000      0.012447     -0.028728
      3.56517      9.37443      4.01068         0.000000      0.045639      0.016821
      3.56517     12.22780      4.91279        -0.000000      0.019225      0.048601
      1.78259     13.95403      1.88754         0.000000      0.019670      0.001996
      3.56518     15.99569      4.63989        -0.000000      0.004280      0.026498
      3.56518     19.39213      0.80652         0.000000      0.012662     -0.001207
      3.56517     20.25195      5.98192         0.000000      0.010853     -0.007630
      1.78259     22.20498      3.12439         0.000000      0.022820     -0.027804
      3.56518     23.79867      6.00432        -0.000000     -0.036996      0.022462
      3.56517     25.04862      2.53335        -0.000000     -0.043148      0.027431
      1.78259     26.90462      5.24274        -0.000000     -0.000337      0.022086
      1.78259     28.10140      1.83050         0.000000      0.002669     -0.035537
      3.56517      0.57394      4.28622        -0.000000      0.001141      0.048758
      1.78259      1.76199      0.98684         0.000000     -0.001789     -0.043909
      1.78259      4.20337      3.78706        -0.000000     -0.009724      0.033536
      3.56518      4.90290      0.40824         0.000000      0.015797     -0.015234
      3.56517      5.97306      6.37451        -0.000000     -0.023974      0.008495
      3.56517      7.27562      2.96224        -0.000000     -0.041218     -0.001829
      1.78259      9.04782      5.70431        -0.000000     -0.028458      0.037867
      1.78259     10.36083      2.28521         0.000000     -0.041348     -0.035794
 -----------------------------------------------------------------------------------
    total drift:                                0.006976      0.040226      0.075088
```

Its 30 atoms have −408.2909 eV, or −13.60970 eV each, and its largest force is 0.055 eV/Å. Those leftover forces are taken off the slab's, and the work that they do is added back to its energy, so that only the face moves the atoms.

The slab's point 1:

```
       N       E                     dE             d eps       ncg     rms          rms(c)
DAV:   1    -0.814764901260E+03   -0.81476E+03   -0.18544E-05  1640   0.406E-02    0.205E-01
DAV:   2    -0.814764853622E+03    0.47637E-04   -0.34978E-04  3656   0.638E-02    0.161E-01
DAV:   3    -0.814765266128E+03   -0.41251E-03   -0.33917E-04  3640   0.144E-01    0.222E-01
DAV:   4    -0.814765109819E+03    0.15631E-03   -0.95583E-04  3688   0.106E-01    0.429E-02
DAV:   5    -0.814765302387E+03   -0.19257E-03   -0.21287E-04  3240   0.606E-02    0.305E-02
DAV:   6    -0.814765469131E+03   -0.16674E-03   -0.86257E-05  2624   0.477E-02    0.132E-02
DAV:   7    -0.814765543515E+03   -0.74384E-04   -0.22893E-05  1720   0.319E-02    0.812E-03
DAV:   8    -0.814765630234E+03   -0.86719E-04   -0.14656E-05  1728   0.345E-02    0.576E-03
DAV:   9    -0.814765774367E+03   -0.14413E-03   -0.42379E-05  2120   0.278E-02    0.395E-03
DAV:  10    -0.814765893406E+03   -0.11904E-03   -0.14677E-05  1736   0.320E-02    0.327E-03
DAV:  11    -0.814766072383E+03   -0.17898E-03   -0.63640E-05  2432   0.275E-02    0.268E-03
DAV:  12    -0.814766250631E+03   -0.17825E-03   -0.37868E-05  2112   0.262E-02    0.234E-03
DAV:  13    -0.814766297858E+03   -0.47228E-04   -0.11059E-05  1736   0.249E-02    0.221E-03
DAV:  14    -0.814766346871E+03   -0.49012E-04   -0.11715E-05  1744   0.225E-02    0.124E-03
DAV:  15    -0.814766367697E+03   -0.20827E-04   -0.94835E-06  1624   0.247E-02    0.968E-04
DAV:  16    -0.814766378374E+03   -0.10677E-04   -0.76640E-06  1472   0.193E-02
   1 F= -.81476638E+03 E0= -.81476486E+03  d E =-.303735E-02

  FREE ENERGIE OF THE ION-ELECTRON SYSTEM (eV)
  ---------------------------------------------------
  free  energy   TOTEN  =      -814.76637837 eV

  energy  without entropy=     -814.76334102  energy(sigma->0) =     -814.76485970

 dipolmoment           0.000000      0.000000      0.143228 electrons x Angstroem

 POSITION                                       TOTAL-FORCE (eV/Angst)
 -----------------------------------------------------------------------------------
      1.78259     17.00423      9.01700         0.000000      0.099081     -0.058508
      1.78259     19.15111     10.46575        -0.000000     -0.070745     -0.080458
      3.56517     14.87897     15.79633        -0.000000     -0.080902      0.032808
      3.56517     17.01178     17.27844         0.000000      0.011084      0.043566
      1.78259      4.01563      8.48848        -0.000000     -0.032554     -0.007800
      1.78259     18.64745      8.92394        -0.000000     -0.009638      0.051761
      1.78259      0.47847      9.73661        -0.000000     -0.020436     -0.026316
      1.78259     15.84690     10.15066        -0.000000     -0.075583     -0.004605
      1.78259     12.32682     10.35790        -0.000000     -0.025172     -0.050153
      1.78259     20.45704     11.47766         0.000000      0.077884     -0.141850
      3.56517      1.87611     15.28800        -0.000000     -0.033653      0.133690
      3.56517     16.52100     15.73934         0.000000      0.056671     -0.011524
      3.56518     28.03251     16.53260        -0.000000     -0.007260      0.031551
      3.56517     13.71887     16.93559        -0.000000     -0.008864     -0.013091
      3.56517     10.19245     17.14563        -0.000000     -0.031028      0.006163
      3.56517     18.33159     18.27756         0.000000      0.039303     -0.061448
      3.56518     27.17187     10.48588         0.000000      0.046035      0.058888
      3.56517      9.37695     10.96377         0.000000      0.128726     -0.018638
      1.78259     24.33767     11.39949        -0.000000     -0.025536      0.027131
      1.78259      6.50481     11.74806         0.000000      0.032964      0.023672
      1.78259     25.05056     17.25744         0.000000      0.073412      0.000958
      1.78259      7.24926     17.71604        -0.000000     -0.044172      0.020475
      3.56518     22.22894     18.20185         0.000000      0.084170     -0.001514
      3.56517      4.37540     18.53780        -0.000000     -0.011266     -0.096314
      3.56517      4.93533      7.32962        -0.000000     -0.014046      0.030300
      3.56518     19.36347      7.68517        -0.000000     -0.055472      0.063795
      1.78259      1.78174      7.91627         0.000000      0.062993     -0.035335
      1.78259     28.11284      8.76671        -0.000000     -0.001431      0.002583
      1.78259     13.97060      8.83222         0.000000      0.012944      0.018220
      1.78259     10.37188      9.23766         0.000000      0.010780      0.007585
      3.56518     25.05735      9.48703        -0.000000     -0.059600     -0.046656
      3.56517      7.28080      9.91333        -0.000000     -0.080909     -0.034747
      1.78259     22.21381     10.07006         0.000000      0.023802      0.028040
      1.78259      4.21331     10.71662        -0.000000     -0.053381     -0.060583
      3.56517      0.57394     11.22798        -0.000000     -0.018794     -0.104276
      3.56517     15.99568     11.58165         0.000000      0.026007      0.100686
      3.56517     12.22780     11.85455         0.000000      0.000548      0.041760
      1.78259     26.90462     12.18449         0.000000      0.024948      0.034613
      1.78259      9.04782     12.64607        -0.000000     -0.012115      0.085661
      3.56518     20.25195     12.92368        -0.000000     -0.023701     -0.028054
      3.56518     23.79867     12.94608        -0.000000     -0.016013     -0.013718
      3.56517      5.97306     13.31627         0.000000      0.019658      0.000591
      1.78259      2.79161     14.13275         0.000000      0.050130     -0.040627
      1.78259     17.28083     14.53104        -0.000000     -0.006885      0.010973
      3.56518     29.33482     14.71135        -0.000000     -0.022975     -0.021656
      3.56518     25.99011     15.55501         0.000000      0.064143     -0.092791
      3.56517     11.84274     15.61205         0.000000      0.073701      0.132596
      3.56517      8.24953     16.00972         0.000000      0.060188     -0.137186
      1.78259     22.93733     16.25786        -0.000000     -0.135570      0.030505
      1.78259      5.14957     16.67522        -0.000000     -0.026530      0.003938
      3.56518     20.09312     16.87306        -0.000000     -0.122688      0.054781
      3.56517      2.06503     17.51562         0.000000      0.068618     -0.024913
      1.78259     28.12694     18.01921        -0.000000     -0.001599      0.004081
      1.78259     13.89740     18.37340        -0.000000     -0.005835     -0.068967
      1.78259     10.11086     18.64025         0.000000      0.030924      0.006384
      3.56518     24.80553     18.95282        -0.000000     -0.009634      0.068585
      3.56517      6.92548     19.39583        -0.000000     -0.012987      0.093123
      1.78259     18.11317     19.71827         0.000000      0.012683     -0.014844
      1.78259     21.75394     19.76295        -0.000000     -0.013189      0.037559
      1.78259      3.88081     20.09978        -0.000000     -0.021236      0.009550
 -----------------------------------------------------------------------------------
    total drift:                                0.030476      0.077945     -0.017399
```

The slab's point 2, which is its lowest:

```
       N       E                     dE             d eps       ncg     rms          rms(c)
DAV:   1    -0.814575179028E+03   -0.81458E+03   -0.13275E+01  2884   0.233E+01    0.851E-01
DAV:   2    -0.814761052045E+03   -0.18587E+00   -0.14562E+00  3424   0.392E+00    0.502E-01
DAV:   3    -0.814766260807E+03   -0.52088E-02   -0.56688E-02  3912   0.130E+00    0.519E-01
DAV:   4    -0.814765316780E+03    0.94403E-03   -0.44927E-03  3800   0.414E-01    0.336E-01
DAV:   5    -0.814765861975E+03   -0.54520E-03   -0.19358E-03  3624   0.217E-01    0.222E-01
DAV:   6    -0.814766545556E+03   -0.68358E-03   -0.35927E-03  3376   0.165E-01    0.727E-02
DAV:   7    -0.814766577835E+03   -0.32279E-04   -0.74877E-04  3368   0.951E-02    0.456E-02
DAV:   8    -0.814766578281E+03   -0.44541E-06   -0.12431E-04  3080   0.447E-02
   1 F= -.81476658E+03 E0= -.81476506E+03  d E =-.303261E-02

  FREE ENERGIE OF THE ION-ELECTRON SYSTEM (eV)
  ---------------------------------------------------
  free  energy   TOTEN  =      -814.76657828 eV

  energy  without entropy=     -814.76354567  energy(sigma->0) =     -814.76506197

 dipolmoment           0.000000      0.000000      0.135511 electrons x Angstroem

 POSITION                                       TOTAL-FORCE (eV/Angst)
 -----------------------------------------------------------------------------------
      1.78259     16.99596      9.02214        -0.000000     -0.014608     -0.014748
      1.78259     19.14627     10.46971        -0.000000     -0.014760      0.005249
      3.56517     14.87897     15.79633        -0.000000     -0.053841     -0.014384
      3.56517     17.00780     17.28193        -0.000000     -0.017264      0.000789
      1.78259      4.00863      8.47787        -0.000000     -0.011253      0.026700
      1.78259     18.63659      8.93230        -0.000000     -0.012430      0.025757
      1.78259      0.47383      9.73734         0.000000      0.018562     -0.031096
      1.78259     15.83360     10.15248         0.000000      0.010588     -0.021622
      1.78259     12.32204     10.35922         0.000000      0.014411     -0.029340
      1.78259     20.45704     11.47766         0.000000      0.011166     -0.118120
      3.56517      1.87611     15.28800        -0.000000     -0.024380      0.037491
      3.56517     16.52100     15.73934         0.000000      0.049565      0.059704
      3.56518     28.03175     16.53395         0.000000      0.014858     -0.031278
      3.56517     13.71487     16.93002         0.000000      0.011575     -0.028226
      3.56517     10.18897     17.14523         0.000000      0.018408     -0.028229
      3.56517     18.31732     18.29326         0.000000      0.014268     -0.019959
      3.56518     27.16590     10.48891         0.000000      0.051353      0.013116
      3.56517      9.38085     10.96010         0.000000      0.045085      0.020462
      1.78259     24.33767     11.39949        -0.000000     -0.021549      0.012164
      1.78259      6.50481     11.74806         0.000000      0.009416     -0.022315
      1.78259     25.05396     17.25588         0.000000      0.035945      0.015921
      1.78259      7.24569     17.72109         0.000000      0.043053      0.015116
      3.56518     22.24251     18.21606        -0.000000     -0.009326     -0.045126
      3.56517      4.37861     18.52218         0.000000      0.028732     -0.015207
      3.56517      4.92778      7.32412         0.000000      0.009377     -0.026309
      3.56518     19.34083      7.69405         0.000000      0.039269      0.007669
      1.78259      1.77750      7.91454        -0.000000     -0.010801     -0.040447
      1.78259     28.10701      8.77376        -0.000000     -0.010904     -0.040134
      1.78259     13.96241      8.83198         0.000000      0.030259      0.000589
      1.78259     10.37415      9.23767        -0.000000     -0.046555     -0.039109
      3.56518     25.05572      9.47632        -0.000000     -0.045201      0.055710
      3.56517      7.28030      9.90952        -0.000000     -0.045089      0.008810
      1.78259     22.21467     10.07638         0.000000      0.014356     -0.016198
      1.78259      4.21077     10.70229         0.000000      0.022856      0.034970
      3.56517      0.57394     11.22798        -0.000000     -0.022237     -0.101914
      3.56517     15.99568     11.58165        -0.000000     -0.006471      0.114450
      3.56517     12.22780     11.85455        -0.000000     -0.004309      0.062312
      1.78259     26.90462     12.18449         0.000000      0.006615      0.064993
      1.78259      9.04782     12.64607        -0.000000     -0.014650      0.055483
      3.56518     20.25195     12.92368        -0.000000     -0.022797     -0.020996
      3.56518     23.79867     12.94608        -0.000000     -0.012308     -0.015847
      3.56517      5.97306     13.31627         0.000000      0.011920     -0.012428
      1.78259      2.79161     14.13275         0.000000      0.045348     -0.051712
      1.78259     17.28083     14.53104        -0.000000     -0.001240      0.022408
      3.56518     29.33482     14.71135        -0.000000     -0.031943     -0.000349
      3.56518     25.99011     15.55501         0.000000      0.061685     -0.100711
      3.56517     11.84274     15.61205         0.000000      0.008828      0.092025
      3.56517      8.24953     16.00972         0.000000      0.019363     -0.123383
      1.78259     22.93733     16.25786        -0.000000     -0.123511      0.098510
      1.78259      5.15594     16.66557        -0.000000     -0.027755     -0.003478
      3.56518     20.08385     16.90713         0.000000      0.005572     -0.058382
      3.56517      2.07857     17.50803         0.000000      0.016580      0.035346
      1.78259     28.12902     18.01640         0.000000      0.013302      0.034557
      1.78259     13.89304     18.36073        -0.000000     -0.004377      0.048609
      1.78259     10.11259     18.63626         0.000000      0.011424      0.038179
      3.56518     24.81507     18.95707        -0.000000     -0.011288      0.006598
      3.56517      6.92841     19.40289        -0.000000     -0.021885      0.003376
      1.78259     18.09744     19.73283        -0.000000     -0.014215     -0.017957
      1.78259     21.77719     19.77990        -0.000000     -0.033114     -0.020621
      1.78259      3.88743     20.08667        -0.000000     -0.003677      0.092562
 -----------------------------------------------------------------------------------
    total drift:                                0.029785      0.120135     -0.050944
```

For each point the relaxation's driver returned the following. Its force is the largest on a free atom, after the crystal's are taken off.

| Point | Energy (eV) | Work added back (eV) | Largest force (eV/Å) | Surface energy (J/m²) | Expected further fall (J/m²) | Electronic cycles |
| --- | --- | --- | --- | --- | --- | --- |
| 1 | −814.7649 | −0.0047 | 0.167 | 0.1372 | 0.0007 | 16 |
| 2 | −814.7651 | −0.0099 | 0.087 | 0.1368 | 0.0003 | 8 |

At the lowest point, γ = (E_slab + W − N e_crystal)/2A = (−814.7651 + (−0.0099) − 60 × (−13.60970))/(2 × 105.83) = 0.00854 eV/Å², or 0.137 J/m². PET-MAD gave 0.162. The largest force on a held atom is 0.16 eV/Å. The relaxation ends here, since a further step is expected to gain under 0.004 J/m².

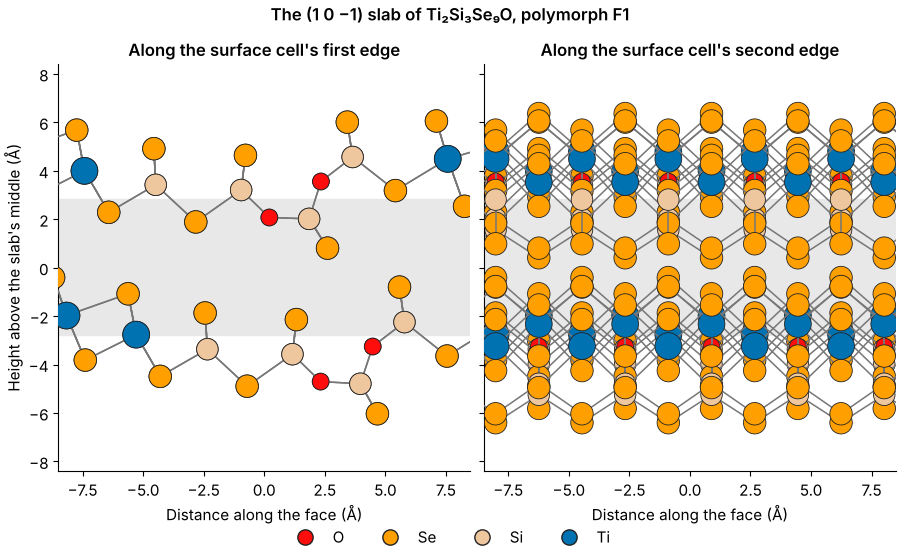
The (1 0 −1) slab at its lowest point in DFT, seen edge on from two directions, with vacuum above and below. The grey band spans the atoms that were held where the crystal has them.

To test the thickness, the same cut is relaxed in PET-MAD with more repeats and a deeper skin of free atoms, in the cut's own symmetry. It returned:

| Atoms | Thickness (Å) | Energy (eV) | Crystal's energy per atom (eV) | γ (J/m²) |
| --- | --- | --- | --- | --- |
| 60 | 12.75 | −354.6371 | −5.946325 | 0.1622 |
| 90 | 19.53 | −533.0504 | −5.946325 | 0.1604 |
| 120 | 26.31 | −711.4409 | −5.946325 | 0.1603 |

Once relaxed it has Se outermost. The atom that moved most is Se 59, by 0.10 Å. The atoms are numbered in the order of VASP's output. In the table x and y lie in the face and z is the height above the slab's middle, all in Å. The move is from the atom's place in the crystal, and a positive outward move is away from the middle. Neighbours are counted out to the bonds' cutoffs.

| Atom | x | y | z | Move | Outward | Neighbours in the crystal, as cut and relaxed |
| --- | --- | --- | --- | --- | --- | --- |
| O 1 | 1.783 | 16.996 | −4.702 | 0.010 | −0.009 | 2, 2, 2 |
| O 2 | 1.783 | 19.146 | −3.255 | 0.035 | +0.028 | 2, 2, 2 |
| O 3 | 0.000 | 14.879 | 2.072 | held |  | 2, 2, 2 |
| O 4 | 0.000 | 17.008 | 3.557 | 0.006 | +0.002 | 2, 2, 2 |
| Si 5 | 1.783 | 4.009 | −5.247 | 0.035 | +0.027 | 4, 4, 4 |
| Si 6 | 1.783 | 18.637 | −4.792 | 0.025 | +0.024 | 4, 4, 4 |
| Si 7 | 1.783 | 0.474 | −3.987 | 0.017 | +0.011 | 4, 4, 4 |
| Si 8 | 1.783 | 15.834 | −3.572 | 0.007 | −0.003 | 4, 4, 4 |
| Si 9 | 1.783 | 12.322 | −3.365 | 0.017 | 0.000 | 4, 4, 4 |
| Si 10 | 1.783 | 20.457 | −2.247 | held |  | 4, 4, 4 |
| Si 11 | 0.000 | 1.876 | 1.563 | held |  | 4, 4, 4 |
| Si 12 | 0.000 | 16.521 | 2.015 | held |  | 4, 4, 4 |
| Si 13 | 0.000 | 28.032 | 2.809 | 0.003 | +0.003 | 4, 4, 4 |
| Si 14 | 0.000 | 13.715 | 3.206 | 0.002 | −0.002 | 4, 4, 4 |
| Si 15 | 0.000 | 10.189 | 3.421 | 0.006 | +0.003 | 4, 4, 4 |
| Si 16 | 0.000 | 18.317 | 4.569 | 0.043 | +0.033 | 4, 4, 4 |
| Ti 17 | 0.000 | 27.166 | −3.236 | 0.009 | −0.008 | 5, 5, 5 |
| Ti 18 | 0.000 | 9.381 | −2.764 | 0.010 | −0.008 | 5, 5, 5 |
| Ti 19 | 1.783 | 24.338 | −2.325 | held |  | 6, 6, 6 |
| Ti 20 | 1.783 | 6.505 | −1.976 | held |  | 6, 6, 6 |
| Ti 21 | 1.783 | 25.054 | 3.531 | 0.008 | −0.008 | 5, 5, 5 |
| Ti 22 | 1.783 | 7.246 | 3.997 | 0.022 | −0.014 | 5, 5, 5 |
| Ti 23 | 0.000 | 22.243 | 4.492 | 0.037 | +0.034 | 6, 6, 6 |
| Ti 24 | 0.000 | 4.379 | 4.798 | 0.017 | −0.009 | 6, 6, 6 |
| Se 25 | 0.000 | 4.928 | −6.400 | 0.036 | +0.026 | 2, 2, 2 |
| Se 26 | 0.000 | 19.341 | −6.030 | 0.075 | +0.054 | 2, 2, 2 |
| Se 27 | 1.783 | 1.778 | −5.810 | 0.021 | +0.014 | 2, 2, 2 |
| Se 28 | 1.783 | 28.107 | −4.951 | 0.006 | −0.001 | 3, 3, 3 |
| Se 29 | 1.783 | 13.962 | −4.893 | 0.009 | −0.003 | 2, 2, 2 |
| Se 30 | 1.783 | 10.374 | −4.487 | 0.017 | −0.011 | 3, 3, 3 |
| Se 31 | 0.000 | 25.056 | −4.248 | 0.007 | −0.001 | 3, 3, 3 |
| Se 32 | 0.000 | 7.280 | −3.815 | 0.007 | −0.006 | 3, 3, 3 |
| Se 33 | 1.783 | 22.215 | −3.648 | 0.014 | −0.010 | 2, 2, 2 |
| Se 34 | 1.783 | 4.211 | −3.022 | 0.028 | +0.027 | 2, 2, 2 |
| Se 35 | 0.000 | 0.574 | −2.497 | held |  | 2, 2, 2 |
| Se 36 | 0.000 | 15.996 | −2.143 | held |  | 2, 2, 2 |
| Se 37 | 0.000 | 12.228 | −1.870 | held |  | 2, 2, 2 |
| Se 38 | 1.783 | 26.905 | −1.540 | held |  | 3, 3, 3 |
| Se 39 | 1.783 | 9.048 | −1.078 | held |  | 3, 3, 3 |
| Se 40 | 0.000 | 20.252 | −0.801 | held |  | 2, 2, 2 |
| Se 41 | 0.000 | 23.799 | −0.778 | held |  | 2, 2, 2 |
| Se 42 | 0.000 | 5.973 | −0.408 | held |  | 2, 2, 2 |
| Se 43 | 1.783 | 2.792 | 0.408 | held |  | 2, 2, 2 |
| Se 44 | 1.783 | 17.281 | 0.807 | held |  | 2, 2, 2 |
| Se 45 | 0.000 | 29.335 | 0.987 | held |  | 2, 2, 2 |
| Se 46 | 0.000 | 25.990 | 1.830 | held |  | 3, 3, 3 |
| Se 47 | 0.000 | 11.843 | 1.888 | held |  | 2, 2, 2 |
| Se 48 | 0.000 | 8.250 | 2.285 | held |  | 3, 3, 3 |
| Se 49 | 1.783 | 22.937 | 2.533 | held |  | 3, 3, 3 |
| Se 50 | 1.783 | 5.156 | 2.941 | 0.023 | −0.021 | 3, 3, 3 |
| Se 51 | 0.000 | 20.084 | 3.183 | 0.059 | +0.058 | 2, 2, 2 |
| Se 52 | 0.000 | 2.079 | 3.784 | 0.014 | −0.004 | 2, 2, 2 |
| Se 53 | 1.783 | 28.129 | 4.292 | 0.019 | +0.006 | 2, 2, 2 |
| Se 54 | 1.783 | 13.893 | 4.636 | 0.009 | −0.004 | 2, 2, 2 |
| Se 55 | 1.783 | 10.113 | 4.912 | 0.004 | −0.001 | 2, 2, 2 |
| Se 56 | 0.000 | 24.815 | 5.233 | 0.024 | −0.010 | 3, 3, 3 |
| Se 57 | 0.000 | 6.928 | 5.678 | 0.027 | −0.026 | 3, 3, 3 |
| Se 58 | 1.783 | 18.097 | 6.008 | 0.051 | +0.026 | 2, 2, 2 |
| Se 59 | 1.783 | 21.777 | 6.055 | 0.103 | +0.051 | 2, 2, 2 |
| Se 60 | 1.783 | 3.887 | 6.362 | 0.028 | −0.012 | 2, 2, 2 |

These are the cut slab's bonds that have an atom within 2 Å of the outermost ones, with the same pairs of atoms after relaxing.

| Bond | Count | Mean and range as cut (Å) | Relaxed (Å) |
| --- | --- | --- | --- |
| Si–O | 4 | 1.635 (1.62 to 1.65) | 1.635 (1.62 to 1.65) |
| Si–Se | 18 | 2.284 (2.23 to 2.33) | 2.283 (2.23 to 2.33) |
| Ti–Se | 20 | 2.573 (2.42 to 2.72) | 2.574 (2.42 to 2.74) |

The surface stress f is the face's pull on the crystal along it. VASP printed these stresses for the slab's lowest point and then for the crystal, where a negative one is tension. x and y are those of the coordinates above, in which the surface cell's edges are (3.565, 0.000) and (0.000, 29.684) Å.

```
  Direction    XX          YY          ZZ          XY          YZ          ZX
  in kB      -3.93832    -0.75821    -0.52353    -0.00000    -0.12804    -0.00000

  Direction    XX          YY          ZZ          XY          YZ          ZX
  in kB      -7.47135    -0.61946    -1.00107    -0.00000    -0.13044     0.00000
```

With the slab's cell of 2904.9 Å³, and the 1435.6 Å³ that its atoms fill in the crystal, f = −0.01 (σ_slab V_slab − σ_crystal V_crystal)/2A in N/m. So f_xx = −0.01 × (−3.938 × 2904.9 − (−7.471) × 1435.6)/(2 × 105.83) = 0.03 N/m, and likewise f_yy = 0.06 and f_xy = 0.00. Its principal values are 0.03 and 0.06 N/m. A positive value means that the face would shrink, and each is the mean of the slab's two sides.

At point 1, one step from the lowest, the slab's stress was:

```
  Direction    XX          YY          ZZ          XY          YZ          ZX
  in kB      -3.99406    -0.93206    -0.85230    -0.00000     0.08154     0.00000
```

That step changes a principal value by at most 0.02 N/m.

The error bar of this face's principal stresses, in N/m, is 0.024 for the last step and 0.076 for the mesh, as tested on (001), which combine as √(0.024² + 0.076²) = 0.080. It leaves out the thickness and the held atoms.

By Tersoff and Hamann's rule, an STM's current follows the density of the states between the Fermi level and the bias, at the tip. The tip is set to follow the density that those states have on average 2.5 Å above the outermost atom, or 8 times their largest near 5 Å if that is more. From VASP's partial densities the program returned:

| States | Window on the slab's zero (eV) | Levels in it | Density followed (e/Å³) | Lowest and highest tip (Å) | Corrugation (Å) |
| --- | --- | --- | --- | --- | --- |
| filled | −1.39 to −0.88 | 6 | 1.53e−06 | −1.22 and 3.24 | at least 4.46 |

The tip is kept between −2.0 and 5 Å. An image that rests on few levels depends on the k-mesh.

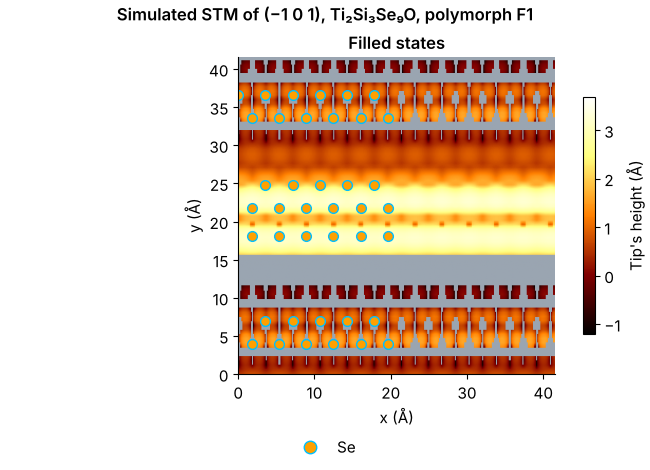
The (1 0 −1) slab's upper side, which is (−1 0 1), in a simulated constant-current STM, from its filled states within 0.5 eV of its highest filled and lowest empty levels. Heights are from the outermost atom, and the atoms within 1.2 Å of that are marked in the left half. In the grey areas the tip came within 1.5 Å of an atom, or within 0.15 Å of its lowest allowed height, before it reached that current, and gaps of under about 1 Å between such areas are grey too.

#### The (2 0 −3) face

The slab has 60 atoms in 2 repeats of the crystal, and as cut is 12.6 Å thick between its outermost atoms, with 14.7 Å of vacuum. Its surface cell is 3.565 by 32.560 Å at 86.9°, with an area of 115.91 Å², and its k-mesh is 7×1×1. The cut breaks 1 Ti–Se bond in each surface cell. For speed the projectors are applied in real space, here and in the crystal's run. Its two sides differ, so a dipole correction is applied, and the energy is the mean of the two. The 20 atoms nearest the middle are held.

The crystal itself is calculated first, in a cell with the same surface vectors and a 7×1×4 mesh, so that errors of the mesh cancel. VASP printed:

```
  FREE ENERGIE OF THE ION-ELECTRON SYSTEM (eV)
  ---------------------------------------------------
  free  energy   TOTEN  =      -408.29025007 eV

  energy  without entropy=     -408.28889833  energy(sigma->0) =     -408.28957420

 POSITION                                       TOTAL-FORCE (eV/Angst)
 -----------------------------------------------------------------------------------
      1.78259     15.67077      4.86659         0.000000     -0.008015     -0.016418
      3.56518     20.92846      0.56990        -0.000000     -0.006153     -0.001823
      1.78259     10.80840      5.20515         0.000000      0.021907     -0.022604
      1.78259     14.29608      5.73458         0.000000      0.018680     -0.006137
      1.78259     17.28855      5.15343        -0.000000     -0.001300      0.020035
      3.56517     22.02710      1.80672         0.000000      0.007001     -0.018140
      1.78259     -0.64882      2.13639         0.000000      0.021257     -0.019030
      1.78259      3.06010      1.65666        -0.000000     -0.009911      0.013070
      3.56518     25.83865      2.53989         0.000000      0.010086     -0.020203
      1.78259     28.79264      2.23070         0.000000      0.039286      0.028872
      1.78259      4.84556      5.35332         0.000000      0.016807     -0.020688
     -0.00000      7.81802      5.17390         0.000000      0.040129      0.029374
      1.78259     13.90032      0.45844        -0.000000      0.002980      0.045941
      1.78259     12.73980      4.05292         0.000000      0.022745      0.006736
      1.78259     17.64222      0.97764        -0.000000     -0.022516      0.018100
      0.00000     18.28376      4.13025        -0.000000     -0.001811      0.006813
      1.78259     21.52484      3.17813        -0.000000      0.010942      0.026088
      3.56518     24.03106      0.79094        -0.000000     -0.005928      0.004530
      1.78259     24.98884      3.93998        -0.000000     -0.018686      0.017793
      1.78259     26.93543      0.80618        -0.000000     -0.046409     -0.003106
      3.56518     28.18533      3.84316        -0.000000     -0.028759      0.007789
      3.56518     30.06767      0.75570         0.000000     -0.007249     -0.052411
     -0.00000     -0.84630      3.60732        -0.000000      0.008246      0.030632
      1.78259      1.00396      0.62841         0.000000      0.009515     -0.028631
      1.78259      2.80740      3.87636        -0.000000      0.003278      0.026126
      3.56517      4.19647      0.71783         0.000000      0.037576     -0.019082
      1.78259      7.47825      0.58307        -0.000000     -0.012097      0.003055
     -0.00000      5.98414      3.71065         0.000000     -0.034448     -0.033668
      3.56518     10.62518      0.56911        -0.000000     -0.034197      0.011425
      1.78259      9.14270      3.69219         0.000000     -0.032956     -0.034438
 -----------------------------------------------------------------------------------
    total drift:                                0.007460     -0.015021     -0.059548
```

Its 30 atoms have −408.2896 eV, or −13.60965 eV each, and its largest force is 0.053 eV/Å. Those leftover forces are taken off the slab's, and the work that they do is added back to its energy, so that only the face moves the atoms.

The slab's point 1:

```
       N       E                     dE             d eps       ncg     rms          rms(c)
DAV:   1    -0.820289083389E+03   -0.82029E+03   -0.37071E+01  3456   0.184E+01    0.139E+01
DAV:   2    -0.817240391504E+03    0.30487E+01   -0.17551E+01  3568   0.247E+01    0.103E+01
DAV:   3    -0.814843327354E+03    0.23971E+01   -0.25181E+00  3512   0.800E+00    0.728E+00
DAV:   4    -0.813936980268E+03    0.90635E+00   -0.16774E+00  3592   0.539E+00    0.587E+00
DAV:   5    -0.813470778106E+03    0.46620E+00   -0.93087E-01  3856   0.534E+00    0.378E+00
DAV:   6    -0.813481334226E+03   -0.10556E-01   -0.61583E-01  3584   0.400E+00    0.338E+00
DAV:   7    -0.813558579782E+03   -0.77246E-01   -0.32204E-01  3808   0.167E+00    0.373E+00
DAV:   8    -0.813518345621E+03    0.40234E-01   -0.11312E+00  3608   0.387E+00    0.252E+00
DAV:   9    -0.813482326512E+03    0.36019E-01   -0.23323E-01  3472   0.137E+00    0.200E+00
DAV:  10    -0.813424422999E+03    0.57904E-01   -0.14948E-01  3888   0.800E-01    0.163E+00
DAV:  11    -0.813354570327E+03    0.69853E-01   -0.52220E-02  3544   0.665E-01    0.147E+00
DAV:  12    -0.813369028280E+03   -0.14458E-01   -0.50674E-02  3464   0.955E-01    0.137E+00
DAV:  13    -0.813338724356E+03    0.30304E-01   -0.34199E-02  3120   0.455E-01    0.108E+00
DAV:  14    -0.813329493609E+03    0.92307E-02   -0.57541E-03  3704   0.248E-01    0.406E-01
DAV:  15    -0.813334998251E+03   -0.55046E-02   -0.10632E-02  3208   0.325E-01    0.492E-01
DAV:  16    -0.813361360708E+03   -0.26362E-01   -0.83208E-03  3272   0.251E-01    0.128E+00
DAV:  17    -0.813337903851E+03    0.23457E-01   -0.98949E-03  3152   0.330E-01    0.110E+00
DAV:  18    -0.813329730024E+03    0.81738E-02   -0.50710E-03  3728   0.202E-01    0.335E-01
DAV:  19    -0.813335111146E+03   -0.53811E-02   -0.12349E-02  3024   0.216E-01    0.277E-01
DAV:  20    -0.813336382757E+03   -0.12716E-02   -0.17007E-03  3064   0.121E-01    0.117E-01
DAV:  21    -0.813338069650E+03   -0.16869E-02   -0.20898E-03  2928   0.128E-01    0.133E-01
DAV:  22    -0.813339257536E+03   -0.11879E-02   -0.21056E-03  2888   0.995E-02    0.119E-01
DAV:  23    -0.813341885157E+03   -0.26276E-02   -0.12708E-03  2824   0.877E-02    0.431E-01
DAV:  24    -0.813340837690E+03    0.10475E-02   -0.41605E-03  2656   0.919E-02    0.325E-01
DAV:  25    -0.813341052325E+03   -0.21463E-03   -0.42974E-04  2896   0.647E-02    0.877E-02
DAV:  26    -0.813342087545E+03   -0.10352E-02   -0.45678E-04  2800   0.628E-02    0.385E-02
DAV:  27    -0.813342607444E+03   -0.51990E-03   -0.19597E-04  2816   0.401E-02    0.106E-01
DAV:  28    -0.813342825090E+03   -0.21765E-03   -0.11054E-04  2384   0.375E-02    0.114E-01
DAV:  29    -0.813342913446E+03   -0.88356E-04   -0.71601E-05  2232   0.363E-02    0.627E-02
DAV:  30    -0.813343080341E+03   -0.16689E-03   -0.73844E-05  2280   0.331E-02    0.447E-02
DAV:  31    -0.813343170568E+03   -0.90228E-04   -0.72228E-05  2024   0.304E-02    0.475E-02
DAV:  32    -0.813343247252E+03   -0.76684E-04   -0.19410E-05  1744   0.237E-02    0.320E-02
DAV:  33    -0.813343314909E+03   -0.67657E-04   -0.24908E-05  1792   0.236E-02    0.227E-02
DAV:  34    -0.813343357340E+03   -0.42431E-04   -0.30153E-05  1864   0.215E-02    0.350E-02
DAV:  35    -0.813343373056E+03   -0.15716E-04   -0.74493E-06  1584   0.199E-02
   1 F= -.81334337E+03 E0= -.81333865E+03  d E =-.944064E-02

  FREE ENERGIE OF THE ION-ELECTRON SYSTEM (eV)
  ---------------------------------------------------
  free  energy   TOTEN  =      -813.34337306 eV

  energy  without entropy=     -813.33393242  energy(sigma->0) =     -813.33865274

 dipolmoment           0.000000      0.000000      0.347549 electrons x Angstroem

 POSITION                                       TOTAL-FORCE (eV/Angst)
 -----------------------------------------------------------------------------------
      1.78259     15.67229      8.55153         0.000000      0.233759     -0.045461
      1.78259     17.47681     10.39814        -0.000000     -0.029466     -0.061329
      3.56517     12.19085     14.71742        -0.000000     -0.003309      0.012151
      3.56517     13.97919     16.60980         0.000000      0.058314      0.091691
      1.78259     17.30447      8.78732        -0.000000     -0.110821      0.039726
      1.78259     10.84165      8.85515        -0.000000     -0.229559     -0.079062
      1.78259     14.31397      9.43001        -0.000000     -0.167375     -0.102522
      1.78259     32.09102     11.50749        -0.000000     -0.020082      0.041987
      1.78259     18.54718     11.65755         0.000000      0.089609     -0.084661
      1.78259     28.38210     11.98722         0.000000      0.136178     -0.154108
      3.56517     13.80863     15.00426         0.000000      0.023055     -0.009270
      3.56517      7.32847     15.05598        -0.000000     -0.127750     -0.031749
      3.56517     10.81616     15.58540        -0.000000     -0.035096      0.033849
      3.56518     28.66088     18.03120        -0.000000     -0.068103     -0.077156
      3.56517     15.07588     17.85310        -0.000000     -0.065004     -0.048381
      3.56518     24.95095     18.19238         0.000000      0.045123     -0.045865
      3.56517      7.89299      8.88597         0.000000      0.460823     -0.068986
      1.78259      5.14114      9.31135         0.000000      0.243486     -0.249513
      3.56518     25.31272     12.08153         0.000000      0.117247      0.122291
      1.78259     22.35872     12.39071         0.000000      0.050591      0.102162
      1.78259      4.33810     15.02472        -0.000000     -0.072754     -0.050898
      3.56517      1.36563     15.20414         0.000000      0.011876      0.001291
      1.78259     21.89917     18.22955         0.000000      0.174039      0.016357
      3.56518     18.92735     18.57821         0.000000      0.200057      0.121528
      1.78259      9.13373      7.37449         0.000000      0.056692     -0.036559
      3.56517      5.92105      7.51983        -0.000000     -0.162037      0.115893
      1.78259     12.76613      7.72396         0.000000      0.129222      0.042945
      3.56518     18.25227      7.71732        -0.000000     -0.031923      0.072814
      3.56517     10.41036     10.30102         0.000000      0.006294      0.002486
      1.78259      7.23700     10.59059        -0.000000     -0.279261      0.219280
      3.56517      3.80240     10.25582        -0.000000     -0.000170      0.158550
      1.78259     30.03179     10.47305         0.000000      0.013752      0.015693
      1.78259      0.71252     10.56202        -0.000000     -0.050655      0.014978
      1.78259     26.58608     10.60006        -0.000000     -0.070051      0.024644
      1.78259     20.55594     10.64535        -0.000000     -0.066540     -0.050159
      3.56518     23.45187     10.66651        -0.000000     -0.099128     -0.055595
      3.56517     14.14524     10.85978         0.000000      0.016785      0.048185
      3.56518     18.04492     13.02895        -0.000000     -0.037614     -0.052850
      3.56518     28.18462     13.45815        -0.000000     -0.097949      0.017752
      3.56517      5.66277     13.54301         0.000000      0.032756     -0.023536
      1.78259      2.50421     13.56148         0.000000      0.026019     -0.054888
      1.78259     24.70541     13.69398        -0.000000     -0.003306      0.020974
      1.78259     31.83832     13.72718        -0.000000     -0.087832     -0.020471
      3.56518     21.50892     13.79081         0.000000      0.007153      0.017420
      3.56517      9.25988     13.90375         0.000000      0.117526      0.039842
      1.78259     14.80384     13.98107         0.000000      0.003788     -0.004865
      1.78259      6.93837     16.49972         0.000000      0.018294      0.014611
      3.56517      3.67296     16.59594        -0.000000     -0.010725      0.086773
      1.78259      0.55695     16.63472        -0.000000     -0.025207      0.002826
      3.56518     26.67631     16.78181         0.000000      0.008509      0.031091
      1.78259     29.83545     17.12796         0.000000      0.049000      0.059343
      3.56518     23.18114     16.76259        -0.000000     -0.031710     -0.001448
      3.56518     17.08881     16.84084        -0.000000     -0.149591     -0.076928
      1.78259     20.01508     16.82750        -0.000000     -0.098728     -0.037246
      1.78259     10.68746     17.02833         0.000000      0.032977     -0.052887
      1.78259     14.56716     19.21906         0.000000      0.040603     -0.029067
      1.78259     24.62695     19.64966         0.000000      0.018740      0.026299
      3.56518     21.28218     19.83611        -0.000000     -0.079827      0.070992
      3.56518     28.43110     20.22090        -0.000000     -0.117767     -0.057368
      1.78259     18.13562     20.00808         0.000000      0.007073     -0.023596
 -----------------------------------------------------------------------------------
    total drift:                                0.036686      0.067725     -0.101435
```

The slab's point 2, which is its lowest:

```
       N       E                     dE             d eps       ncg     rms          rms(c)
DAV:   1    -0.805554076472E+03   -0.80555E+03   -0.50648E+02  3096   0.129E+02    0.687E+00
DAV:   2    -0.814230963084E+03   -0.86769E+01   -0.72998E+01  3736   0.275E+01    0.134E+01
DAV:   3    -0.813350268647E+03    0.88069E+00   -0.14833E+01  3712   0.109E+01    0.318E+00
DAV:   4    -0.813361064444E+03   -0.10796E-01   -0.96352E-01  3712   0.325E+00    0.191E+00
DAV:   5    -0.813389430072E+03   -0.28366E-01   -0.78956E-02  3912   0.116E+00    0.167E+00
DAV:   6    -0.813391667011E+03   -0.22369E-02   -0.14689E-02  3872   0.548E-01    0.158E+00
DAV:   7    -0.813419876225E+03   -0.28209E-01   -0.10228E-01  3208   0.925E-01    0.110E+00
DAV:   8    -0.813409962948E+03    0.99133E-02   -0.63437E-02  3400   0.598E-01    0.563E-01
DAV:   9    -0.813416818355E+03   -0.68554E-02   -0.68400E-03  3728   0.326E-01    0.295E-01
DAV:  10    -0.813417568619E+03   -0.75026E-03   -0.31664E-03  3688   0.226E-01    0.230E-01
DAV:  11    -0.813417539583E+03    0.29037E-04   -0.29807E-03  3704   0.167E-01    0.159E-01
DAV:  12    -0.813417351827E+03    0.18776E-03   -0.92380E-04  3280   0.109E-01    0.824E-02
DAV:  13    -0.813417436384E+03   -0.84556E-04   -0.39584E-04  3376   0.705E-02    0.258E-02
DAV:  14    -0.813417500720E+03   -0.64337E-04   -0.12314E-04  2816   0.386E-02    0.288E-02
DAV:  15    -0.813417524887E+03   -0.24167E-04   -0.15842E-05  1704   0.270E-02    0.128E-02
DAV:  16    -0.813417610116E+03   -0.85230E-04   -0.29408E-05  1888   0.276E-02    0.562E-03
DAV:  17    -0.813417646030E+03   -0.35913E-04   -0.13254E-05  1600   0.293E-02    0.555E-03
DAV:  18    -0.813417698475E+03   -0.52446E-04   -0.11476E-05  1616   0.240E-02    0.307E-03
DAV:  19    -0.813417774350E+03   -0.75875E-04   -0.24228E-05  1944   0.259E-02    0.351E-03
DAV:  20    -0.813417822862E+03   -0.48512E-04   -0.11975E-05  1656   0.246E-02    0.200E-03
DAV:  21    -0.813417874959E+03   -0.52098E-04   -0.21139E-05  1864   0.225E-02    0.270E-03
DAV:  22    -0.813417913845E+03   -0.38886E-04   -0.13456E-05  1792   0.226E-02    0.159E-03
DAV:  23    -0.813417935920E+03   -0.22075E-04   -0.10255E-05  1672   0.194E-02    0.969E-04
DAV:  24    -0.813417948655E+03   -0.12735E-04   -0.64126E-06  1568   0.189E-02
   1 F= -.81341795E+03 E0= -.81341383E+03  d E =-.824722E-02

  FREE ENERGIE OF THE ION-ELECTRON SYSTEM (eV)
  ---------------------------------------------------
  free  energy   TOTEN  =      -813.41794865 eV

  energy  without entropy=     -813.40970144  energy(sigma->0) =     -813.41382505

 dipolmoment           0.000000      0.000000      0.359979 electrons x Angstroem

 POSITION                                       TOTAL-FORCE (eV/Angst)
 -----------------------------------------------------------------------------------
      1.78259     15.70991      8.51329        -0.000000     -0.044674     -0.018221
      1.78259     17.46905     10.40314        -0.000000     -0.009698     -0.012062
      3.56517     12.19085     14.71742         0.000000      0.034337      0.001563
      3.56517     13.98823     16.61016        -0.000000     -0.003700     -0.000805
      1.78259     17.32955      8.78975         0.000000      0.034120      0.026958
      1.78259     10.87287      8.80779         0.000000      0.060025     -0.030860
      1.78259     14.33777      9.37800         0.000000      0.046537     -0.011030
      1.78259     32.09102     11.50749        -0.000000     -0.045141      0.080144
      1.78259     18.54718     11.65755         0.000000      0.064516     -0.087296
      1.78259     28.38210     11.98722         0.000000      0.106212     -0.108946
      3.56517     13.80863     15.00426         0.000000      0.033870     -0.003451
      3.56517      7.32847     15.05598        -0.000000     -0.117019     -0.037431
      3.56517     10.81616     15.58540        -0.000000     -0.003011     -0.016587
      3.56518     28.60584     18.01588        -0.000000     -0.016026     -0.004997
      3.56517     15.08425     17.84949         0.000000      0.029959     -0.030097
      3.56518     24.96839     18.16185         0.000000      0.061779     -0.047084
      3.56517      8.01451      8.92915         0.000000      0.012786      0.077318
      1.78259      5.24327      9.36777        -0.000000     -0.001157      0.011602
      3.56518     25.31272     12.08153         0.000000      0.016714      0.132312
      1.78259     22.35872     12.39071         0.000000      0.014978      0.044040
      1.78259      4.33810     15.02472        -0.000000     -0.070557     -0.002277
      3.56517      1.36563     15.20414         0.000000      0.014163      0.017895
      1.78259     21.94014     18.25475         0.000000      0.082703      0.039756
      3.56518     18.98043     18.61356         0.000000      0.032608     -0.036360
      1.78259      9.17280      7.34600        -0.000000     -0.069138     -0.037649
      3.56517      5.98660      7.60724        -0.000000     -0.040780     -0.052749
      1.78259     12.80432      7.67390         0.000000      0.007821      0.025756
      3.56518     18.30213      7.74854        -0.000000     -0.020876     -0.000042
      3.56517     10.47927     10.26771         0.000000      0.004181      0.048013
      1.78259      7.30675     10.66258         0.000000      0.021560      0.002883
      3.56517      3.93030     10.38282         0.000000      0.007517     -0.002932
      1.78259     30.02985     10.47708         0.000000      0.020988     -0.027925
      1.78259      0.70397     10.55973         0.000000      0.054125     -0.018378
      1.78259     26.57689     10.61070        -0.000000     -0.002096     -0.049776
      1.78259     20.55080     10.63758        -0.000000     -0.005361      0.030111
      3.56518     23.44708     10.66314        -0.000000     -0.053018     -0.003690
      3.56517     14.18484     10.81356        -0.000000     -0.029943      0.006534
      3.56518     18.04492     13.02895        -0.000000     -0.027338     -0.041994
      3.56518     28.18462     13.45815        -0.000000     -0.088725      0.011228
      3.56517      5.66277     13.54301         0.000000      0.037267      0.005762
      1.78259      2.50421     13.56148         0.000000      0.032598     -0.037647
      1.78259     24.70541     13.69398        -0.000000     -0.016321      0.030176
      1.78259     31.83832     13.72718        -0.000000     -0.082065     -0.017345
      3.56518     21.50892     13.79081         0.000000      0.002332      0.016133
      3.56517      9.25988     13.90375         0.000000      0.141874      0.040165
      1.78259     14.80384     13.98107         0.000000      0.004022     -0.021325
      1.78259      6.94611     16.49864        -0.000000     -0.000837      0.044463
      3.56517      3.67815     16.60439        -0.000000     -0.020695     -0.017852
      1.78259      0.54990     16.63134        -0.000000     -0.009374     -0.008561
      3.56518     26.66568     16.72163         0.000000      0.005928      0.060424
      1.78259     29.84399     17.20841         0.000000      0.015905     -0.030688
      3.56518     23.17526     16.76408        -0.000000     -0.028403     -0.053563
      3.56518     17.10343     16.84877        -0.000000     -0.001129      0.027930
      1.78259     20.04133     16.85690        -0.000000     -0.085139     -0.005205
      1.78259     10.70995     17.02454        -0.000000     -0.037333      0.033734
      1.78259     14.58410     19.21402         0.000000      0.013104      0.029960
      1.78259     24.63724     19.61818         0.000000      0.014470      0.015722
      3.56518     21.31040     19.87138        -0.000000     -0.003202     -0.005710
      3.56518     28.23110     20.18570        -0.000000     -0.068875     -0.003949
      1.78259     18.16369     20.02294        -0.000000     -0.027369      0.023897
 -----------------------------------------------------------------------------------
    total drift:                                0.036603     -0.090036     -0.130820
```

For each point the relaxation's driver returned the following. Its force is the largest on a free atom, after the crystal's are taken off.

| Point | Energy (eV) | Work added back (eV) | Largest force (eV/Å) | Surface energy (J/m²) | Expected further fall (J/m²) | Electronic cycles |
| --- | --- | --- | --- | --- | --- | --- |
| 1 | −813.3387 | 0.0042 | 0.434 | 0.2243 | 0.0055 | 35 |
| 2 | −813.4138 | 0.0025 | 0.088 | 0.2189 | 0.0004 | 24 |

At the lowest point, γ = (E_slab + W − N e_crystal)/2A = (−813.4138 + (0.0025) − 60 × (−13.60965))/(2 × 115.91) = 0.01367 eV/Å², or 0.219 J/m². PET-MAD gave 0.242. The largest force on a held atom is 0.15 eV/Å. The relaxation ends here, since a further step is expected to gain under 0.004 J/m².

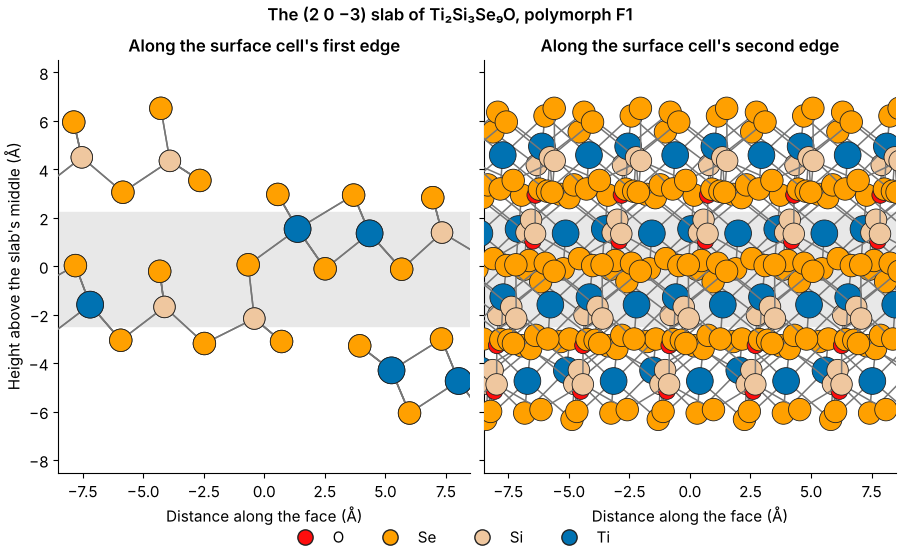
The (2 0 −3) slab at its lowest point in DFT, seen edge on from two directions, with vacuum above and below. The grey band spans the atoms that were held where the crystal has them.

To test the thickness, the same cut is relaxed in PET-MAD with more repeats and a deeper skin of free atoms, in the cut's own symmetry. It returned:

| Atoms | Thickness (Å) | Energy (eV) | Crystal's energy per atom (eV) | γ (J/m²) |
| --- | --- | --- | --- | --- |
| 60 | 12.63 | −353.2675 | −5.946156 | 0.2420 |
| 90 | 18.83 | −531.6483 | −5.946156 | 0.2423 |
| 120 | 25.02 | −710.0590 | −5.946156 | 0.2405 |

Once relaxed it has Se outermost. The atom that moved most is Ti 18, by 0.53 Å. The atoms are numbered in the order of VASP's output. In the table x and y lie in the face and z is the height above the slab's middle, all in Å. The move is from the atom's place in the crystal, and a positive outward move is away from the middle. Neighbours are counted out to the bonds' cutoffs.

| Atom | x | y | z | Move | Outward | Neighbours in the crystal, as cut and relaxed |
| --- | --- | --- | --- | --- | --- | --- |
| O 1 | 1.783 | 15.710 | −5.154 | 0.041 | +0.011 | 2, 2, 2 |
| O 2 | 1.783 | 17.469 | −3.264 | 0.027 | +0.018 | 2, 2, 2 |
| O 3 | 3.565 | 12.191 | 1.051 | held |  | 2, 2, 2 |
| O 4 | 3.565 | 13.988 | 2.943 | 0.020 | −0.004 | 2, 2, 2 |
| Si 5 | 1.783 | 17.330 | −4.877 | 0.046 | +0.021 | 4, 4, 4 |
| Si 6 | 1.783 | 10.873 | −4.859 | 0.085 | +0.055 | 4, 4, 4 |
| Si 7 | 1.783 | 14.338 | −4.289 | 0.044 | +0.014 | 4, 4, 4 |
| Si 8 | 1.783 | 32.091 | −2.159 | held |  | 4, 4, 4 |
| Si 9 | 1.783 | 18.547 | −2.009 | held |  | 4, 4, 4 |
| Si 10 | 1.783 | 28.382 | −1.680 | held |  | 4, 4, 4 |
| Si 11 | 3.565 | 13.809 | 1.337 | held |  | 4, 4, 4 |
| Si 12 | 3.565 | 7.328 | 1.389 | held |  | 4, 4, 4 |
| Si 13 | 3.565 | 10.816 | 1.918 | held |  | 4, 4, 4 |
| Si 14 | 3.565 | 28.606 | 4.349 | 0.315 | +0.315 | 4, 4, 4 |
| Si 15 | 3.565 | 15.084 | 4.183 | 0.017 | −0.001 | 4, 4, 4 |
| Si 16 | 3.565 | 24.968 | 4.495 | 0.069 | −0.018 | 4, 4, 4 |
| Ti 17 | 3.565 | 8.015 | −4.738 | 0.219 | −0.097 | 5, 5, 6 |
| Ti 18 | 1.783 | 5.243 | −4.299 | 0.534 | −0.357 | 6, 5, 5 |
| Ti 19 | 3.565 | 25.313 | −1.585 | held |  | 5, 5, 5 |
| Ti 20 | 1.783 | 22.359 | −1.276 | held |  | 6, 6, 6 |
| Ti 21 | 1.783 | 4.338 | 1.358 | held |  | 5, 5, 5 |
| Ti 22 | 3.565 | 1.366 | 1.537 | held |  | 6, 6, 6 |
| Ti 23 | 1.783 | 21.940 | 4.588 | 0.109 | −0.020 | 5, 5, 5 |
| Ti 24 | 3.565 | 18.980 | 4.947 | 0.106 | +0.030 | 6, 6, 6 |
| Se 25 | 1.783 | 9.173 | −6.321 | 0.030 | +0.004 | 3, 3, 3 |
| Se 26 | 3.565 | 5.987 | −6.060 | 0.239 | −0.239 | 3, 3, 3 |
| Se 27 | 1.783 | 12.804 | −5.993 | 0.074 | +0.037 | 2, 2, 2 |
| Se 28 | 3.565 | 18.302 | −5.918 | 0.044 | +0.040 | 2, 2, 2 |
| Se 29 | 3.565 | 10.479 | −3.399 | 0.072 | +0.042 | 2, 2, 3 |
| Se 30 | 1.783 | 7.307 | −3.004 | 0.291 | −0.243 | 3, 3, 3 |
| Se 31 | 3.565 | 3.930 | −3.284 | 0.085 | +0.051 | 2, 2, 2 |
| Se 32 | 1.783 | 30.030 | −3.190 | 0.005 | +0.002 | 2, 2, 2 |
| Se 33 | 1.783 | 0.704 | −3.107 | 0.015 | +0.009 | 2, 2, 2 |
| Se 34 | 1.783 | 26.577 | −3.056 | 0.012 | −0.004 | 3, 3, 3 |
| Se 35 | 1.783 | 20.551 | −3.029 | 0.004 | +0.004 | 2, 2, 2 |
| Se 36 | 3.565 | 23.447 | −3.004 | 0.010 | −0.006 | 3, 3, 3 |
| Se 37 | 3.565 | 14.185 | −2.853 | 0.027 | +0.015 | 2, 2, 2 |
| Se 38 | 3.565 | 18.045 | −0.638 | held |  | 2, 2, 2 |
| Se 39 | 3.565 | 28.185 | −0.209 | held |  | 2, 2, 2 |
| Se 40 | 3.565 | 5.663 | −0.124 | held |  | 3, 3, 3 |
| Se 41 | 1.783 | 2.504 | −0.105 | held |  | 3, 3, 3 |
| Se 42 | 1.783 | 24.705 | 0.027 | held |  | 3, 3, 3 |
| Se 43 | 1.783 | 31.838 | 0.060 | held |  | 2, 2, 2 |
| Se 44 | 3.565 | 21.509 | 0.124 | held |  | 2, 2, 2 |
| Se 45 | 3.565 | 9.260 | 0.237 | held |  | 2, 2, 2 |
| Se 46 | 1.783 | 14.804 | 0.314 | held |  | 2, 2, 2 |
| Se 47 | 1.783 | 6.946 | 2.832 | 0.007 | −0.004 | 2, 2, 2 |
| Se 48 | 3.565 | 3.678 | 2.937 | 0.015 | −0.009 | 3, 3, 3 |
| Se 49 | 1.783 | 0.550 | 2.964 | 0.032 | +0.004 | 2, 2, 2 |
| Se 50 | 3.565 | 26.666 | 3.055 | 0.121 | +0.049 | 2, 2, 2 |
| Se 51 | 1.783 | 29.844 | 3.541 | 0.457 | +0.447 | 2, 2, 2 |
| Se 52 | 3.565 | 23.175 | 3.097 | 0.076 | −0.035 | 3, 3, 3 |
| Se 53 | 3.565 | 17.103 | 3.182 | 0.035 | +0.014 | 2, 2, 2 |
| Se 54 | 1.783 | 20.041 | 3.190 | 0.066 | +0.007 | 3, 3, 3 |
| Se 55 | 1.783 | 10.710 | 3.358 | 0.028 | +0.003 | 2, 2, 2 |
| Se 56 | 1.783 | 14.584 | 5.547 | 0.021 | −0.008 | 2, 2, 2 |
| Se 57 | 1.783 | 24.637 | 5.951 | 0.075 | −0.033 | 2, 2, 2 |
| Se 58 | 3.565 | 21.310 | 6.204 | 0.086 | −0.016 | 3, 3, 3 |
| Se 59 | 3.565 | 28.231 | 6.519 | 0.294 | +0.266 | 2, 1, 1 |
| Se 60 | 1.783 | 18.164 | 6.356 | 0.140 | +0.039 | 2, 2, 2 |

These are the cut slab's bonds that have an atom within 2 Å of the outermost ones, with the same pairs of atoms after relaxing.

| Bond | Count | Mean and range as cut (Å) | Relaxed (Å) |
| --- | --- | --- | --- |
| Si–O | 3 | 1.629 (1.62 to 1.64) | 1.628 (1.62 to 1.64) |
| Si–Se | 12 | 2.291 (2.23 to 2.33) | 2.289 (2.20 to 2.34) |
| Ti–Se | 18 | 2.559 (2.34 to 2.72) | 2.567 (2.36 to 2.72) |

The surface stress f is the face's pull on the crystal along it. VASP printed these stresses for the slab's lowest point and then for the crystal, where a negative one is tension. x and y are those of the coordinates above, in which the surface cell's edges are (3.565, 0.000) and (1.783, 32.511) Å.

```
  Direction    XX          YY          ZZ          XY          YZ          ZX
  in kB      -6.28075    -0.26743    -0.48828    -0.00000    -0.37691    -0.00000

  Direction    XX          YY          ZZ          XY          YZ          ZX
  in kB      -7.47055    -0.62519    -0.93308    -0.00000     0.03670     0.00000
```

With the slab's cell of 3168.2 Å³, and the 1435.6 Å³ that its atoms fill in the crystal, f = −0.01 (σ_slab V_slab − σ_crystal V_crystal)/2A in N/m. So f_xx = −0.01 × (−6.281 × 3168.2 − (−7.471) × 1435.6)/(2 × 115.91) = 0.40 N/m, and likewise f_yy = 0.00 and f_xy = 0.00. Its principal values are 0.00 and 0.40 N/m. A positive value means that the face would shrink, and each is the mean of the slab's two sides.

At point 1, one step from the lowest, the slab's stress was:

```
  Direction    XX          YY          ZZ          XY          YZ          ZX
  in kB      -6.24689    -0.52265    -0.66296    -0.00000    -0.47934    -0.00000
```

That step changes a principal value by at most 0.03 N/m.

The error bar of this face's principal stresses, in N/m, is 0.035 for the last step and 0.076 for the mesh, as tested on (001), which combine as √(0.035² + 0.076²) = 0.084. It leaves out the thickness and the held atoms.

By Tersoff and Hamann's rule, an STM's current follows the density of the states between the Fermi level and the bias, at the tip. The tip is set to follow the density that those states have on average 2.5 Å above the outermost atom, or 8 times their largest near 5 Å if that is more. From VASP's partial densities the program returned:

| States | Window on the slab's zero (eV) | Levels in it | Density followed (e/Å³) | Lowest and highest tip (Å) | Corrugation (Å) |
| --- | --- | --- | --- | --- | --- |
| filled | −1.84 to −1.34 | 10 | 9.85e−06 | −1.84 and 3.37 | at least 5.21 |
| empty | −1.34 to −0.84 | 11 | 1.05e−05 | −1.85 and 2.80 | at least 4.65 |

The tip is kept between −2.0 and 5 Å. An image that rests on few levels depends on the k-mesh. Narrow numerical spikes, at 8 grid points, were replaced by the median around them.

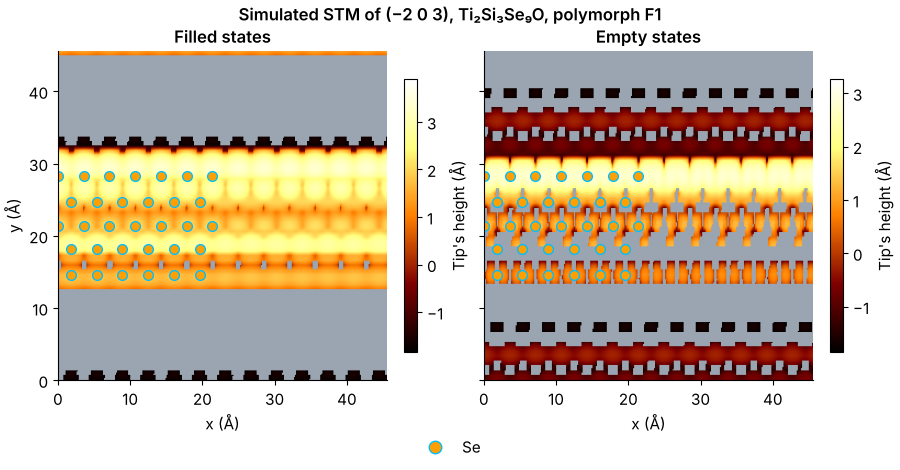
The (2 0 −3) slab's upper side, which is (−2 0 3), in a simulated constant-current STM, from its filled and empty states within 0.5 eV of the Fermi level. Heights are from the outermost atom, and the atoms within 1.2 Å of that are marked in the left half. In the grey areas the tip came within 1.5 Å of an atom, or within 0.15 Å of its lowest allowed height, before it reached that current, and gaps of under about 1 Å between such areas are grey too.

#### The (001) face

The slab has 30 atoms in 1 repeat of the crystal, and as cut is 25.9 Å thick between its outermost atoms, with 14.7 Å of vacuum. Its surface cell is 3.565 by 7.324 Å at 104.1°, with an area of 25.33 Å², and its k-mesh is 7×3×1. The cut breaks 1 Ti–Se bond in each surface cell. Its two sides differ, so a dipole correction is applied, and the energy is the mean of the two. The 16 atoms nearest the middle are held.

The crystal itself is calculated first, in a cell with the same surface vectors and a 7×3×1 mesh, so that errors of the mesh cancel. VASP printed:

```
  FREE ENERGIE OF THE ION-ELECTRON SYSTEM (eV)
  ---------------------------------------------------
  free  energy   TOTEN  =      -408.27111992 eV

  energy  without entropy=     -408.26966352  energy(sigma->0) =     -408.27039172

 POSITION                                       TOTAL-FORCE (eV/Angst)
 -----------------------------------------------------------------------------------
      1.78259      2.71526     17.87285         0.000000     -0.011011      0.015040
      1.78259      3.49758     15.39404        -0.000000      0.000465      0.007178
     -1.78259      5.39235     21.94599         0.000000     -0.029735     -0.008981
     -1.78259      4.14538     18.64609         0.000000     -0.020195     -0.013076
      1.78259      2.17281     16.32196        -0.000000      0.019980     -0.007377
      1.78258      4.03764     13.83037         0.000000     -0.018725      0.002286
     -0.00000      6.61096      5.09484         0.000000     -0.027474     -0.005924
     -0.00000      4.37584      2.09643        -0.000000      0.017558      0.004115
      1.78259      2.80965     10.14833         0.000000     -0.027819      0.002706
     -0.00000      1.09302      7.72451         0.000000      0.006257     -0.045738
     -1.78259      8.44254     27.07178         0.000000     -0.026727     -0.003932
     -0.00000      6.83000     24.56829         0.000000      0.001908     -0.050605
     -0.00000      6.84329     21.57575        -0.000000      0.031783     -0.020329
     -1.78259      3.44170     20.82665         0.000000     -0.002698     -0.002544
     -0.00000      5.46288     18.05923        -0.000000      0.019861      0.001465
     -1.78259      7.89703     15.95557         0.000000     -0.008554     -0.010170
     -0.00000      5.47927     13.59643        -0.000000      0.014271     -0.008430
      1.78259      2.17041     12.58094         0.000000     -0.003248     -0.001369
      0.00000      4.44654     10.20332        -0.000000      0.009082      0.007496
     -0.00000      0.76092     10.04145        -0.000000      0.017356      0.047914
      1.78259      2.79626      7.46407        -0.000000      0.025213      0.011543
     -0.00000      6.28627      7.33551         0.000000     -0.025408      0.018165
     -0.00000      0.88629      4.54644        -0.000000      0.038725     -0.018175
     -0.00000      4.48665      4.39268         0.000000     -0.019480     -0.002999
     -0.00000      6.43475      1.22937        -0.000000      0.022008      0.000964
      1.78259      3.00070      1.56566         0.000000     -0.032374     -0.017344
     -1.78259      2.99417     27.11342        -0.000000      0.024545      0.011945
     -0.00000      6.45271     26.88387        -0.000000      0.001386      0.047105
     -1.78259      8.54417     24.37678        -0.000000      0.029342      0.012119
     -1.78259      4.88933     24.13930         0.000000     -0.026291      0.026951
 -----------------------------------------------------------------------------------
    total drift:                                0.009890      0.003230      0.003211
```

Its 30 atoms have −408.2704 eV, or −13.60901 eV each, and its largest force is 0.051 eV/Å. Those leftover forces are taken off the slab's, and the work that they do is added back to its energy, so that only the face moves the atoms.

The slab's point 1:

```
       N       E                     dE             d eps       ncg     rms          rms(c)
DAV:   1    -0.193931042052E+04   -0.19393E+04   -0.67226E+03  5616   0.144E+02    0.947E+01
DAV:   2    -0.105908726290E+05   -0.86516E+04   -0.17129E+05  5804   0.905E+02    0.193E+02
DAV:   3    -0.228313473955E+04    0.83077E+04   -0.98270E+03  5568   0.537E+02    0.141E+02
DAV:   4     0.200645459073E+03    0.24838E+04   -0.56874E+03  5536   0.306E+02    0.850E+01
DAV:   5    -0.315315074930E+03   -0.51596E+03   -0.46247E+03  5688   0.355E+02    0.497E+01
DAV:   6    -0.462792431269E+03   -0.14748E+03   -0.93250E+02  5424   0.160E+02    0.446E+01
DAV:   7    -0.488734885562E+03   -0.25942E+02   -0.14662E+02  5520   0.716E+01    0.421E+01
DAV:   8    -0.492326030181E+03   -0.35911E+01   -0.44949E+01  5464   0.405E+01    0.419E+01
DAV:   9    -0.436605220981E+03    0.55721E+02   -0.75062E+01  5304   0.290E+01    0.282E+01
DAV:  10    -0.495867900016E+03   -0.59263E+02   -0.93159E+01  4992   0.387E+01    0.452E+01
DAV:  11    -0.493080853608E+03    0.27870E+01   -0.67285E+00  5040   0.984E+00    0.462E+01
DAV:  12    -0.494371418554E+03   -0.12906E+01   -0.83973E-01  5352   0.502E+00    0.462E+01
DAV:  13    -0.486370414289E+03    0.80010E+01   -0.15489E+00  4952   0.247E+00    0.439E+01
DAV:  14    -0.484172837561E+03    0.21976E+01   -0.39471E-01  5128   0.152E+00    0.432E+01
DAV:  15    -0.484507300368E+03   -0.33446E+00   -0.31171E-02  4848   0.735E-01    0.432E+01
DAV:  16    -0.483665201381E+03    0.84210E+00   -0.21321E-02  5112   0.815E-01    0.430E+01
DAV:  17    -0.484220850623E+03   -0.55565E+00   -0.90071E-03  4960   0.602E-01    0.431E+01
DAV:  18    -0.455474103509E+03    0.28747E+02   -0.22114E+01  5088   0.213E+01    0.397E+01
DAV:  19    -0.444093977776E+03    0.11380E+02   -0.86017E+00  4936   0.747E+00    0.333E+01
DAV:  20    -0.434135869262E+03    0.99581E+01   -0.56411E+00  5352   0.870E+00    0.273E+01
DAV:  21    -0.427123524654E+03    0.70123E+01   -0.58104E+00  4992   0.719E+00    0.232E+01
DAV:  22    -0.425179795269E+03    0.19437E+01   -0.12472E+00  4888   0.362E+00    0.224E+01
DAV:  23    -0.422388028551E+03    0.27918E+01   -0.21963E+00  5240   0.369E+00    0.210E+01
DAV:  24    -0.419261025189E+03    0.31270E+01   -0.11334E+00  4920   0.421E+00    0.195E+01
DAV:  25    -0.417454864768E+03    0.18062E+01   -0.84318E-01  5152   0.313E+00    0.182E+01
DAV:  26    -0.415856136668E+03    0.15987E+01   -0.19873E+00  5216   0.377E+00    0.170E+01
DAV:  27    -0.414357364699E+03    0.14988E+01   -0.74221E-01  5200   0.406E+00    0.158E+01
DAV:  28    -0.414146955691E+03    0.21041E+00   -0.52393E-01  5392   0.303E+00    0.161E+01
DAV:  29    -0.412947017392E+03    0.11999E+01   -0.53455E-01  5216   0.353E+00    0.146E+01
DAV:  30    -0.412186168144E+03    0.76085E+00   -0.43299E-01  5376   0.306E+00    0.135E+01
DAV:  31    -0.411643470718E+03    0.54270E+00   -0.10262E+00  5368   0.357E+00    0.121E+01
DAV:  32    -0.411384329256E+03    0.25914E+00   -0.29278E-01  5424   0.284E+00    0.113E+01
DAV:  33    -0.411753086748E+03   -0.36876E+00   -0.19374E-01  5120   0.138E+00    0.120E+01
DAV:  34    -0.411802863133E+03   -0.49776E-01   -0.23936E-02  5336   0.746E-01    0.120E+01
DAV:  35    -0.411842795729E+03   -0.39933E-01   -0.65495E-02  5192   0.124E+00    0.119E+01
DAV:  36    -0.411028307229E+03    0.81449E+00   -0.66362E-01  4568   0.288E+00    0.100E+01
DAV:  37    -0.410584078029E+03    0.44423E+00   -0.14097E-01  5392   0.205E+00    0.932E+00
DAV:  38    -0.410457944666E+03    0.12613E+00   -0.42369E-02  5184   0.926E-01    0.910E+00
DAV:  39    -0.410321583754E+03    0.13636E+00   -0.47661E-02  5224   0.108E+00    0.874E+00
DAV:  40    -0.409808994761E+03    0.51259E+00   -0.20632E-01  4704   0.221E+00    0.791E+00
DAV:  41    -0.409682560713E+03    0.12643E+00   -0.10400E-01  5360   0.170E+00    0.739E+00
DAV:  42    -0.409686827819E+03   -0.42671E-02   -0.35642E-02  5256   0.867E-01    0.726E+00
DAV:  43    -0.409587476692E+03    0.99351E-01   -0.94049E-03  5296   0.679E-01    0.708E+00
DAV:  44    -0.409429521782E+03    0.15795E+00   -0.52030E-02  4968   0.127E+00    0.669E+00
DAV:  45    -0.409194403680E+03    0.23512E+00   -0.90639E-02  5088   0.179E+00    0.611E+00
DAV:  46    -0.409195652920E+03   -0.12492E-02   -0.43456E-02  4800   0.914E-01    0.607E+00
DAV:  47    -0.409568377417E+03   -0.37272E+00   -0.28379E+00  4704   0.101E+01    0.666E+00
DAV:  48    -0.409613617128E+03   -0.45240E-01   -0.88589E-01  4784   0.362E+00    0.644E+00
DAV:  49    -0.409595385238E+03    0.18232E-01   -0.54300E-02  5712   0.149E+00    0.639E+00
DAV:  50    -0.409576165817E+03    0.19219E-01   -0.39484E-03  5520   0.462E-01    0.635E+00
DAV:  51    -0.409565194261E+03    0.10972E-01   -0.38643E-03  5216   0.319E-01    0.627E+00
DAV:  52    -0.410281927454E+03   -0.71673E+00   -0.57128E+00  5064   0.120E+01    0.819E+00
DAV:  53    -0.410465539548E+03   -0.18361E+00   -0.16978E+00  4768   0.495E+00    0.840E+00
DAV:  54    -0.409251022664E+03    0.12145E+01   -0.79575E-01  5384   0.339E+00    0.669E+00
DAV:  55    -0.408885384793E+03    0.36564E+00   -0.55054E-01  5112   0.332E+00    0.648E+00
DAV:  56    -0.408138382042E+03    0.74700E+00   -0.49251E-01  4920   0.346E+00    0.485E+00
DAV:  57    -0.407546904292E+03    0.59148E+00   -0.19173E+00  5016   0.701E+00    0.529E+00
DAV:  58    -0.407560208595E+03   -0.13304E-01   -0.80516E-01  4832   0.322E+00    0.511E+00
DAV:  59    -0.407552478321E+03    0.77303E-02   -0.35490E-02  5760   0.112E+00    0.501E+00
DAV:  60    -0.407596627885E+03   -0.44150E-01   -0.11443E-02  5376   0.973E-01    0.504E+00
DAV:  61    -0.408309940687E+03   -0.71331E+00   -0.60163E-01  5096   0.492E+00    0.952E+00
DAV:  62    -0.408897949620E+03   -0.58801E+00   -0.39634E-01  4744   0.291E+00    0.122E+01
DAV:  63    -0.408934574939E+03   -0.36625E-01   -0.57778E-02  4936   0.118E+00    0.124E+01
DAV:  64    -0.408900893544E+03    0.33681E-01   -0.45561E-03  5640   0.454E-01    0.123E+01
DAV:  65    -0.408901690456E+03   -0.79691E-03   -0.47867E-04  4848   0.115E-01    0.123E+01
DAV:  66    -0.408903594287E+03   -0.19038E-02   -0.21402E-04  5280   0.111E-01    0.123E+01
DAV:  67    -0.408114134741E+03    0.78946E+00   -0.86462E-01  5400   0.274E+00    0.831E+00
DAV:  68    -0.408144165943E+03   -0.30031E-01   -0.19852E-01  4408   0.153E+00    0.880E+00
DAV:  69    -0.408173993180E+03   -0.29827E-01   -0.14897E-02  5472   0.728E-01    0.906E+00
DAV:  70    -0.408003601732E+03    0.17039E+00   -0.70642E-02  5208   0.953E-01    0.747E+00
DAV:  71    -0.407899337764E+03    0.10426E+00   -0.11044E-01  5192   0.212E+00    0.578E+00
DAV:  72    -0.407716554264E+03    0.18278E+00   -0.11639E+00  5480   0.423E+00    0.469E+00
DAV:  73    -0.407630869152E+03    0.85685E-01   -0.17735E-01  4676   0.174E+00    0.436E+00
DAV:  74    -0.407640582301E+03   -0.97131E-02   -0.28945E-02  5584   0.901E-01    0.442E+00
DAV:  75    -0.407636235278E+03    0.43470E-02   -0.15638E-01  5556   0.184E+00    0.488E+00
DAV:  76    -0.408137130115E+03   -0.50089E+00   -0.13600E+00  5568   0.378E+00    0.579E+00
DAV:  77    -0.408203315908E+03   -0.66186E-01   -0.41022E-01  5320   0.286E+00    0.633E+00
DAV:  78    -0.408189796925E+03    0.13519E-01   -0.12140E-01  4960   0.239E+00    0.630E+00
DAV:  79    -0.408562989551E+03   -0.37319E+00   -0.42771E-01  5056   0.427E+00    0.702E+00
DAV:  80    -0.408274856347E+03    0.28813E+00   -0.54011E-01  5336   0.408E+00    0.649E+00
DAV:  81    -0.408225511744E+03    0.49345E-01   -0.18982E-01  4840   0.165E+00    0.635E+00
DAV:  82    -0.408067642085E+03    0.15787E+00   -0.47527E-02  5448   0.149E+00    0.591E+00
DAV:  83    -0.407712925017E+03    0.35472E+00   -0.61398E-02  5392   0.167E+00    0.549E+00
DAV:  84    -0.407387932045E+03    0.32499E+00   -0.53378E-01  5264   0.187E+00    0.530E+00
DAV:  85    -0.407403716451E+03   -0.15784E-01   -0.81343E-02  4816   0.103E+00    0.565E+00
DAV:  86    -0.407386937279E+03    0.16779E-01   -0.10355E-02  5168   0.514E-01    0.556E+00
DAV:  87    -0.407217758244E+03    0.16918E+00   -0.63275E-02  5440   0.144E+00    0.494E+00
DAV:  88    -0.407228475966E+03   -0.10718E-01   -0.20567E-02  5160   0.629E-01    0.489E+00
DAV:  89    -0.407232692583E+03   -0.42166E-02   -0.53508E-03  5464   0.405E-01    0.486E+00
DAV:  90    -0.407175246347E+03    0.57446E-01   -0.80353E-03  4936   0.453E-01    0.467E+00
DAV:  91    -0.407096000684E+03    0.79246E-01   -0.20149E-02  5176   0.794E-01    0.441E+00
DAV:  92    -0.406688347049E+03    0.40765E+00   -0.17007E+00  5016   0.755E+00    0.258E+00
DAV:  93    -0.406705016165E+03   -0.16669E-01   -0.61953E-01  4784   0.295E+00    0.255E+00
DAV:  94    -0.406702202229E+03    0.28139E-02   -0.47157E-02  5448   0.119E+00    0.239E+00
DAV:  95    -0.406639746527E+03    0.62456E-01   -0.28245E-01  5320   0.146E+00    0.206E+00
DAV:  96    -0.406606539899E+03    0.33207E-01   -0.29313E-02  4760   0.780E-01    0.137E+00
DAV:  97    -0.406677115647E+03   -0.70576E-01   -0.22208E-01  5288   0.201E+00    0.139E+00
DAV:  98    -0.406658107493E+03    0.19008E-01   -0.70387E-02  5240   0.115E+00    0.138E+00
DAV:  99    -0.406633209521E+03    0.24898E-01   -0.35371E-02  5336   0.997E-01    0.191E+00
DAV: 100    -0.406604321101E+03    0.28888E-01   -0.22718E-02  4656   0.703E-01    0.112E+00
DAV: 101    -0.406602034113E+03    0.22870E-02   -0.11003E-02  4976   0.463E-01    0.100E+00
DAV: 102    -0.406616436132E+03   -0.14402E-01   -0.21982E-01  5224   0.148E+00    0.162E+00
DAV: 103    -0.406577911181E+03    0.38525E-01   -0.37077E-02  4888   0.840E-01    0.880E-01
DAV: 104    -0.406582687812E+03   -0.47766E-02   -0.98811E-03  4512   0.468E-01    0.946E-01
DAV: 105    -0.406574659356E+03    0.80285E-02   -0.33118E-03  5328   0.261E-01    0.799E-01
DAV: 106    -0.406594560868E+03   -0.19902E-01   -0.13745E-01  5328   0.593E-01    0.158E+00
DAV: 107    -0.406574681431E+03    0.19879E-01   -0.31640E-02  4760   0.571E-01    0.134E+00
DAV: 108    -0.406563466254E+03    0.11215E-01   -0.13877E-02  5352   0.490E-01    0.721E-01
DAV: 109    -0.406568212770E+03   -0.47465E-02   -0.16189E-02  4632   0.297E-01    0.442E-01
DAV: 110    -0.406570398181E+03   -0.21854E-02   -0.29037E-02  4864   0.317E-01    0.293E-01
DAV: 111    -0.406571455745E+03   -0.10576E-02   -0.21034E-03  4672   0.238E-01    0.385E-01
DAV: 112    -0.406574076361E+03   -0.26206E-02   -0.54634E-03  5176   0.265E-01    0.792E-01
DAV: 113    -0.406570023895E+03    0.40525E-02   -0.18804E-03  4128   0.144E-01    0.723E-01
DAV: 114    -0.406568781083E+03    0.12428E-02   -0.10886E-03  4616   0.758E-02    0.572E-01
DAV: 115    -0.406570257113E+03   -0.14760E-02   -0.26809E-03  4992   0.125E-01    0.602E-01
DAV: 116    -0.406569011907E+03    0.12452E-02   -0.47341E-04  5104   0.961E-02    0.400E-01
DAV: 117    -0.406570400347E+03   -0.13884E-02   -0.48517E-04  5008   0.145E-01    0.460E-01
DAV: 118    -0.406569811828E+03    0.58852E-03   -0.39159E-03  5184   0.998E-02    0.349E-01
DAV: 119    -0.406569715010E+03    0.96818E-04   -0.84304E-04  4368   0.862E-02    0.312E-01
DAV: 120    -0.406569294448E+03    0.42056E-03   -0.28875E-04  4896   0.587E-02    0.214E-01
DAV: 121    -0.406569396441E+03   -0.10199E-03   -0.17860E-04  4464   0.514E-02    0.148E-01
DAV: 122    -0.406569439996E+03   -0.43555E-04   -0.11865E-04  3008   0.514E-02    0.781E-02
DAV: 123    -0.406569568510E+03   -0.12851E-03   -0.20836E-04  3688   0.489E-02    0.834E-02
DAV: 124    -0.406569505339E+03    0.63171E-04   -0.44066E-05  2880   0.387E-02    0.499E-02
DAV: 125    -0.406569491533E+03    0.13806E-04   -0.34923E-05  2568   0.303E-02    0.439E-02
DAV: 126    -0.406569465683E+03    0.25850E-04   -0.31508E-05  2208   0.347E-02    0.292E-02
DAV: 127    -0.406569455949E+03    0.97344E-05   -0.20807E-05  2696   0.310E-02    0.225E-02
DAV: 128    -0.406569452364E+03    0.35844E-05   -0.13053E-05  1968   0.310E-02
   1 F= -.40656945E+03 E0= -.40656551E+03  d E =-.788499E-02

  FREE ENERGIE OF THE ION-ELECTRON SYSTEM (eV)
  ---------------------------------------------------
  free  energy   TOTEN  =      -406.56945236 eV

  energy  without entropy=     -406.56156737  energy(sigma->0) =     -406.56550987

 dipolmoment           0.000000      0.000000     -0.185409 electrons x Angstroem

 POSITION                                       TOTAL-FORCE (eV/Angst)
 -----------------------------------------------------------------------------------
      1.78259      3.49758     21.51468         0.000000     -0.024309      0.064870
      1.78259      2.71526     23.99348        -0.000000      0.023280      0.083058
     -0.00000      5.28111      7.92548         0.000000     -0.122634      0.154275
     -0.00000      6.73840     11.22800         0.000000     -0.013962      0.027119
      1.78259      4.03764     19.95100        -0.000000      0.021952      0.002723
      1.78259      2.17281     22.44259        -0.000000      0.022190     -0.064354
      1.78259      4.14538     24.76673        -0.000000      0.019705     -0.057633
      1.78259      5.35392     28.11602        -0.000000      0.047076      0.217082
     -0.00000      1.09302     13.84515         0.000000     -0.018837     -0.369996
      1.78259      2.80965     16.26896         0.000000     -0.004638     -0.364272
     -0.00000      6.74362     30.72394         0.000000     -0.141807     -0.349209
     -0.00000      1.34382     32.95111         0.000000     -0.353874     -0.100834
      1.78259      0.34634      7.50178         0.000000     -0.063667      0.046111
      1.78259      4.05470      7.11197        -0.000000      0.091636     -0.104742
     -0.00000      4.74999     10.22857        -0.000000      0.023952     -0.120754
     -0.00000      1.09019     10.89175        -0.000000      0.011642     -0.065935
     -0.00000      6.28627     13.45614         0.000000     -0.074593     -0.008413
      1.78259      2.79626     13.58470        -0.000000      0.217863      0.207975
     -0.00000      0.76092     16.16208         0.000000     -0.013604      0.314605
     -0.00000      4.44654     16.32395        -0.000000      0.001529      0.030528
      1.78259      2.17041     18.70157         0.000000     -0.059819      0.218543
     -0.00000      5.47927     19.71706        -0.000000      0.007896     -0.000332
     -0.00000      0.79328     22.07620         0.000000     -0.011408     -0.005452
     -0.00000      5.46288     24.17986        -0.000000      0.035551      0.048350
      1.78259      3.44170     26.94728         0.000000     -0.150418      0.013980
     -0.00000      6.82433     27.79454        -0.000000      0.001288      0.010141
      1.78259      4.84075     30.32050         0.000000     -0.106849     -0.016309
     -0.00000      1.46408     30.49895        -0.000000      0.305843      0.140996
     -0.00000      6.48801     33.10565        -0.000000      0.180009      0.094068
      1.78259      2.80735     33.70675        -0.000000      0.149008     -0.046191
 -----------------------------------------------------------------------------------
    total drift:                                0.012535     -0.001125     -0.017369
```

The slab's point 2, which is its lowest:

```
       N       E                     dE             d eps       ncg     rms          rms(c)
DAV:   1    -0.398500911890E+03   -0.39850E+03   -0.52796E+02  4460   0.170E+02    0.686E+00
DAV:   2    -0.417871651364E+03   -0.19371E+02   -0.77117E+01  5200   0.382E+01    0.295E+01
DAV:   3    -0.407030952638E+03    0.10841E+02   -0.45465E+01  5144   0.202E+01    0.363E+00
DAV:   4    -0.406749740858E+03    0.28121E+00   -0.11877E+00  4512   0.627E+00    0.239E+00
DAV:   5    -0.406650452277E+03    0.99289E-01   -0.18307E-01  5120   0.302E+00    0.190E+00
DAV:   6    -0.406623324956E+03    0.27127E-01   -0.10261E-01  4736   0.141E+00    0.154E+00
DAV:   7    -0.406609817582E+03    0.13507E-01   -0.31983E-02  5032   0.906E-01    0.126E+00
DAV:   8    -0.406672198540E+03   -0.62381E-01   -0.45560E-01  4992   0.152E+00    0.117E+00
DAV:   9    -0.406655242059E+03    0.16956E-01   -0.48419E-02  4512   0.738E-01    0.116E+00
DAV:  10    -0.406630022005E+03    0.25220E-01   -0.18475E-02  5288   0.485E-01    0.992E-01
DAV:  11    -0.406639577674E+03   -0.95557E-02   -0.38087E-01  5032   0.700E-01    0.603E-01
DAV:  12    -0.406649318625E+03   -0.97410E-02   -0.22362E-02  4424   0.688E-01    0.709E-01
DAV:  13    -0.406630751091E+03    0.18568E-01   -0.13398E-02  4528   0.395E-01    0.481E-01
DAV:  14    -0.406628680041E+03    0.20710E-02   -0.12289E-02  4488   0.298E-01    0.217E-01
DAV:  15    -0.406636862010E+03   -0.81820E-02   -0.35497E-02  4680   0.268E-01    0.845E-01
DAV:  16    -0.406625468054E+03    0.11394E-01   -0.62083E-02  4184   0.297E-01    0.154E-01
DAV:  17    -0.406629773243E+03   -0.43052E-02   -0.35604E-03  3740   0.169E-01    0.241E-01
DAV:  18    -0.406628951737E+03    0.82151E-03   -0.58039E-04  4376   0.120E-01    0.180E-01
DAV:  19    -0.406628763983E+03    0.18775E-03   -0.17297E-03  4268   0.103E-01    0.100E-01
DAV:  20    -0.406628768481E+03   -0.44983E-05   -0.37336E-04  3696   0.566E-02    0.313E-02
DAV:  21    -0.406628827940E+03   -0.59459E-04   -0.95144E-05  3448   0.341E-02    0.265E-02
DAV:  22    -0.406628828300E+03   -0.35984E-06   -0.13624E-05  2536   0.188E-02
   1 F= -.40662883E+03 E0= -.40662516E+03  d E =-.733971E-02

  FREE ENERGIE OF THE ION-ELECTRON SYSTEM (eV)
  ---------------------------------------------------
  free  energy   TOTEN  =      -406.62882830 eV

  energy  without entropy=     -406.62148859  energy(sigma->0) =     -406.62515845

 dipolmoment           0.000000      0.000000     -0.176555 electrons x Angstroem

 POSITION                                       TOTAL-FORCE (eV/Angst)
 -----------------------------------------------------------------------------------
      1.78259      3.49758     21.51468         0.000000     -0.024705      0.068844
      1.78259      2.71526     23.99348        -0.000000      0.021208      0.076357
     -0.00000      5.25611      7.94464         0.000000     -0.051788      0.035270
     -0.00000      6.71879     11.22456         0.000000     -0.042210     -0.021672
      1.78259      4.03764     19.95100        -0.000000      0.026759      0.006953
      1.78259      2.17281     22.44259        -0.000000      0.023234     -0.061692
      1.78259      4.14538     24.76673        -0.000000      0.002904     -0.033757
      1.78259      5.36233     28.11350         0.000000     -0.041583     -0.027907
     -0.00000      1.09302     13.84515         0.000000     -0.024352     -0.401655
      1.78259      2.80965     16.26896         0.000000     -0.001002     -0.368353
     -0.00000      6.81309     30.58554        -0.000000      0.029968     -0.065681
     -0.00000      1.40408     32.82469        -0.000000      0.018714     -0.018252
      1.78259      0.33105      7.56179        -0.000000      0.016556      0.000284
      1.78259      4.08344      7.05735        -0.000000      0.020732     -0.010043
     -0.00000      4.72112     10.22764        -0.000000      0.001941     -0.015414
     -0.00000      1.06626     10.87901        -0.000000      0.032700     -0.009671
     -0.00000      6.28627     13.45614         0.000000     -0.105505     -0.006377
      1.78259      2.79626     13.58470        -0.000000      0.207509      0.185890
     -0.00000      0.76092     16.16208         0.000000     -0.017555      0.309947
     -0.00000      4.44654     16.32395        -0.000000      0.000605      0.029950
      1.78259      2.17041     18.70157         0.000000     -0.066927      0.218618
     -0.00000      5.47927     19.71706        -0.000000      0.008377      0.000353
     -0.00000      0.79328     22.07620         0.000000     -0.011329     -0.002043
     -0.00000      5.46288     24.17986        -0.000000      0.037365      0.035471
      1.78259      3.44170     26.94728         0.000000     -0.097596      0.019959
     -0.00000      6.82736     27.75156        -0.000000      0.042465     -0.021951
      1.78259      4.87758     30.30537         0.000000     -0.006570      0.066840
     -0.00000      1.57245     30.39248        -0.000000      0.005339     -0.013004
     -0.00000      6.59690     32.99306         0.000000     -0.012576      0.045446
      1.78259      2.92362     33.51244        -0.000000      0.007322     -0.022709
 -----------------------------------------------------------------------------------
    total drift:                                0.012659      0.000638      0.011233
```

For each point the relaxation's driver returned the following. Its force is the largest on a free atom, after the crystal's are taken off.

| Point | Energy (eV) | Work added back (eV) | Largest force (eV/Å) | Surface energy (J/m²) | Expected further fall (J/m²) | Electronic cycles |
| --- | --- | --- | --- | --- | --- | --- |
| 1 | −406.5655 | 0.0062 | 0.344 | 0.5412 | 0.0151 | 128 |
| 2 | −406.6252 | 0.0099 | 0.056 | 0.5235 | 0.0015 | 22 |

At the lowest point, γ = (E_slab + W − N e_crystal)/2A = (−406.6252 + (0.0099) − 30 × (−13.60901))/(2 × 25.33) = 0.03268 eV/Å², or 0.524 J/m². PET-MAD gave 0.496. The largest force on a held atom is 0.40 eV/Å. The relaxation ends here, since a further step is expected to gain under 0.004 J/m².

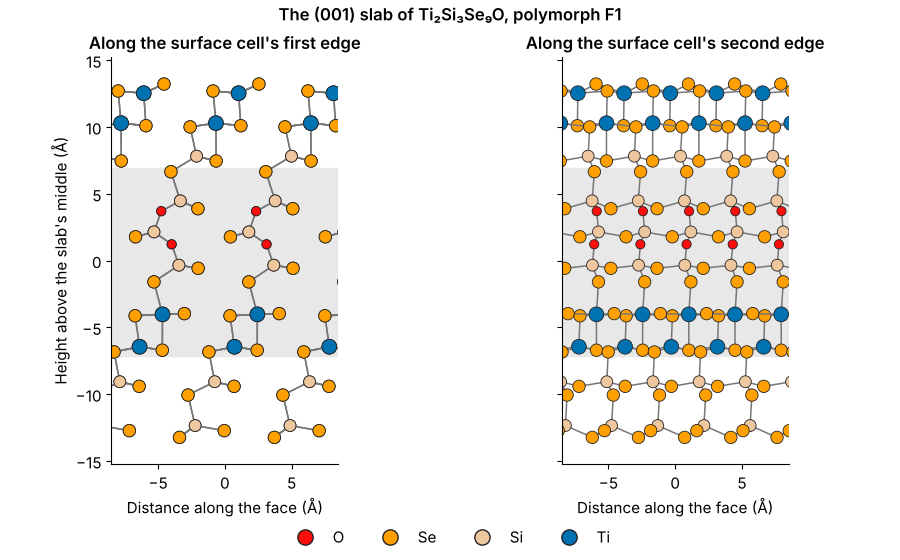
The (001) slab at its lowest point in DFT, seen edge on from two directions, with vacuum above and below. The grey band spans the atoms that were held where the crystal has them.

To test the thickness, the same cut is relaxed in PET-MAD with more repeats and a deeper skin of free atoms, in the cut's own symmetry. It returned:

| Atoms | Thickness (Å) | Energy (eV) | Crystal's energy per atom (eV) | γ (J/m²) |
| --- | --- | --- | --- | --- |
| 30 | 25.88 | −176.7902 | −5.945237 | 0.4956 |
| 60 | 54.23 | −355.1523 | −5.945237 | 0.4940 |
| 90 | 82.57 | −533.5191 | −5.945237 | 0.4910 |

To test the mesh, the first point is run again on 9×5×1, with the crystal on 9×5×2. The crystal's energy and then the slab's:

```
  FREE ENERGIE OF THE ION-ELECTRON SYSTEM (eV)
  ---------------------------------------------------
  free  energy   TOTEN  =      -408.28350757 eV

  energy  without entropy=     -408.28230439  energy(sigma->0) =     -408.28290598

  FREE ENERGIE OF THE ION-ELECTRON SYSTEM (eV)
  ---------------------------------------------------
  free  energy   TOTEN  =      -406.61545648 eV

  energy  without entropy=     -406.60951983  energy(sigma->0) =     -406.61248816
```

With 0.0052 eV of work added back, they give 0.5300 J/m² against 0.5412, a change of −0.0112.

Once relaxed it has Se outermost. The atom that moved most is Se 14, by 1.25 Å. The atoms are numbered in the order of VASP's output. In the table x and y lie in the face and z is the height above the slab's middle, all in Å. The move is from the atom's place in the crystal, and a positive outward move is away from the middle. Neighbours are counted out to the bonds' cutoffs.

| Atom | x | y | z | Move | Outward | Neighbours in the crystal, as cut and relaxed |
| --- | --- | --- | --- | --- | --- | --- |
| O 1 | 1.783 | 3.498 | 1.223 | held |  | 2, 2, 2 |
| O 2 | 1.783 | 2.715 | 3.701 | held |  | 2, 2, 2 |
| Si 3 | 0.000 | 5.256 | −12.347 | 0.921 | +0.272 | 4, 4, 4 |
| Si 4 | 0.000 | 6.719 | −9.067 | 0.108 | −0.009 | 4, 4, 4 |
| Si 5 | 1.783 | 4.038 | −0.341 | held |  | 4, 4, 4 |
| Si 6 | 1.783 | 2.173 | 2.151 | held |  | 4, 4, 4 |
| Si 7 | 1.783 | 4.145 | 4.475 | held |  | 4, 4, 4 |
| Si 8 | 1.783 | 5.362 | 7.821 | 0.056 | +0.047 | 4, 4, 4 |
| Ti 9 | 0.000 | 1.093 | −6.447 | held |  | 5, 5, 5 |
| Ti 10 | 1.783 | 2.810 | −4.023 | held |  | 6, 6, 6 |
| Ti 11 | 0.000 | 6.813 | 10.294 | 0.105 | −0.103 | 5, 5, 6 |
| Ti 12 | 0.000 | 1.404 | 12.533 | 0.373 | −0.368 | 6, 5, 5 |
| Se 13 | 0.000 | 7.435 | −12.730 | 1.022 | −0.212 | 2, 1, 1 |
| Se 14 | 1.783 | 4.083 | −13.235 | 1.252 | +0.629 | 2, 2, 2 |
| Se 15 | 0.000 | 4.721 | −10.064 | 0.370 | +0.286 | 2, 2, 2 |
| Se 16 | 0.000 | 1.066 | −9.413 | 0.278 | −0.212 | 2, 2, 2 |
| Se 17 | 0.000 | 6.286 | −6.836 | held |  | 3, 3, 3 |
| Se 18 | 1.783 | 2.796 | −6.707 | held |  | 3, 3, 3 |
| Se 19 | 0.000 | 0.761 | −4.130 | held |  | 3, 3, 3 |
| Se 20 | 0.000 | 4.447 | −3.968 | held |  | 2, 2, 2 |
| Se 21 | 1.783 | 2.170 | −1.590 | held |  | 2, 2, 2 |
| Se 22 | 0.000 | 5.479 | −0.575 | held |  | 2, 2, 2 |
| Se 23 | 0.000 | 0.793 | 1.784 | held |  | 2, 2, 2 |
| Se 24 | 0.000 | 5.463 | 3.888 | held |  | 2, 2, 2 |
| Se 25 | 1.783 | 3.442 | 6.655 | held |  | 2, 2, 2 |
| Se 26 | 0.000 | 6.827 | 7.460 | 0.057 | +0.055 | 2, 2, 3 |
| Se 27 | 1.783 | 4.878 | 10.013 | 0.047 | +0.045 | 3, 3, 3 |
| Se 28 | 0.000 | 1.572 | 10.100 | 0.169 | −0.105 | 3, 3, 3 |
| Se 29 | 0.000 | 6.597 | 12.701 | 0.145 | −0.011 | 3, 3, 3 |
| Se 30 | 1.783 | 2.924 | 13.220 | 0.287 | +0.278 | 2, 2, 2 |

These are the cut slab's bonds that have an atom within 2 Å of the outermost ones, with the same pairs of atoms after relaxing.

| Bond | Count | Mean and range as cut (Å) | Relaxed (Å) |
| --- | --- | --- | --- |
| Si–Se | 4 | 2.290 (2.23 to 2.31) | 2.295 (2.21 to 2.34) |
| Ti–Se | 6 | 2.544 (2.35 to 2.70) | 2.496 (2.42 to 2.62) |

The surface stress f is the face's pull on the crystal along it. VASP printed these stresses for the slab's lowest point and then for the crystal, where a negative one is tension. x and y are those of the coordinates above, in which the surface cell's edges are (3.565, 0.000) and (−1.783, 7.104) Å.

```
  Direction    XX          YY          ZZ          XY          YZ          ZX
  in kB     -14.04581    -1.20062     0.36200     0.00000    -0.08405     0.00000

  Direction    XX          YY          ZZ          XY          YZ          ZX
  in kB      -7.45061    -0.83365    -0.83231     0.00000     0.12008     0.00000
```

With the slab's cell of 1027.8 Å³, and the 717.8 Å³ that its atoms fill in the crystal, f = −0.01 (σ_slab V_slab − σ_crystal V_crystal)/2A in N/m. So f_xx = −0.01 × (−14.046 × 1027.8 − (−7.451) × 717.8)/(2 × 25.33) = 1.79 N/m, and likewise f_yy = 0.13 and f_xy = 0.00. Its principal values are 0.13 and 1.79 N/m. A positive value means that the face would shrink, and each is the mean of the slab's two sides.

At point 1, one step from the lowest, the slab's stress was:

```
  Direction    XX          YY          ZZ          XY          YZ          ZX
  in kB     -13.79954    -0.90100    -1.02745     0.00000     0.48840    -0.00000
```

That step changes a principal value by at most 0.06 N/m.

At the starting geometry the slab's stress and the crystal's on the finer mesh were:

```
  Direction    XX          YY          ZZ          XY          YZ          ZX
  in kB     -14.44054    -0.70782    -0.64496     0.00000     0.39466    -0.00000

  Direction    XX          YY          ZZ          XY          YZ          ZX
  in kB      -7.83231    -0.83086    -0.83063     0.00000     0.12058     0.00000
```

There f_xx, f_yy and f_xy are 1.74, 0.06 and 0.00 N/m on the usual mesh, and 1.82, 0.03 and 0.00 on the finer. The largest change of a principal value is 0.08 N/m.

The error bar of this face's principal stresses, in N/m, is 0.061 for the last step and 0.076 for the mesh, which combine as √(0.061² + 0.076²) = 0.097. It leaves out the thickness and the held atoms.

By Tersoff and Hamann's rule, an STM's current follows the density of the states between the Fermi level and the bias, at the tip. The tip is set to follow the density that those states have on average 2.5 Å above the outermost atom, or 8 times their largest near 5 Å if that is more. From VASP's partial densities the program returned:

| States | Window on the slab's zero (eV) | Levels in it | Density followed (e/Å³) | Lowest and highest tip (Å) | Corrugation (Å) |
| --- | --- | --- | --- | --- | --- |
| filled | 0.11 to 0.61 | 19 | 1.34e−05 | 0.31 and 2.96 | 2.65 |
| empty | 0.61 to 1.11 | 24 | 1.32e−04 | 1.05 and 2.95 | 1.90 |

The tip is kept between −2.0 and 5 Å. An image that rests on few levels depends on the k-mesh.

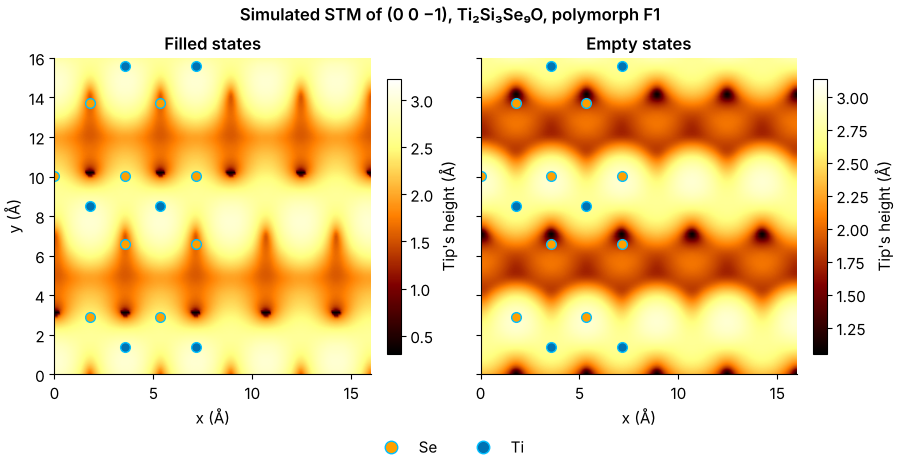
The (001) slab's upper side, which is (0 0 −1), in a simulated constant-current STM, from its filled and empty states within 0.5 eV of the Fermi level. Heights are from the outermost atom, and the atoms within 1.2 Å of that are marked in the left half.

### What the slabs give

| Face | DFT (J/m²) | PET-MAD (J/m²) | Ratio | 2γ in DFT (meV/Å²) |
| --- | --- | --- | --- | --- |
| (1 0 −1) | 0.137 | 0.162 | 0.84 | 17.1 |
| (2 0 −3) | 0.219 | 0.242 | 0.90 | 27.3 |
| (001) | 0.524 | 0.496 | 1.06 | 65.4 |

The errors of (1 0 −1) in J/m² are 0.000 for further relaxation, 0.002 for the thickness and 0.011 for the mesh, which combine as √(0.000² + 0.002² + 0.011²) = 0.011. The errors of (2 0 −3) in J/m² are 0.000 for further relaxation, 0.002 for the thickness and 0.011 for the mesh, which combine as √(0.000² + 0.002² + 0.011²) = 0.011. The errors of (001) in J/m² are 0.001 for further relaxation, 0.005 for the thickness and 0.011 for the mesh, which combine as √(0.001² + 0.005² + 0.011²) = 0.012. The mesh's was found on (001), and is taken for every face. The error bars cover further relaxation, the thickness and the mesh. They don't cover the functional's own error.

The least work that parts the crystal along (1 0 −1) is that of making two faces, 2γ = 0.274 J/m². A real crack takes more. Since that cut breaks no bond of the first shells, it is also the energy of peeling thick flakes apart there.

### Result

Of the 3 faces calculated in r²SCAN+rVV10, the lowest is (1 0 −1) at 0.14 ± 0.01 J/m², with Se outermost. Its cut breaks no bond of the crystal's first shells. Making two such faces takes 2γ = 0.27 J/m², or 17 meV/Å². Next come (2 0 −3) at 0.22 ± 0.01 and (001) at 0.52 ± 0.01 J/m². PET-MAD gives 0.16, 0.24 and 0.50 for these. The error bars cover further relaxation, the thickness and the mesh. They don't cover the functional's own error. In PET-MAD the 12 faces run from 0.16 to 0.96 J/m².

By PET-MAD's energies the equilibrium crystal has the most area on (1 0 −1) (60% of its area), (001) (20%) and (010) (13%), with a mean of 0.32 J/m².

### Limits

The faces are clean, in vacuum and at 0 K, and have the crystal's own composition. A rearrangement that one shake missed, a reconstruction in a larger cell, another termination or adsorbed molecules could lower them. The two sides of (1 0 −1) differ, so its energy is their mean. The two sides of (2 0 −3) differ, so its energy is their mean. The two sides of (001) differ, so its energy is their mean. In PET-MAD an atom moves over 2 Å on (2 0 −5), (201), (101) and (4 0 −1), which may be a reaction. DFT didn't check that, and the ranking depends on it.

Further known sources of error: forms, sites, paths or phases that the search missed.

## Adsorption of small molecules on Ti₂Si₃Se₉O, polymorph F1

### Set-up

The slabs are cut from polymorph F1, in its state F1-1, as DFT relaxed it. Its indices are those of the surface energies.

The adsorption energy is E = E_both − E_slab − E_molecule, which is negative where the molecule binds. It bears on how the crystal takes to air, and on its use as a sensor or a catalyst.

The face is (0 0 −1), on its best cut. It is the upper side of the (001) slab, whose other side differs and isn't searched. It is in a slab of 60 atoms whose surface cell is 7.13 by 7.32 Å at 104.1°, with one molecule in it. The sites are searched in PET-MAD, an open machine-learned potential trained on r²SCAN, with the D3 dispersion correction added. In each try the molecule is turned at random, lowered at a random place until it touches, and relaxed together with 12 of the slab's atoms. Those over 4 Å under the top are held. Water is also started split, as OH and H. A molecule counts as split if its own bonds have changed. After each try the molecule is taken away and the face relaxed again. If that lies over 0.05 eV under the clean face, the molecule has also set off a change of the face, and E_slab is the changed face's energy. A try doesn't count if it gains over 6 eV, if it only swaps an H with the slab, or if the molecule or a piece of it ends over 4.5 Å from the slab.

### The search

PET-MAD returned −353.6233 eV for the clean slab, and the following for the molecules alone.

| Molecule | Energy (eV) | Bonds (Å) |
| --- | --- | --- |
| H₂O | −15.3019 | O–H 0.96, O–H 0.96 |
| CO₂ | −24.7570 | C–O 1.16, C–O 1.16 |
| CO | −16.0395 | O–C 1.13 |
| NH₃ | −20.7768 | N–H 1.01, N–H 1.01, N–H 1.01 |

#### H₂O

The contacts are the shortest distance from each of the molecule's elements to the slab, and name the molecule's atom first. The height is its mean above the face's outermost atom.

| Started | Ended | Energy (eV) | E_slab (eV) | Adsorption energy (eV) | Its bonds (Å) | Closest contacts (Å) | Height (Å) | Face's largest move (Å) | Counts |
| --- | --- | --- | --- | --- | --- | --- | --- | --- | --- |
| whole | whole | −369.8414 | −353.6233 | −0.916 | O–H 0.97, O–H 0.97 | O–Ti 2.19, H–Ti 2.62 | 1.70 | 0.28 | yes |
| split | whole | −369.8412 | −353.6233 | −0.916 | O–H 0.97, O–H 0.97 | O–Ti 2.18, H–Ti 2.63 | 1.69 | 0.24 | yes |
| whole | whole | −369.8406 | −353.6233 | −0.915 | O–H 0.97, O–H 0.97 | O–Ti 2.18, H–Ti 2.65 | 1.67 | 0.28 | yes |
| whole | whole | −369.8404 | −353.6233 | −0.915 | O–H 0.97, O–H 0.97 | O–Ti 2.19, H–Ti 2.63 | 1.67 | 0.30 | yes |
| whole | whole | −369.8337 | −353.6233 | −0.908 | O–H 0.97, O–H 0.97 | O–Ti 2.19, H–Ti 2.64 | 1.68 | 0.31 | yes |
| whole | whole | −369.8260 | −353.6233 | −0.901 | O–H 0.97, O–H 0.97 | O–Ti 2.20, H–Ti 2.62 | 1.90 | 0.22 | yes |
| whole | whole | −369.8237 | −353.6233 | −0.898 | O–H 0.97, O–H 0.97 | O–Ti 2.20, H–Ti 2.62 | 1.91 | 0.20 | yes |
| whole | whole | −369.8221 | −353.6233 | −0.897 | O–H 0.97, O–H 0.97 | O–Ti 2.20, H–Ti 2.62 | 1.87 | 0.28 | yes |
| whole | whole | −369.8195 | −353.6233 | −0.894 | O–H 0.97, O–H 0.97 | O–Ti 2.20, H–Ti 2.62 | 1.85 | 0.23 | yes |
| whole | whole | −369.8188 | −353.6233 | −0.894 | O–H 0.97, O–H 0.97 | O–Ti 2.19, H–Ti 2.65 | 1.86 | 0.21 | yes |
| whole | whole | −369.8021 | −353.6233 | −0.877 | O–H 0.97, O–H 0.97 | O–Ti 2.18, H–Se 2.63 | 1.69 | 0.30 | yes |
| split | split | −369.5783 | −353.6233 | −0.653 | O–H 0.96 | H–Se 1.47, O–Ti 1.79 | 1.58 | 0.71 | yes |
| split | split | −369.5765 | −353.6233 | −0.651 | O–H 0.96 | H–Se 1.46, O–Ti 1.79 | 1.58 | 0.70 | yes |
| split | split | −369.5677 | −353.6233 | −0.642 | O–H 0.96 | H–Se 1.47, O–Ti 1.79 | 1.63 | 0.68 | yes |
| split | split | −369.5625 | −353.6233 | −0.637 | O–H 0.96 | H–Se 1.46, O–Ti 1.80 | 1.63 | 0.66 | yes |
| split | split | −369.5616 | −353.6233 | −0.636 | O–H 0.96 | H–Se 1.46, O–Ti 1.80 | 1.64 | 0.65 | yes |
| split | split | −369.5610 | −353.6233 | −0.636 | O–H 0.96 | H–Se 1.47, O–Ti 1.79 | 1.67 | 0.66 | yes |
| whole | whole | −369.1406 | −353.6233 | −0.215 | O–H 0.96, O–H 0.96 | H–Se 2.57, O–Se 3.32 | 2.08 | 0.10 | yes |
| whole | whole | −369.1038 | −353.6233 | −0.179 | O–H 0.96, O–H 0.96 | H–Se 2.67, O–Se 3.62 | 2.61 | 0.03 | yes |
| whole | whole | −369.0474 | −353.6233 | −0.122 | O–H 0.96, O–H 0.96 | H–Se 2.57, O–Se 3.53 | 3.03 | 0.03 | yes |
| whole | whole | −369.0397 | −353.6233 | −0.115 | O–H 0.96, O–H 0.96 | H–Se 2.87, O–Se 3.48 | 2.44 | 0.09 | yes |
| split | split | −369.0056 | −353.6233 | −0.080 | O–H 0.96 | H–Ti 1.72, O–Ti 1.77 | 1.69 | 0.71 | yes |
| split | split | −368.7426 | −353.6233 | 0.183 | O–H 0.96 | H–Se 1.51, O–Ti 1.80 | 1.26 | 0.69 | yes |
| split | split | −368.5579 | −353.6233 | 0.367 | O–H 0.96 | H–Ti 1.68, O–Ti 1.79 | 0.83 | 0.74 | yes |
| split | split | −366.4660 | −353.6233 | 2.459 | O–H 0.98 | H–Ti 1.70, O–Se 1.81 | 0.72 | 0.31 | yes |
| split | split | −366.4482 | −353.6233 | 2.477 | O–H 0.97 | H–Ti 1.72, O–Se 1.84 | 0.96 | 0.30 | yes |
| split | split | −366.4447 | −353.6233 | 2.480 | O–H 0.97 | H–Ti 1.72, O–Se 1.84 | 1.05 | 0.31 | yes |
| split | split | −366.4432 | −353.6233 | 2.482 | O–H 0.97 | H–Ti 1.72, O–Se 1.84 | 1.06 | 0.32 | yes |

#### CO₂

| Started | Ended | Energy (eV) | E_slab (eV) | Adsorption energy (eV) | Its bonds (Å) | Closest contacts (Å) | Height (Å) | Face's largest move (Å) | Counts |
| --- | --- | --- | --- | --- | --- | --- | --- | --- | --- |
| whole | whole | −378.9711 | −353.6233 | −0.591 | C–O 1.15, C–O 1.17 | O–Ti 2.36, C–Ti 3.21 | 2.39 | 0.23 | yes |
| whole | whole | −378.9697 | −353.6233 | −0.589 | C–O 1.15, C–O 1.17 | O–Ti 2.34, C–Ti 3.28 | 2.34 | 0.23 | yes |
| whole | whole | −378.9680 | −353.6233 | −0.588 | C–O 1.15, C–O 1.17 | O–Ti 2.31, C–Ti 3.29 | 2.44 | 0.20 | yes |
| whole | whole | −378.9621 | −353.6233 | −0.582 | C–O 1.15, C–O 1.17 | O–Ti 2.34, C–Se 3.24 | 2.45 | 0.18 | yes |
| whole | whole | −378.9534 | −353.6233 | −0.573 | C–O 1.15, C–O 1.17 | O–Ti 2.33, C–Ti 3.20 | 2.59 | 0.18 | yes |
| whole | whole | −378.9425 | −353.6233 | −0.562 | C–O 1.15, C–O 1.17 | O–Ti 2.32, C–Ti 3.19 | 2.62 | 0.17 | yes |
| whole | whole | −378.9407 | −353.6233 | −0.560 | C–O 1.15, C–O 1.17 | O–Ti 2.37, C–Ti 3.15 | 2.64 | 0.16 | yes |
| whole | whole | −378.9374 | −353.6233 | −0.557 | C–O 1.15, C–O 1.17 | O–Ti 2.37, C–Ti 3.14 | 2.62 | 0.17 | yes |
| whole | whole | −378.9358 | −353.6233 | −0.555 | C–O 1.15, C–O 1.17 | O–Ti 2.33, C–Ti 3.18 | 2.64 | 0.16 | yes |
| whole | whole | −378.8384 | −353.6233 | −0.458 | C–O 1.16, C–O 1.16 | O–Ti 3.19, C–Se 3.25 | 2.50 | 0.05 | yes |
| whole | whole | −378.7475 | −353.6233 | −0.367 | C–O 1.16, C–O 1.16 | C–Se 3.39, O–Se 3.57 | 2.75 | 0.06 | yes |
| whole | whole | −378.7392 | −353.6233 | −0.359 | C–O 1.16, C–O 1.16 | C–Se 3.56, O–Se 3.62 | 3.01 | 0.04 | yes |
| whole | whole | −378.7298 | −353.6233 | −0.349 | C–O 1.16, C–O 1.16 | O–Se 3.49, C–Se 3.56 | 2.77 | 0.08 | yes |
| whole | whole | −378.7111 | −353.6233 | −0.331 | C–O 1.16, C–O 1.16 | C–Se 3.40, O–Se 3.54 | 3.15 | 0.05 | yes |

#### CO

| Started | Ended | Energy (eV) | E_slab (eV) | Adsorption energy (eV) | Its bonds (Å) | Closest contacts (Å) | Height (Å) | Face's largest move (Å) | Counts |
| --- | --- | --- | --- | --- | --- | --- | --- | --- | --- |
| whole | whole | −370.7107 | −353.6233 | −1.048 | O–C 1.14 | C–Ti 2.09, O–Ti 3.22 | 1.89 | 0.16 | yes |
| whole | whole | −370.7101 | −353.6233 | −1.047 | O–C 1.14 | C–Ti 2.09, O–Ti 3.22 | 1.93 | 0.13 | yes |
| whole | whole | −370.7098 | −353.6233 | −1.047 | O–C 1.14 | C–Ti 2.09, O–Ti 3.22 | 1.90 | 0.15 | yes |
| whole | whole | −370.7089 | −353.6233 | −1.046 | O–C 1.14 | C–Ti 2.09, O–Ti 3.22 | 1.90 | 0.16 | yes |
| whole | whole | −370.7046 | −353.6233 | −1.042 | O–C 1.14 | C–Ti 2.08, O–Ti 3.22 | 1.98 | 0.14 | yes |
| whole | whole | −369.8348 | −353.6233 | −0.172 | O–C 1.13 | C–Se 3.40, O–Se 3.57 | 2.79 | 0.06 | yes |
| whole | whole | −369.8286 | −353.6233 | −0.166 | O–C 1.13 | C–Se 3.52, O–Se 3.63 | 2.91 | 0.03 | yes |
| whole | whole | −369.8242 | −353.6233 | −0.161 | O–C 1.13 | C–Se 3.69, O–Ti 3.69 | 2.90 | 0.02 | yes |
| whole | whole | −369.8164 | −353.6233 | −0.154 | O–C 1.13 | O–Ti 3.72, C–Se 3.74 | 3.00 | 0.09 | yes |
| whole | whole | −369.8120 | −353.6233 | −0.149 | O–C 1.13 | C–Se 3.48, O–Se 3.74 | 2.79 | 0.04 | yes |
| whole | whole | −369.8113 | −353.6233 | −0.149 | O–C 1.13 | C–Se 3.51, O–Se 3.63 | 2.99 | 0.04 | yes |
| whole | whole | −369.8038 | −353.6233 | −0.141 | O–C 1.13 | C–Se 3.86, O–Se 4.09 | 3.30 | 0.03 | yes |
| whole | whole | −369.7963 | −353.6233 | −0.134 | O–C 1.13 | C–Se 3.63, O–Se 3.84 | 3.34 | 0.07 | yes |
| whole | whole | −369.7819 | −353.6233 | −0.119 | O–C 1.13 | C–Se 3.64, O–Se 3.90 | 3.54 | 0.04 | yes |

#### NH₃

| Started | Ended | Energy (eV) | E_slab (eV) | Adsorption energy (eV) | Its bonds (Å) | Closest contacts (Å) | Height (Å) | Face's largest move (Å) | Counts |
| --- | --- | --- | --- | --- | --- | --- | --- | --- | --- |
| whole | whole | −375.6995 | −353.6233 | −1.299 | N–H 1.01, N–H 1.01, N–H 1.01 | N–Ti 2.23, H–Ti 2.72 | 1.95 | 0.26 | yes |
| whole | whole | −375.6961 | −353.6233 | −1.296 | N–H 1.01, N–H 1.01, N–H 1.01 | N–Ti 2.23, H–Ti 2.73 | 1.98 | 0.26 | yes |
| whole | whole | −375.6940 | −353.6233 | −1.294 | N–H 1.01, N–H 1.01, N–H 1.01 | N–Ti 2.22, H–Ti 2.72 | 1.98 | 0.28 | yes |
| whole | whole | −375.6924 | −353.6233 | −1.292 | N–H 1.01, N–H 1.01, N–H 1.01 | N–Ti 2.22, H–Ti 2.72 | 1.99 | 0.25 | yes |
| whole | whole | −375.6921 | −353.6233 | −1.292 | N–H 1.01, N–H 1.01, N–H 1.01 | N–Ti 2.23, H–Ti 2.72 | 1.97 | 0.26 | yes |
| whole | whole | −374.5704 | −353.6233 | −0.170 | N–H 1.01, N–H 1.01, N–H 1.01 | H–Se 2.92, N–Se 3.43 | 2.59 | 0.07 | yes |
| whole | whole | −374.5365 | −353.6233 | −0.136 | N–H 1.01, N–H 1.01, N–H 1.01 | H–Se 2.97, N–Se 3.65 | 2.43 | 0.07 | yes |
| whole | whole | −374.5342 | −353.6233 | −0.134 | N–H 1.01, N–H 1.01, N–H 1.01 | H–Se 2.90, N–Se 3.61 | 2.67 | 0.03 | yes |
| whole | whole | −374.5121 | −353.6233 | −0.112 | N–H 1.01, N–H 1.01, N–H 1.01 | H–Se 3.11, N–Se 3.62 | 2.54 | 0.08 | yes |
| whole | whole | −374.5029 | −353.6233 | −0.103 | N–H 1.01, N–H 1.01, N–H 1.01 | H–Se 3.12, N–Se 3.64 | 2.75 | 0.10 | yes |
| whole | whole | −374.4927 | −353.6233 | −0.093 | N–H 1.01, N–H 1.01, N–H 1.01 | H–Se 2.68, N–Se 3.61 | 2.88 | 0.07 | yes |
| whole | whole | −374.4895 | −353.6233 | −0.089 | N–H 1.01, N–H 1.01, N–H 1.01 | H–Se 2.93, N–Se 3.77 | 2.89 | 0.09 | yes |
| whole | whole | −374.4793 | −353.6233 | −0.079 | N–H 1.01, N–H 1.01, N–H 1.01 | H–Se 3.19, N–Se 3.52 | 3.19 | 0.15 | yes |
| whole | whole | −374.4670 | −353.6233 | −0.067 | N–H 1.01, N–H 1.01, N–H 1.01 | H–Se 3.09, N–Se 3.61 | 3.27 | 0.13 | yes |

For the most strongly bound try, NH₃, E = −375.6995 − (−353.6233) − (−20.7768) = −1.299 eV.

### The check in DFT

These lowest tries are run as they are in r²SCAN+rVV10, with a dipole correction, a 600 eV cutoff and a 3×3×1 mesh. Forces remain, since DFT relaxes nothing here and the held atoms never moved. For the clean slab VASP printed:

```
       N       E                     dE             d eps       ncg     rms          rms(c)
DAV:   1    -0.224586704277E+04   -0.22459E+04   -0.50630E+03  4710   0.915E+01    0.114E+02
DAV:   2    -0.811258687564E+05   -0.78880E+05   -0.10146E+06  4770   0.232E+03    0.633E+02
DAV:   3    -0.488704451194E+05    0.32255E+05   -0.62495E+04  5070   0.170E+03    0.304E+02
DAV:   4    -0.921743321496E+04    0.39653E+05   -0.55565E+04  4770   0.569E+02    0.246E+02
DAV:   5    -0.132909896035E+04    0.78883E+04   -0.15821E+04  5010   0.671E+02    0.199E+02
DAV:   6    -0.127473331489E+03    0.12016E+04   -0.86271E+03  5010   0.366E+02    0.140E+02
DAV:   7    -0.272478590497E+03   -0.14501E+03   -0.66215E+03  4695   0.222E+02    0.999E+01
DAV:   8    -0.476422529499E+03   -0.20394E+03   -0.41194E+03  4800   0.226E+02    0.682E+01
DAV:   9    -0.870620546820E+03   -0.39420E+03   -0.17539E+03  5010   0.170E+02    0.634E+01
DAV:  10    -0.925096583540E+03   -0.54476E+02   -0.52516E+02  4965   0.867E+01    0.450E+01
DAV:  11    -0.929055662934E+03   -0.39591E+01   -0.15937E+02  4980   0.357E+01    0.443E+01
DAV:  12    -0.917143886454E+03    0.11912E+02   -0.50048E+01  4455   0.201E+01    0.438E+01
DAV:  13    -0.879265068892E+03    0.37879E+02   -0.46815E+01  4455   0.119E+01    0.309E+01
DAV:  14    -0.923803662786E+03   -0.44539E+02   -0.93072E+01  4200   0.151E+01    0.506E+01
DAV:  15    -0.852151021026E+03    0.71653E+02   -0.57158E+01  4275   0.108E+01    0.248E+01
DAV:  16    -0.835284484126E+03    0.16867E+02   -0.38962E+01  4500   0.126E+01    0.204E+01
DAV:  17    -0.833897481772E+03    0.13870E+01   -0.77010E+00  4650   0.808E+00    0.195E+01
DAV:  18    -0.834630921704E+03   -0.73344E+00   -0.62198E+00  4695   0.580E+00    0.198E+01
DAV:  19    -0.833727386372E+03    0.90354E+00   -0.10728E+00  4455   0.283E+00    0.194E+01
DAV:  20    -0.831488927800E+03    0.22385E+01   -0.65468E-01  4740   0.255E+00    0.183E+01
DAV:  21    -0.827741485972E+03    0.37474E+01   -0.13591E+00  4665   0.470E+00    0.164E+01
DAV:  22    -0.821284734615E+03    0.64568E+01   -0.26593E+01  4755   0.123E+01    0.123E+01
DAV:  23    -0.820871236400E+03    0.41350E+00   -0.46915E+00  4575   0.718E+00    0.112E+01
DAV:  24    -0.820298349249E+03    0.57289E+00   -0.41485E+00  4785   0.305E+00    0.107E+01
DAV:  25    -0.820450012593E+03   -0.15166E+00   -0.19321E-01  4365   0.140E+00    0.106E+01
DAV:  26    -0.820077456428E+03    0.37256E+00   -0.13005E+00  4575   0.183E+00    0.109E+01
DAV:  27    -0.818883179712E+03    0.11943E+01   -0.50509E-01  4515   0.233E+00    0.958E+00
DAV:  28    -0.817501966720E+03    0.13812E+01   -0.23450E+00  4725   0.334E+00    0.778E+00
DAV:  29    -0.816843275013E+03    0.65869E+00   -0.54111E-01  4830   0.256E+00    0.654E+00
DAV:  30    -0.817198819917E+03   -0.35554E+00   -0.40449E+00  4515   0.348E+00    0.772E+00
DAV:  31    -0.816621741684E+03    0.57708E+00   -0.39459E-01  4530   0.202E+00    0.697E+00
DAV:  32    -0.816768105230E+03   -0.14636E+00   -0.32400E-01  4635   0.239E+00    0.673E+00
DAV:  33    -0.815562042488E+03    0.12061E+01   -0.25911E+00  4530   0.565E+00    0.391E+00
DAV:  34    -0.815712380583E+03   -0.15034E+00   -0.70098E-01  4575   0.270E+00    0.377E+00
DAV:  35    -0.815975142772E+03   -0.26276E+00   -0.95825E-02  4800   0.181E+00    0.382E+00
DAV:  36    -0.818112204750E+03   -0.21371E+01   -0.87233E+00  4545   0.522E+00    0.990E+00
DAV:  37    -0.817588681954E+03    0.52352E+00   -0.72979E-01  4185   0.217E+00    0.912E+00
DAV:  38    -0.817343197543E+03    0.24548E+00   -0.54559E-02  5010   0.104E+00    0.802E+00
DAV:  39    -0.817325317881E+03    0.17880E-01   -0.95973E-03  4575   0.372E-01    0.788E+00
DAV:  40    -0.817370045658E+03   -0.44728E-01   -0.14062E-03  4305   0.172E-01    0.803E+00
DAV:  41    -0.817371901124E+03   -0.18555E-02   -0.30646E-04  3285   0.738E-02    0.808E+00
DAV:  42    -0.817300550921E+03    0.71350E-01   -0.39966E-03  4800   0.273E-01    0.791E+00
DAV:  43    -0.816595284807E+03    0.70527E+00   -0.54914E-01  4500   0.156E+00    0.615E+00
DAV:  44    -0.816102476754E+03    0.49281E+00   -0.88603E-01  4770   0.141E+00    0.414E+00
DAV:  45    -0.816028477068E+03    0.74000E-01   -0.95193E-02  4455   0.123E+00    0.380E+00
DAV:  46    -0.815383869672E+03    0.64461E+00   -0.44981E-01  4725   0.197E+00    0.314E+00
DAV:  47    -0.814488144874E+03    0.89572E+00   -0.16919E-01  4470   0.296E+00    0.323E+00
DAV:  48    -0.814082528305E+03    0.40562E+00   -0.19551E-01  4305   0.137E+00    0.270E+00
DAV:  49    -0.814024556896E+03    0.57971E-01   -0.51313E-02  4395   0.667E-01    0.245E+00
DAV:  50    -0.813932117034E+03    0.92440E-01   -0.12849E-01  4965   0.813E-01    0.337E+00
DAV:  51    -0.813949120305E+03   -0.17003E-01   -0.90578E-02  3870   0.539E-01    0.215E+00
DAV:  52    -0.813936865989E+03    0.12254E-01   -0.80624E-02  4470   0.173E+00    0.378E+00
DAV:  53    -0.813825619919E+03    0.11125E+00   -0.35921E-01  4320   0.119E+00    0.427E+00
DAV:  54    -0.813815580103E+03    0.10040E-01   -0.84606E-02  4695   0.959E-01    0.419E+00
DAV:  55    -0.813772405819E+03    0.43174E-01   -0.29944E-02  4920   0.620E-01    0.405E+00
DAV:  56    -0.813653631518E+03    0.11877E+00   -0.27329E-02  4695   0.804E-01    0.382E+00
DAV:  57    -0.813974066794E+03   -0.32044E+00   -0.13736E+00  4695   0.341E+00    0.555E+00
DAV:  58    -0.813938827259E+03    0.35240E-01   -0.30554E-01  4110   0.129E+00    0.537E+00
DAV:  59    -0.813930463417E+03    0.83638E-02   -0.17027E-02  4950   0.533E-01    0.536E+00
DAV:  60    -0.813924968711E+03    0.54947E-02   -0.82644E-04  4410   0.179E-01    0.535E+00
DAV:  61    -0.813915789472E+03    0.91792E-02   -0.85847E-04  4185   0.176E-01    0.537E+00
DAV:  62    -0.813731729793E+03    0.18406E+00   -0.20857E-01  4755   0.237E+00    0.512E+00
DAV:  63    -0.813585619624E+03    0.14611E+00   -0.47900E-01  4770   0.136E+00    0.482E+00
DAV:  64    -0.813585688098E+03   -0.68475E-04   -0.44440E-02  3945   0.704E-01    0.480E+00
DAV:  65    -0.813521388939E+03    0.64299E-01   -0.98946E-03  5055   0.684E-01    0.383E+00
DAV:  66    -0.813490688301E+03    0.30701E-01   -0.16808E-02  4815   0.861E-01    0.393E+00
DAV:  67    -0.813584280176E+03   -0.93592E-01   -0.44017E-01  4710   0.300E+00    0.297E+00
DAV:  68    -0.813702447102E+03   -0.11817E+00   -0.24870E-01  4365   0.160E+00    0.415E+00
DAV:  69    -0.813540250650E+03    0.16220E+00   -0.10835E-01  4395   0.148E+00    0.356E+00
DAV:  70    -0.813542806404E+03   -0.25558E-02   -0.77727E-02  4725   0.828E-01    0.344E+00
DAV:  71    -0.813521915430E+03    0.20891E-01   -0.12803E-02  4785   0.458E-01    0.336E+00
DAV:  72    -0.813528724641E+03   -0.68092E-02   -0.18667E-02  4785   0.535E-01    0.331E+00
DAV:  73    -0.813457461441E+03    0.71263E-01   -0.11206E-01  4680   0.503E-01    0.233E+00
DAV:  74    -0.813465365323E+03   -0.79039E-02   -0.12362E-02  3840   0.313E-01    0.216E+00
DAV:  75    -0.813465690401E+03   -0.32508E-03   -0.30022E-03  4650   0.177E-01    0.212E+00
DAV:  76    -0.813464675062E+03    0.10153E-02   -0.18027E-04  2730   0.857E-02    0.209E+00
DAV:  77    -0.813431136550E+03    0.33539E-01   -0.14315E-02  4605   0.565E-01    0.181E+00
DAV:  78    -0.813415340047E+03    0.15797E-01   -0.66554E-03  4590   0.308E-01    0.179E+00
DAV:  79    -0.813398855726E+03    0.16484E-01   -0.36151E-03  4680   0.271E-01    0.171E+00
DAV:  80    -0.813352388349E+03    0.46467E-01   -0.61179E-03  4695   0.422E-01    0.155E+00
DAV:  81    -0.813316110920E+03    0.36277E-01   -0.13678E-02  4830   0.486E-01    0.139E+00
DAV:  82    -0.813350881584E+03   -0.34771E-01   -0.25086E-01  4275   0.905E-01    0.273E+00
DAV:  83    -0.813338145903E+03    0.12736E-01   -0.69505E-01  3810   0.709E-01    0.213E+00
DAV:  84    -0.813333421919E+03    0.47240E-02   -0.20826E-02  3465   0.433E-01    0.215E+00
DAV:  85    -0.813330818464E+03    0.26035E-02   -0.58502E-03  4725   0.250E-01    0.217E+00
DAV:  86    -0.813329820720E+03    0.99774E-03   -0.93265E-04  4245   0.142E-01    0.215E+00
DAV:  87    -0.813426406505E+03   -0.96586E-01   -0.46380E-01  4755   0.151E+00    0.255E+00
DAV:  88    -0.813447370532E+03   -0.20964E-01   -0.53566E-01  3975   0.842E-01    0.238E+00
DAV:  89    -0.813493482795E+03   -0.46112E-01   -0.29535E-02  3885   0.577E-01    0.253E+00
DAV:  90    -0.813527585843E+03   -0.34103E-01   -0.11978E-02  4665   0.356E-01    0.263E+00
DAV:  91    -0.813564393260E+03   -0.36807E-01   -0.36158E-03  4875   0.230E-01    0.269E+00
DAV:  92    -0.813593519096E+03   -0.29126E-01   -0.37910E-03  4470   0.369E-01    0.255E+00
DAV:  93    -0.813600097708E+03   -0.65786E-02   -0.38708E-03  3870   0.157E-01    0.258E+00
DAV:  94    -0.813604865761E+03   -0.47681E-02   -0.33737E-04  3825   0.920E-02    0.262E+00
DAV:  95    -0.813592826316E+03    0.12039E-01   -0.56075E-04  3795   0.169E-01    0.269E+00
DAV:  96    -0.813582884716E+03    0.99416E-02   -0.68301E-03  4290   0.349E-01    0.273E+00
DAV:  97    -0.813555305767E+03    0.27579E-01   -0.40771E-03  4500   0.354E-01    0.244E+00
DAV:  98    -0.813550538108E+03    0.47677E-02   -0.35565E-03  3975   0.294E-01    0.259E+00
DAV:  99    -0.813510001003E+03    0.40537E-01   -0.16600E-02  4500   0.419E-01    0.255E+00
DAV: 100    -0.813479602327E+03    0.30399E-01   -0.13095E-02  4455   0.282E-01    0.253E+00
DAV: 101    -0.813405462449E+03    0.74140E-01   -0.55650E-03  4590   0.392E-01    0.227E+00
DAV: 102    -0.813142877090E+03    0.26259E+00   -0.22398E-01  4350   0.149E+00    0.136E+00
DAV: 103    -0.813208016460E+03   -0.65139E-01   -0.16376E-01  3975   0.101E+00    0.198E+00
DAV: 104    -0.813139796265E+03    0.68220E-01   -0.37078E-02  3945   0.544E-01    0.144E+00
DAV: 105    -0.813152313789E+03   -0.12518E-01   -0.23834E-01  4605   0.406E-01    0.156E+00
DAV: 106    -0.813150087527E+03    0.22263E-02   -0.14436E-02  3870   0.310E-01    0.150E+00
DAV: 107    -0.813135378340E+03    0.14709E-01   -0.27824E-03  4350   0.230E-01    0.111E+00
DAV: 108    -0.813137738817E+03   -0.23605E-02   -0.10615E-01  4230   0.386E-01    0.960E-01
DAV: 109    -0.813144885660E+03   -0.71468E-02   -0.96640E-03  3975   0.293E-01    0.111E+00
DAV: 110    -0.813141608745E+03    0.32769E-02   -0.23719E-03  4200   0.150E-01    0.105E+00
DAV: 111    -0.813137881794E+03    0.37270E-02   -0.19888E-03  3300   0.710E-02    0.840E-01
DAV: 112    -0.813136875292E+03    0.10065E-02   -0.60784E-03  3825   0.154E-01    0.654E-01
DAV: 113    -0.813138549182E+03   -0.16739E-02   -0.46707E-03  3405   0.143E-01    0.580E-01
DAV: 114    -0.813137868400E+03    0.68078E-03   -0.10262E-03  3735   0.843E-02    0.525E-01
DAV: 115    -0.813137566409E+03    0.30199E-03   -0.31851E-04  3075   0.586E-02    0.530E-01
DAV: 116    -0.813137335177E+03    0.23123E-03   -0.11071E-04  2055   0.507E-02    0.526E-01
DAV: 117    -0.813145363157E+03   -0.80280E-02   -0.27379E-02  4275   0.188E-01    0.959E-01
DAV: 118    -0.813140785150E+03    0.45780E-02   -0.18314E-03  3345   0.127E-01    0.843E-01
DAV: 119    -0.813138015771E+03    0.27694E-02   -0.21648E-03  3750   0.861E-02    0.734E-01
DAV: 120    -0.813136740673E+03    0.12751E-02   -0.14822E-03  3480   0.139E-01    0.601E-01
DAV: 121    -0.813134616595E+03    0.21241E-02   -0.11870E-02  4635   0.197E-01    0.499E-01
DAV: 122    -0.813134170189E+03    0.44641E-03   -0.53940E-03  3945   0.187E-01    0.193E-01
DAV: 123    -0.813134714628E+03   -0.54444E-03   -0.20971E-03  4140   0.148E-01    0.139E-01
DAV: 124    -0.813135038194E+03   -0.32357E-03   -0.21025E-03  2685   0.702E-02    0.153E-01
DAV: 125    -0.813134792691E+03    0.24550E-03   -0.52093E-04  3480   0.775E-02    0.112E-01
DAV: 126    -0.813134762233E+03    0.30458E-04   -0.51694E-04  2310   0.561E-02
   1 F= -.81313476E+03 E0= -.81312128E+03  d E =-.269660E-01

  FREE ENERGIE OF THE ION-ELECTRON SYSTEM (eV)
  ---------------------------------------------------
  free  energy   TOTEN  =      -813.13476223 eV

  energy  without entropy=     -813.10779626  energy(sigma->0) =     -813.12127925

 dipolmoment           0.000000      0.000000     -0.400124 electrons x Angstroem
```

With NH₃:

```
       N       E                     dE             d eps       ncg     rms          rms(c)
DAV:   1    -0.192852438542E+04   -0.19285E+04   -0.24208E+03  4545   0.858E+01    0.111E+02
DAV:   2    -0.759157711004E+05   -0.73987E+05   -0.89564E+05  4710   0.226E+03    0.704E+02
DAV:   3    -0.487915292566E+05    0.27124E+05   -0.64852E+04  5085   0.163E+03    0.336E+02
DAV:   4    -0.734185260124E+04    0.41450E+05   -0.59194E+04  4920   0.575E+02    0.240E+02
DAV:   5    -0.253277670575E+03    0.70886E+04   -0.17177E+04  4950   0.627E+02    0.191E+02
DAV:   6     0.464573205952E+03    0.71785E+03   -0.12152E+04  4815   0.403E+02    0.125E+02
DAV:   7    -0.342383460011E+03   -0.80696E+03   -0.89060E+03  4980   0.300E+02    0.820E+01
DAV:   8    -0.753084068306E+03   -0.41070E+03   -0.35627E+03  4860   0.236E+02    0.417E+01
DAV:   9    -0.964830077236E+03   -0.21175E+03   -0.92179E+02  5085   0.134E+02    0.583E+01
DAV:  10    -0.897504137399E+03    0.67326E+02   -0.22986E+02  4500   0.445E+01    0.334E+01
DAV:  11    -0.100978983453E+04   -0.11229E+03   -0.10117E+02  4725   0.351E+01    0.666E+01
DAV:  12    -0.936735326742E+03    0.73055E+02   -0.35473E+01  4440   0.162E+01    0.499E+01
DAV:  13    -0.938116190034E+03   -0.13809E+01   -0.56490E+00  4500   0.755E+00    0.514E+01
DAV:  14    -0.929758559321E+03    0.83576E+01   -0.31212E+00  4470   0.535E+00    0.478E+01
DAV:  15    -0.901758549322E+03    0.28000E+02   -0.98200E+00  3945   0.764E+00    0.364E+01
DAV:  16    -0.888085252734E+03    0.13673E+02   -0.50372E+00  4410   0.774E+00    0.307E+01
DAV:  17    -0.858590956597E+03    0.29494E+02   -0.25966E+01  4155   0.104E+01    0.210E+01
DAV:  18    -0.851626262696E+03    0.69647E+01   -0.16317E+01  4395   0.110E+01    0.172E+01
DAV:  19    -0.851327620189E+03    0.29864E+00   -0.36092E+00  4695   0.754E+00    0.159E+01
DAV:  20    -0.848637756353E+03    0.26899E+01   -0.27145E+00  4725   0.487E+00    0.154E+01
DAV:  21    -0.847028870518E+03    0.16089E+01   -0.14089E+00  4665   0.383E+00    0.147E+01
DAV:  22    -0.847012889717E+03    0.15981E-01   -0.93137E-01  4665   0.247E+00    0.141E+01
DAV:  23    -0.841732719690E+03    0.52802E+01   -0.67918E+00  4470   0.847E+00    0.120E+01
DAV:  24    -0.840635829282E+03    0.10969E+01   -0.75813E+00  4695   0.568E+00    0.101E+01
DAV:  25    -0.840759569044E+03   -0.12374E+00   -0.12953E+00  4665   0.385E+00    0.103E+01
DAV:  26    -0.840773373135E+03   -0.13804E-01   -0.27449E-01  4995   0.173E+00    0.104E+01
DAV:  27    -0.840793084319E+03   -0.19711E-01   -0.10253E-01  4920   0.832E-01    0.105E+01
DAV:  28    -0.840713790280E+03    0.79294E-01   -0.68336E-02  4725   0.715E-01    0.102E+01
DAV:  29    -0.840649262062E+03    0.64528E-01   -0.80136E-02  4650   0.780E-01    0.999E+00
DAV:  30    -0.840603741593E+03    0.45520E-01   -0.80667E-02  4830   0.700E-01    0.103E+01
DAV:  31    -0.840946304477E+03   -0.34256E+00   -0.95666E-01  4590   0.195E+00    0.127E+01
DAV:  32    -0.840855633117E+03    0.90671E-01   -0.78244E-02  4560   0.867E-01    0.128E+01
DAV:  33    -0.841005229148E+03   -0.14960E+00   -0.23872E-02  4875   0.552E-01    0.132E+01
DAV:  34    -0.841478971628E+03   -0.47374E+00   -0.57748E-01  4680   0.913E-01    0.154E+01
DAV:  35    -0.841913168343E+03   -0.43420E+00   -0.24076E-01  4590   0.128E+00    0.175E+01
DAV:  36    -0.842122385112E+03   -0.20922E+00   -0.32206E-02  4545   0.639E-01    0.177E+01
DAV:  37    -0.841992915487E+03    0.12947E+00   -0.77041E-03  4575   0.339E-01    0.175E+01
DAV:  38    -0.841703266638E+03    0.28965E+00   -0.69056E-03  4695   0.416E-01    0.171E+01
DAV:  39    -0.840827235621E+03    0.87603E+00   -0.11922E+00  4815   0.352E+00    0.165E+01
DAV:  40    -0.842773694021E+03   -0.19465E+01   -0.33830E+00  4620   0.268E+00    0.219E+01
DAV:  41    -0.843620459064E+03   -0.84677E+00   -0.21460E-01  4335   0.167E+00    0.239E+01
DAV:  42    -0.843162440592E+03    0.45802E+00   -0.37454E-02  4395   0.725E-01    0.233E+01
DAV:  43    -0.843232625030E+03   -0.70184E-01   -0.61763E-03  4665   0.280E-01    0.234E+01
DAV:  44    -0.841451947345E+03    0.17807E+01   -0.10253E+00  3990   0.195E+00    0.198E+01
DAV:  45    -0.841618291950E+03   -0.16634E+00   -0.79936E-02  4560   0.941E-01    0.202E+01
DAV:  46    -0.842159677078E+03   -0.54139E+00   -0.46000E-01  4830   0.310E+00    0.226E+01
DAV:  47    -0.853592638083E+03   -0.11433E+02   -0.18928E+01  4650   0.192E+01    0.436E+01
DAV:  48    -0.848587376636E+03    0.50053E+01   -0.33152E+00  4725   0.749E+00    0.396E+01
DAV:  49    -0.846979318443E+03    0.16081E+01   -0.55536E-01  4845   0.303E+00    0.370E+01
DAV:  50    -0.845538888489E+03    0.14404E+01   -0.14390E+00  4695   0.226E+00    0.329E+01
DAV:  51    -0.845645450249E+03   -0.10656E+00   -0.97551E-01  4440   0.353E+00    0.338E+01
DAV:  52    -0.844447878102E+03    0.11976E+01   -0.29439E+00  4365   0.466E+00    0.300E+01
DAV:  53    -0.844975308654E+03   -0.52743E+00   -0.32877E-01  4320   0.172E+00    0.303E+01
DAV:  54    -0.845033792700E+03   -0.58484E-01   -0.23576E-02  4785   0.736E-01    0.304E+01
DAV:  55    -0.844734273642E+03    0.29952E+00   -0.13908E-01  4395   0.625E-01    0.300E+01
DAV:  56    -0.845122316237E+03   -0.38804E+00   -0.41165E-02  4200   0.859E-01    0.303E+01
DAV:  57    -0.851003832158E+03   -0.58815E+01   -0.56496E+00  5025   0.672E+00    0.393E+01
DAV:  58    -0.850275080386E+03    0.72875E+00   -0.49704E-01  4245   0.207E+00    0.392E+01
DAV:  59    -0.850451462593E+03   -0.17638E+00   -0.48555E-02  4695   0.934E-01    0.394E+01
DAV:  60    -0.850371354059E+03    0.80109E-01   -0.65887E-03  4770   0.392E-01    0.393E+01
DAV:  61    -0.850160305128E+03    0.21105E+00   -0.84223E-02  4680   0.125E+00    0.389E+01
DAV:  62    -0.855907876030E+03   -0.57476E+01   -0.21284E+01  4680   0.146E+01    0.426E+01
DAV:  63    -0.848420600022E+03    0.74873E+01   -0.77970E+00  4290   0.689E+00    0.360E+01
DAV:  64    -0.847650881049E+03    0.76972E+00   -0.20450E+00  4200   0.491E+00    0.352E+01
DAV:  65    -0.845025059519E+03    0.26258E+01   -0.51704E+00  4575   0.393E+00    0.315E+01
DAV:  66    -0.844706530806E+03    0.31853E+00   -0.56639E-01  4185   0.216E+00    0.305E+01
DAV:  67    -0.838956363471E+03    0.57502E+01   -0.21222E+01  4365   0.138E+01    0.219E+01
DAV:  68    -0.835524700487E+03    0.34317E+01   -0.14738E+01  4755   0.897E+00    0.764E+00
DAV:  69    -0.835697357910E+03   -0.17266E+00   -0.12194E+00  4275   0.431E+00    0.696E+00
DAV:  70    -0.835516733838E+03    0.18062E+00   -0.33334E+00  4665   0.301E+00    0.660E+00
DAV:  71    -0.835482801484E+03    0.33932E-01   -0.25524E-01  4095   0.188E+00    0.584E+00
DAV:  72    -0.835493390136E+03   -0.10589E-01   -0.16798E-01  4515   0.203E+00    0.480E+00
DAV:  73    -0.835457013565E+03    0.36377E-01   -0.36825E-01  4740   0.197E+00    0.482E+00
DAV:  74    -0.835241189186E+03    0.21582E+00   -0.49608E-01  4305   0.154E+00    0.403E+00
DAV:  75    -0.835128804783E+03    0.11238E+00   -0.74525E-02  4950   0.147E+00    0.367E+00
DAV:  76    -0.835014170565E+03    0.11463E+00   -0.80605E-02  4890   0.128E+00    0.340E+00
DAV:  77    -0.834895432058E+03    0.11874E+00   -0.18116E-01  4470   0.203E+00    0.355E+00
DAV:  78    -0.834805247640E+03    0.90184E-01   -0.10167E-01  4770   0.147E+00    0.318E+00
DAV:  79    -0.834769161955E+03    0.36086E-01   -0.55251E-02  4815   0.119E+00    0.292E+00
DAV:  80    -0.834656294616E+03    0.11287E+00   -0.43355E-02  4830   0.111E+00    0.249E+00
DAV:  81    -0.834657575564E+03   -0.12809E-02   -0.13129E-01  4740   0.883E-01    0.284E+00
DAV:  82    -0.834639494997E+03    0.18081E-01   -0.23856E-02  4275   0.508E-01    0.272E+00
DAV:  83    -0.834645126680E+03   -0.56317E-02   -0.37452E-03  3990   0.228E-01    0.276E+00
DAV:  84    -0.834639037584E+03    0.60891E-02   -0.21773E-03  4710   0.234E-01    0.269E+00
DAV:  85    -0.834603424357E+03    0.35613E-01   -0.19003E-02  4665   0.663E-01    0.243E+00
DAV:  86    -0.834581047654E+03    0.22377E-01   -0.21547E-02  4470   0.443E-01    0.239E+00
DAV:  87    -0.834577254511E+03    0.37931E-02   -0.27674E-02  4590   0.754E-01    0.243E+00
DAV:  88    -0.834583994804E+03   -0.67403E-02   -0.25262E-02  4725   0.822E-01    0.270E+00
DAV:  89    -0.834574539885E+03    0.94549E-02   -0.26828E-02  4545   0.687E-01    0.270E+00
DAV:  90    -0.834545352737E+03    0.29187E-01   -0.15995E-02  4725   0.505E-01    0.240E+00
DAV:  91    -0.834543976186E+03    0.13766E-02   -0.13426E-02  4560   0.494E-01    0.251E+00
DAV:  92    -0.834500030627E+03    0.43946E-01   -0.62074E-02  4515   0.922E-01    0.202E+00
DAV:  93    -0.834489995171E+03    0.10035E-01   -0.50885E-02  4350   0.598E-01    0.188E+00
DAV:  94    -0.834482832215E+03    0.71630E-02   -0.65229E-03  4785   0.316E-01    0.179E+00
DAV:  95    -0.834470911283E+03    0.11921E-01   -0.16929E-02  4725   0.359E-01    0.180E+00
DAV:  96    -0.834446692773E+03    0.24219E-01   -0.33209E-02  4635   0.439E-01    0.156E+00
DAV:  97    -0.834417081731E+03    0.29611E-01   -0.74788E-02  4650   0.126E+00    0.132E+00
DAV:  98    -0.834407945692E+03    0.91360E-02   -0.46335E-02  4125   0.653E-01    0.113E+00
DAV:  99    -0.834420457778E+03   -0.12512E-01   -0.14028E-02  4770   0.447E-01    0.152E+00
DAV: 100    -0.834397910943E+03    0.22547E-01   -0.27296E-02  4515   0.468E-01    0.104E+00
DAV: 101    -0.834396028073E+03    0.18829E-02   -0.18644E-02  4560   0.379E-01    0.710E-01
DAV: 102    -0.834396821989E+03   -0.79392E-03   -0.15244E-02  4545   0.439E-01    0.801E-01
DAV: 103    -0.834394928714E+03    0.18933E-02   -0.11829E-02  4140   0.268E-01    0.501E-01
DAV: 104    -0.834395061111E+03   -0.13240E-03   -0.61192E-03  3900   0.201E-01    0.715E-01
DAV: 105    -0.834393577928E+03    0.14832E-02   -0.69714E-03  3945   0.144E-01    0.400E-01
DAV: 106    -0.834393657574E+03   -0.79646E-04   -0.34294E-03  4140   0.170E-01    0.306E-01
DAV: 107    -0.834391701222E+03    0.19564E-02   -0.48661E-03  4515   0.419E-01    0.192E-01
DAV: 108    -0.834391898385E+03   -0.19716E-03   -0.51485E-03  4305   0.170E-01    0.118E-01
DAV: 109    -0.834391933085E+03   -0.34700E-04   -0.65627E-04  4020   0.973E-02    0.112E-01
DAV: 110    -0.834392213926E+03   -0.28084E-03   -0.73276E-04  2595   0.699E-02    0.220E-01
DAV: 111    -0.834391816954E+03    0.39697E-03   -0.44676E-04  2835   0.799E-02    0.747E-02
DAV: 112    -0.834391939946E+03   -0.12299E-03   -0.29808E-04  2610   0.669E-02    0.498E-02
DAV: 113    -0.834391959125E+03   -0.19179E-04   -0.44095E-05  1875   0.560E-02
   1 F= -.83439196E+03 E0= -.83437921E+03  d E =-.255068E-01

  FREE ENERGIE OF THE ION-ELECTRON SYSTEM (eV)
  ---------------------------------------------------
  free  energy   TOTEN  =      -834.39195912 eV

  energy  without entropy=     -834.36645237  energy(sigma->0) =     -834.37920575

 dipolmoment           0.000000      0.000000     -0.950491 electrons x Angstroem

 POSITION                                       TOTAL-FORCE (eV/Angst)
 -----------------------------------------------------------------------------------
      6.10115      0.87014     35.76024        -0.033746      0.017289     -0.031823
     -1.44691      7.07142     35.62339         0.017804     -0.006740     -0.077299
      0.43916      1.57318     35.96849         0.012521      0.018319      0.004621
     -0.07001      0.87845     35.43112         0.042188      0.001415      0.329806
      1.78259      3.49758     21.73343         0.000050     -0.032502      0.096299
      1.78259      2.71526     24.21223         0.000169      0.045270      0.120711
      5.34776      3.49758     21.73343         0.001244     -0.032383      0.096049
      5.34776      2.71526     24.21223         0.000428      0.046745      0.119702
      0.00000      5.28111      8.14423        -0.011810      0.030100      0.073466
     -0.00000      6.73840     11.44675         0.000846      0.022586      0.019648
      1.78258      4.03764     20.16975        -0.000607      0.020958     -0.019086
      1.78259      2.17281     22.66134        -0.000790      0.023747     -0.092626
      1.78259      4.14538     24.98548        -0.001572      0.022681     -0.085201
      1.78259      5.35392     28.33477         0.005369      0.077390      0.145843
      3.56517      5.28111      8.14423        -0.011800      0.030123      0.073523
      3.56517      6.73840     11.44675         0.000896      0.022615      0.019592
      5.34776      4.03764     20.16975        -0.000611      0.020981     -0.019259
      5.34776      2.17281     22.66134         0.000051      0.023940     -0.092011
      5.34776      4.14538     24.98548         0.001822      0.022168     -0.077029
      5.34776      5.35392     28.33477         0.001832      0.038516      0.166949
      0.00000      1.09302     14.06390         0.001175     -0.018252     -0.385221
      1.78259      2.80965     16.48771         0.001303      0.004168     -0.386958
     -0.02260      6.86150     30.84632         0.088480     -0.239606     -0.277046
      0.00281      1.46316     33.28268        -0.006562     -0.220329     -0.379706
      3.56517      1.09302     14.06390         0.001402     -0.018124     -0.385338
      5.34776      2.80965     16.48771         0.001538      0.004061     -0.386987
      3.60386      6.86162     30.84967        -0.143254     -0.248727     -0.285652
      3.56989      1.50110     32.99950        -0.038549     -0.335279     -0.158039
      1.78259      0.34634      7.72053         0.014741     -0.166916      0.077747
      1.78259      4.05470      7.33072        -0.006055      0.073553     -0.066347
      0.00000      4.74999     10.44732        -0.004844     -0.016916     -0.096541
     -0.00000      1.09019     11.11050        -0.014644      0.001673     -0.060060
      0.00000      6.28627     13.67489         0.003466     -0.052197      0.005538
      1.78259      2.79626     13.80345         0.007332      0.216062      0.192106
     -0.00000      0.76092     16.38083        -0.011470     -0.022224      0.324355
      0.00000      4.44654     16.54270        -0.003322      0.002735      0.031495
      1.78259      2.17041     18.92032         0.001104     -0.088153      0.240181
     -0.00000      5.47927     19.93581        -0.006572      0.010399      0.007589
     -0.00000      0.79328     22.29495         0.012884     -0.010240     -0.011574
     -0.00000      5.46288     24.39861         0.014655      0.022287      0.054031
      1.78259      3.44170     27.16603        -0.002871     -0.097447      0.054677
     -0.00000      6.82433     28.01329        -0.036347      0.050885     -0.201240
      1.78430      4.91541     30.53269         0.030393     -0.027482      0.116016
      0.00252      1.55105     30.68254        -0.007323      0.267425      0.308915
      0.06786      6.63106     33.23198        -0.117246      0.050650      0.160808
      1.80808      3.04428     33.71558        -0.042629      0.112355     -0.024417
      5.34776      0.34634      7.72053         0.014796     -0.167001      0.077843
      5.34776      4.05470      7.33072        -0.006021      0.073609     -0.066369
      3.56517      4.74999     10.44732        -0.004850     -0.016882     -0.096542
      3.56517      1.09019     11.11050        -0.014595      0.001713     -0.060080
      3.56517      6.28627     13.67489         0.003618     -0.052126      0.005547
      5.34776      2.79626     13.80345         0.007604      0.216045      0.192120
      3.56517      0.76092     16.38083        -0.011436     -0.022219      0.324273
      3.56518      4.44654     16.54270        -0.003257      0.002898      0.031206
      5.34776      2.17041     18.92032         0.001403     -0.088104      0.240133
      3.56517      5.47927     19.93581        -0.006663      0.011106      0.007354
      3.56517      0.79328     22.29495         0.012708     -0.010366     -0.011512
      3.56517      5.46288     24.39861         0.013254      0.021347      0.055392
      5.34776      3.44170     27.16603        -0.004871     -0.167293      0.040812
      3.56517      6.82433     28.01329         0.041450      0.043239     -0.195165
      5.35252      4.90635     30.54896         0.010609     -0.018728      0.025202
      3.56964      1.56387     30.56400         0.023269      0.352889      0.099844
      3.49778      6.62544     33.23156         0.103995      0.052482      0.143166
      5.31568      3.03939     33.74672         0.057924      0.099812     -0.053431
 -----------------------------------------------------------------------------------
    total drift:                               -0.005430     -0.160570      0.054937
```

For NH₃ alone:

```
  FREE ENERGIE OF THE ION-ELECTRON SYSTEM (eV)
  ---------------------------------------------------
  free  energy   TOTEN  =       -20.19720939 eV

  energy  without entropy=      -20.19720939  energy(sigma->0) =      -20.19720939
```

So E = −834.3792 − (−813.1213) − (−20.1972) = −1.061 eV, against PET-MAD's −1.299. The largest force on the molecule's atoms is 0.33 eV/Å.

With H₂O:

```
       N       E                     dE             d eps       ncg     rms          rms(c)
DAV:   1    -0.829089710857E+03   -0.82909E+03   -0.82961E-01  4336   0.147E+00    0.264E+00
DAV:   2    -0.978286834026E+03   -0.14920E+03   -0.46278E+02  4840   0.253E+01    0.869E+01
DAV:   3    -0.824795994378E+03    0.15349E+03   -0.77460E+01  4488   0.254E+01    0.388E+00
DAV:   4    -0.829021176274E+03   -0.42252E+01   -0.53410E+00  3896   0.667E+00    0.217E+00
DAV:   5    -0.829801671880E+03   -0.78050E+00   -0.11860E+01  4288   0.506E+00    0.874E+00
DAV:   6    -0.829266203524E+03    0.53547E+00   -0.19379E+00  3872   0.188E+00    0.380E+00
DAV:   7    -0.829187473124E+03    0.78730E-01   -0.10353E-01  3840   0.977E-01    0.300E+00
DAV:   8    -0.829059946757E+03    0.12753E+00   -0.72684E-02  4344   0.103E+00    0.419E+00
DAV:   9    -0.828975606217E+03    0.84341E-01   -0.13342E-01  4568   0.726E-01    0.302E+00
DAV:  10    -0.828921181580E+03    0.54425E-01   -0.25357E-01  4056   0.517E-01    0.911E-01
DAV:  11    -0.828952400310E+03   -0.31219E-01   -0.38539E-02  4064   0.909E-01    0.117E+00
DAV:  12    -0.828943538098E+03    0.88622E-02   -0.18532E-02  4272   0.540E-01    0.917E-01
DAV:  13    -0.828941172020E+03    0.23661E-02   -0.71052E-03  4456   0.236E-01    0.816E-01
DAV:  14    -0.828943924600E+03   -0.27526E-02   -0.39127E-03  4248   0.252E-01    0.101E+00
DAV:  15    -0.828941298971E+03    0.26256E-02   -0.46865E-03  3752   0.205E-01    0.919E-01
DAV:  16    -0.828940327230E+03    0.97174E-03   -0.92975E-02  3920   0.272E-01    0.961E-01
DAV:  17    -0.828941382364E+03   -0.10551E-02   -0.10718E-02  3432   0.255E-01    0.121E+00
DAV:  18    -0.828934680733E+03    0.67016E-02   -0.61866E-03  3840   0.133E-01    0.833E-01
DAV:  19    -0.828934279365E+03    0.40137E-03   -0.52792E-03  3120   0.798E-02    0.591E-01
DAV:  20    -0.828934890008E+03   -0.61064E-03   -0.71276E-04  3352   0.766E-02    0.519E-01
DAV:  21    -0.828934723804E+03    0.16620E-03   -0.26226E-03  3344   0.805E-02    0.478E-01
DAV:  22    -0.828934549153E+03    0.17465E-03   -0.34525E-04  3224   0.589E-02    0.406E-01
DAV:  23    -0.828934811033E+03   -0.26188E-03   -0.74056E-05  2064   0.446E-02    0.445E-01
DAV:  24    -0.828934677586E+03    0.13345E-03   -0.50353E-04  2984   0.754E-02    0.456E-01
DAV:  25    -0.828934043075E+03    0.63451E-03   -0.64997E-04  3808   0.803E-02    0.268E-01
DAV:  26    -0.828934541978E+03   -0.49890E-03   -0.17723E-04  2664   0.611E-02    0.291E-01
DAV:  27    -0.828934825044E+03   -0.28307E-03   -0.65196E-05  1768   0.516E-02    0.382E-01
DAV:  28    -0.828934225769E+03    0.59928E-03   -0.57601E-04  2720   0.640E-02    0.180E-01
DAV:  29    -0.828934714824E+03   -0.48905E-03   -0.38161E-04  3280   0.677E-02    0.192E-01
DAV:  30    -0.828934679092E+03    0.35732E-04   -0.62280E-05  1952   0.467E-02
   1 F= -.82893468E+03 E0= -.82892120E+03  d E =-.269526E-01

  FREE ENERGIE OF THE ION-ELECTRON SYSTEM (eV)
  ---------------------------------------------------
  free  energy   TOTEN  =      -828.93467909 eV

  energy  without entropy=     -828.90772654  energy(sigma->0) =     -828.92120282

 dipolmoment           0.000000      0.000000     -0.779436 electrons x Angstroem

 POSITION                                       TOTAL-FORCE (eV/Angst)
 -----------------------------------------------------------------------------------
      5.17484      6.94834     35.47617         0.033730      0.041595     -0.059694
      6.39122      1.25803     35.77085         0.028598      0.004952     -0.018211
      1.78259      3.49758     21.73343         0.000448     -0.030681      0.095504
      1.78259      2.71526     24.21223        -0.000066      0.037318      0.106992
      5.34776      3.49758     21.73343         0.000591     -0.030679      0.095793
      5.34776      2.71526     24.21223         0.000251      0.039904      0.109747
      0.01380      0.78877     35.38048        -0.102369      0.009128      0.355826
      0.00000      5.28111      8.14423        -0.012225     -0.000947      0.077495
     -0.00000      6.73840     11.44675         0.000758      0.033748      0.022812
      1.78258      4.03764     20.16975        -0.000602      0.026637     -0.014206
      1.78259      2.17281     22.66134        -0.000567      0.026038     -0.086078
      1.78259      4.14538     24.98548         0.000689      0.015443     -0.075987
      1.78259      5.35392     28.33477         0.000255      0.043779      0.125638
      3.56517      5.28111      8.14423        -0.012223     -0.000916      0.077532
      3.56517      6.73840     11.44675         0.000820      0.033782      0.022795
      5.34776      4.03764     20.16975        -0.000781      0.026690     -0.014268
      5.34776      2.17281     22.66134        -0.000410      0.025607     -0.086928
      5.34776      4.14538     24.98548         0.000321      0.019176     -0.073783
      5.34776      5.35392     28.33477        -0.007263      0.012620      0.156630
      0.00000      1.09302     14.06390         0.000915     -0.018623     -0.391790
      1.78259      2.80965     16.48771         0.001477      0.006683     -0.397150
     -0.02283      6.82316     30.85287         0.122827     -0.237941     -0.260782
      0.05688      1.40334     33.28198         0.059548     -0.254226     -0.430804
      3.56517      1.09302     14.06390         0.001669     -0.018907     -0.390651
      5.34776      2.80965     16.48771         0.001526      0.007555     -0.398765
      3.59539      6.80813     30.86573        -0.154461     -0.150060     -0.292957
      3.55503      1.44459     33.03091         0.050755     -0.329670     -0.158079
      1.78259      0.34634      7.72053         0.015320     -0.139292      0.067690
      1.78259      4.05470      7.33072        -0.006568      0.079349     -0.065587
      0.00000      4.74999     10.44732        -0.004908     -0.028235     -0.092709
     -0.00000      1.09019     11.11050        -0.014773      0.002158     -0.056142
      0.00000      6.28627     13.67489         0.003433     -0.051633      0.009810
      1.78259      2.79626     13.80345         0.007352      0.218259      0.194794
     -0.00000      0.76092     16.38083        -0.011363     -0.022645      0.329814
      0.00000      4.44654     16.54270        -0.003162      0.004898      0.033346
      1.78259      2.17041     18.92032         0.001219     -0.093027      0.242858
     -0.00000      5.47927     19.93581        -0.006709      0.011840      0.006744
     -0.00000      0.79328     22.29495         0.012625     -0.009566     -0.014335
     -0.00000      5.46288     24.39861         0.014054      0.025891      0.050601
      1.78259      3.44170     27.16603        -0.002104     -0.091857      0.026733
     -0.00000      6.82433     28.01329        -0.048063      0.047229     -0.147749
      1.77619      4.87927     30.52533         0.027658     -0.048752      0.075386
     -0.00385      1.51265     30.71831        -0.045153      0.295949      0.263286
      0.05729      6.57599     33.25148        -0.068321      0.120599      0.114385
      1.79889      3.02680     33.65250        -0.020140      0.101555     -0.050210
      5.34776      0.34634      7.72053         0.015336     -0.139297      0.067657
      5.34776      4.05470      7.33072        -0.006546      0.079344     -0.065627
      3.56517      4.74999     10.44732        -0.004961     -0.028238     -0.092659
      3.56517      1.09019     11.11050        -0.014739      0.002201     -0.056138
      3.56517      6.28627     13.67489         0.003469     -0.051627      0.009807
      5.34776      2.79626     13.80345         0.007386      0.218213      0.194570
      3.56517      0.76092     16.38083        -0.011672     -0.022657      0.329717
      3.56518      4.44654     16.54270        -0.003573      0.004917      0.033312
      5.34776      2.17041     18.92032         0.001207     -0.093121      0.243176
      3.56517      5.47927     19.93581        -0.006656      0.011845      0.006691
      3.56517      0.79328     22.29495         0.012686     -0.009701     -0.014306
      3.56517      5.46288     24.39861         0.013963      0.023821      0.050015
      5.34776      3.44170     27.16603        -0.002569     -0.152388      0.024276
      3.56517      6.82433     28.01329         0.056470      0.006986     -0.144006
      5.35207      4.87029     30.54091        -0.009381     -0.041239      0.013447
      3.57555      1.52475     30.59444        -0.002241      0.305838      0.147333
      3.49971      6.55378     33.22317         0.060400      0.024134      0.204105
      5.31562      2.93033     33.84008         0.026810      0.100246     -0.036718
 -----------------------------------------------------------------------------------
    total drift:                                0.000520     -0.207568     -0.019105
```

For H₂O alone:

```
  FREE ENERGIE OF THE ION-ELECTRON SYSTEM (eV)
  ---------------------------------------------------
  free  energy   TOTEN  =       -15.06444121 eV

  energy  without entropy=      -15.06444121  energy(sigma->0) =      -15.06444121
```

So E = −828.9212 − (−813.1213) − (−15.0644) = −0.735 eV, against PET-MAD's −0.916. The largest force on the molecule's atoms is 0.37 eV/Å.

With H₂O, split:

```
       N       E                     dE             d eps       ncg     rms          rms(c)
DAV:   1    -0.252049260069E+04   -0.25205E+04   -0.44043E+03  4665   0.110E+02    0.126E+02
DAV:   2    -0.941638443471E+05   -0.91643E+05   -0.13420E+06  4875   0.260E+03    0.468E+02
DAV:   3    -0.419062907095E+05    0.52258E+05   -0.44907E+04  5040   0.169E+03    0.268E+02
DAV:   4    -0.101892531791E+05    0.31717E+05   -0.10122E+05  4500   0.653E+02    0.248E+02
DAV:   5    -0.217288648720E+04    0.80164E+04   -0.19787E+04  5085   0.864E+02    0.193E+02
DAV:   6    -0.124117181723E+03    0.20488E+04   -0.92308E+03  4935   0.359E+02    0.135E+02
DAV:   7    -0.292606870540E+03   -0.16849E+03   -0.77462E+03  4725   0.274E+02    0.893E+01
DAV:   8    -0.789143820693E+03   -0.49654E+03   -0.40941E+03  4980   0.302E+02    0.714E+01
DAV:   9    -0.832496234843E+03   -0.43352E+02   -0.11754E+03  4890   0.124E+02    0.517E+01
DAV:  10    -0.125344631722E+04   -0.42095E+03   -0.63620E+02  4980   0.141E+02    0.835E+01
DAV:  11    -0.143278070391E+04   -0.17933E+03   -0.47474E+02  4590   0.484E+01    0.943E+01
DAV:  12    -0.136944914816E+04    0.63332E+02   -0.22471E+02  4695   0.374E+01    0.918E+01
DAV:  13    -0.125450915405E+04    0.11494E+03   -0.85593E+01  4695   0.232E+01    0.884E+01
DAV:  14    -0.113147523398E+04    0.12303E+03   -0.46857E+01  4740   0.132E+01    0.817E+01
DAV:  15    -0.113679645470E+04   -0.53212E+01   -0.20290E+01  4500   0.123E+01    0.817E+01
DAV:  16    -0.111956273682E+04    0.17234E+02   -0.11036E+01  4380   0.636E+00    0.786E+01
DAV:  17    -0.111888375002E+04    0.67899E+00   -0.42456E+00  4455   0.351E+00    0.800E+01
DAV:  18    -0.108316303349E+04    0.35721E+02   -0.11754E+01  4365   0.423E+00    0.735E+01
DAV:  19    -0.111742838633E+04   -0.34265E+02   -0.11331E+01  4230   0.870E+00    0.768E+01
DAV:  20    -0.110555523991E+04    0.11873E+02   -0.21127E+00  4440   0.468E+00    0.761E+01
DAV:  21    -0.109656016813E+04    0.89951E+01   -0.26454E+00  4455   0.508E+00    0.773E+01
DAV:  22    -0.102843296771E+04    0.68127E+02   -0.18845E+01  4155   0.683E+00    0.667E+01
DAV:  23    -0.983299610932E+03    0.45133E+02   -0.12286E+01  4215   0.595E+00    0.554E+01
DAV:  24    -0.964900631233E+03    0.18399E+02   -0.77845E+00  4605   0.643E+00    0.525E+01
DAV:  25    -0.950889808398E+03    0.14011E+02   -0.57612E+00  4620   0.534E+00    0.487E+01
DAV:  26    -0.950685227330E+03    0.20458E+00   -0.19540E+00  4695   0.482E+00    0.496E+01
DAV:  27    -0.929932465275E+03    0.20753E+02   -0.53363E+00  4695   0.487E+00    0.474E+01
DAV:  28    -0.914989191199E+03    0.14943E+02   -0.60950E+00  4635   0.348E+00    0.415E+01
DAV:  29    -0.877038235912E+03    0.37951E+02   -0.18841E+01  4575   0.653E+00    0.254E+01
DAV:  30    -0.863607246649E+03    0.13431E+02   -0.12930E+01  4395   0.904E+00    0.219E+01
DAV:  31    -0.870573673616E+03   -0.69664E+01   -0.96585E+00  4485   0.615E+00    0.229E+01
DAV:  32    -0.864058961091E+03    0.65147E+01   -0.28141E+00  4680   0.497E+00    0.210E+01
DAV:  33    -0.852872927801E+03    0.11186E+02   -0.77190E+00  4575   0.667E+00    0.178E+01
DAV:  34    -0.848372642294E+03    0.45003E+01   -0.33521E+00  4665   0.723E+00    0.156E+01
DAV:  35    -0.842498692933E+03    0.58739E+01   -0.57652E+00  4680   0.570E+00    0.134E+01
DAV:  36    -0.840044548775E+03    0.24541E+01   -0.44686E+00  4590   0.387E+00    0.125E+01
DAV:  37    -0.839867312272E+03    0.17724E+00   -0.58985E-01  4500   0.258E+00    0.123E+01
DAV:  38    -0.839635017084E+03    0.23230E+00   -0.39063E-01  4650   0.204E+00    0.124E+01
DAV:  39    -0.838199759833E+03    0.14353E+01   -0.65996E+00  4545   0.396E+00    0.132E+01
DAV:  40    -0.837922229158E+03    0.27753E+00   -0.81878E-01  4620   0.286E+00    0.133E+01
DAV:  41    -0.836742484844E+03    0.11797E+01   -0.94893E-02  4500   0.214E+00    0.129E+01
DAV:  42    -0.836340605630E+03    0.40188E+00   -0.30023E+01  4530   0.112E+01    0.150E+01
DAV:  43    -0.836314906198E+03    0.25699E-01   -0.38172E+00  4470   0.563E+00    0.151E+01
DAV:  44    -0.836409570018E+03   -0.94664E-01   -0.10297E+00  4845   0.264E+00    0.156E+01
DAV:  45    -0.836499425419E+03   -0.89855E-01   -0.37316E-01  4785   0.139E+00    0.158E+01
DAV:  46    -0.836237864768E+03    0.26156E+00   -0.18850E-01  4770   0.678E-01    0.153E+01
DAV:  47    -0.877163943487E+03   -0.40926E+02   -0.62077E+01  4650   0.260E+01    0.529E+01
DAV:  48    -0.860219122241E+03    0.16945E+02   -0.22556E+01  4770   0.194E+01    0.435E+01
DAV:  49    -0.861473861986E+03   -0.12547E+01   -0.40510E+00  4725   0.454E+00    0.448E+01
DAV:  50    -0.861177521982E+03    0.29634E+00   -0.20550E+00  4860   0.321E+00    0.461E+01
DAV:  51    -0.861351044357E+03   -0.17352E+00   -0.10730E+00  4665   0.132E+00    0.477E+01
DAV:  52    -0.833191798291E+03    0.28159E+02   -0.36046E+01  4545   0.210E+01    0.128E+01
DAV:  53    -0.833010621822E+03    0.18118E+00   -0.86057E+00  4530   0.101E+01    0.967E+00
DAV:  54    -0.833702664029E+03   -0.69204E+00   -0.24738E+00  4515   0.498E+00    0.958E+00
DAV:  55    -0.834106655699E+03   -0.40399E+00   -0.35489E-01  4785   0.280E+00    0.100E+01
DAV:  56    -0.835720046555E+03   -0.16134E+01   -0.91723E-01  4665   0.355E+00    0.111E+01
DAV:  57    -0.834651321695E+03    0.10687E+01   -0.74381E+00  4410   0.870E+00    0.109E+01
DAV:  58    -0.832366851475E+03    0.22845E+01   -0.82353E+00  4485   0.553E+00    0.103E+01
DAV:  59    -0.833415349538E+03   -0.10485E+01   -0.36869E+00  4575   0.515E+00    0.129E+01
DAV:  60    -0.833359476117E+03    0.55873E-01   -0.87836E-01  4470   0.277E+00    0.135E+01
DAV:  61    -0.833912347098E+03   -0.55287E+00   -0.89224E-01  4545   0.223E+00    0.141E+01
DAV:  62    -0.833094534973E+03    0.81781E+00   -0.69502E-01  4050   0.310E+00    0.131E+01
DAV:  63    -0.832423414578E+03    0.67112E+00   -0.16733E+00  4275   0.354E+00    0.114E+01
DAV:  64    -0.831980713218E+03    0.44270E+00   -0.86376E-01  4230   0.251E+00    0.101E+01
DAV:  65    -0.832359226004E+03   -0.37851E+00   -0.14871E-01  4470   0.153E+00    0.107E+01
DAV:  66    -0.832084219178E+03    0.27501E+00   -0.38020E-01  4695   0.211E+00    0.101E+01
DAV:  67    -0.831018762229E+03    0.10655E+01   -0.21514E+00  4620   0.695E+00    0.738E+00
DAV:  68    -0.830731616428E+03    0.28715E+00   -0.10315E+00  4650   0.325E+00    0.649E+00
DAV:  69    -0.830619618222E+03    0.11200E+00   -0.13936E-01  4830   0.164E+00    0.614E+00
DAV:  70    -0.830310458534E+03    0.30916E+00   -0.55515E-02  4830   0.124E+00    0.553E+00
DAV:  71    -0.830287999700E+03    0.22459E-01   -0.83686E-02  4635   0.113E+00    0.551E+00
DAV:  72    -0.829473705259E+03    0.81429E+00   -0.19368E+00  4770   0.487E+00    0.461E+00
DAV:  73    -0.829519492692E+03   -0.45787E-01   -0.44181E-01  4410   0.194E+00    0.429E+00
DAV:  74    -0.829527655288E+03   -0.81626E-02   -0.29282E-02  4965   0.798E-01    0.432E+00
DAV:  75    -0.829521323226E+03    0.63321E-02   -0.32498E-03  4770   0.258E-01    0.429E+00
DAV:  76    -0.829502422400E+03    0.18901E-01   -0.16150E-03  4815   0.171E-01    0.421E+00
DAV:  77    -0.829268827623E+03    0.23359E+00   -0.50682E-01  4620   0.247E+00    0.520E+00
DAV:  78    -0.828990055619E+03    0.27877E+00   -0.47086E-01  4455   0.192E+00    0.351E+00
DAV:  79    -0.828937860830E+03    0.52195E-01   -0.12451E-01  4770   0.142E+00    0.282E+00
DAV:  80    -0.828977603340E+03   -0.39743E-01   -0.58645E-02  4365   0.133E+00    0.290E+00
DAV:  81    -0.829007004839E+03   -0.29401E-01   -0.84254E-02  4710   0.108E+00    0.312E+00
DAV:  82    -0.828961415562E+03    0.45589E-01   -0.11484E-01  4335   0.172E+00    0.330E+00
DAV:  83    -0.829031435267E+03   -0.70020E-01   -0.85040E-02  4065   0.108E+00    0.336E+00
DAV:  84    -0.828951694069E+03    0.79741E-01   -0.39178E-02  4215   0.710E-01    0.311E+00
DAV:  85    -0.828905219576E+03    0.46474E-01   -0.11471E-01  4545   0.673E-01    0.304E+00
DAV:  86    -0.828929538475E+03   -0.24319E-01   -0.89537E-02  3600   0.445E-01    0.295E+00
DAV:  87    -0.828833104748E+03    0.96434E-01   -0.54154E-01  4815   0.214E+00    0.375E+00
DAV:  88    -0.828828267792E+03    0.48370E-02   -0.11654E-01  4170   0.872E-01    0.284E+00
DAV:  89    -0.828846236053E+03   -0.17968E-01   -0.17690E-02  4440   0.557E-01    0.279E+00
DAV:  90    -0.828898103607E+03   -0.51868E-01   -0.15843E-01  4995   0.803E-01    0.265E+00
DAV:  91    -0.828922801119E+03   -0.24698E-01   -0.20788E-02  4380   0.562E-01    0.266E+00
DAV:  92    -0.828983272239E+03   -0.60471E-01   -0.21183E-01  4830   0.305E+00    0.264E+00
DAV:  93    -0.828974384307E+03    0.88879E-02   -0.14181E-01  4860   0.135E+00    0.225E+00
DAV:  94    -0.828915198963E+03    0.59185E-01   -0.58084E-02  4770   0.103E+00    0.196E+00
DAV:  95    -0.828850921609E+03    0.64277E-01   -0.20209E-02  4395   0.609E-01    0.177E+00
DAV:  96    -0.828845500592E+03    0.54210E-02   -0.81863E-01  4560   0.816E-01    0.340E+00
DAV:  97    -0.828851084403E+03   -0.55838E-02   -0.64779E-02  3375   0.692E-01    0.310E+00
DAV:  98    -0.828852423220E+03   -0.13388E-02   -0.31926E-02  4665   0.425E-01    0.336E+00
DAV:  99    -0.828848103401E+03    0.43198E-02   -0.24820E-03  4245   0.166E-01    0.336E+00
DAV: 100    -0.828842851150E+03    0.52523E-02   -0.89398E-04  3780   0.112E-01    0.336E+00
DAV: 101    -0.828831277672E+03    0.11573E-01   -0.67376E-03  3870   0.257E-01    0.315E+00
DAV: 102    -0.828861314138E+03   -0.30036E-01   -0.92370E-02  4095   0.877E-01    0.306E+00
DAV: 103    -0.828798139160E+03    0.63175E-01   -0.44645E-02  3795   0.541E-01    0.291E+00
DAV: 104    -0.828761149946E+03    0.36989E-01   -0.32809E-02  4455   0.290E-01    0.249E+00
DAV: 105    -0.828728244856E+03    0.32905E-01   -0.47394E-03  4140   0.251E-01    0.234E+00
DAV: 106    -0.828704015225E+03    0.24230E-01   -0.36769E-02  4185   0.230E-01    0.780E-01
DAV: 107    -0.828722391297E+03   -0.18376E-01   -0.17057E-02  3195   0.307E-01    0.748E-01
DAV: 108    -0.828721473711E+03    0.91759E-03   -0.17873E-03  4005   0.137E-01    0.772E-01
DAV: 109    -0.828721907755E+03   -0.43404E-03   -0.50297E-03  3825   0.134E-01    0.676E-01
DAV: 110    -0.828720806176E+03    0.11016E-02   -0.18193E-03  3450   0.136E-01    0.592E-01
DAV: 111    -0.828721067695E+03   -0.26152E-03   -0.70867E-04  4095   0.910E-02    0.570E-01
DAV: 112    -0.828722956026E+03   -0.18883E-02   -0.38937E-03  4440   0.147E-01    0.656E-01
DAV: 113    -0.828723342525E+03   -0.38650E-03   -0.98248E-03  3765   0.159E-01    0.110E+00
DAV: 114    -0.828720370591E+03    0.29719E-02   -0.51596E-03  3345   0.161E-01    0.885E-01
DAV: 115    -0.828717793671E+03    0.25769E-02   -0.14967E-03  4200   0.134E-01    0.343E-01
DAV: 116    -0.828720040770E+03   -0.22471E-02   -0.14126E-03  3795   0.132E-01    0.123E-01
DAV: 117    -0.828720599057E+03   -0.55829E-03   -0.58050E-04  4125   0.803E-02    0.143E-01
DAV: 118    -0.828720529466E+03    0.69591E-04   -0.10056E-04  2415   0.488E-02    0.746E-02
DAV: 119    -0.828720572637E+03   -0.43171E-04   -0.37240E-04  2100   0.568E-02
   1 F= -.82872057E+03 E0= -.82870453E+03  d E =-.320853E-01

  FREE ENERGIE OF THE ION-ELECTRON SYSTEM (eV)
  ---------------------------------------------------
  free  energy   TOTEN  =      -828.72057264 eV

  energy  without entropy=     -828.68848734  energy(sigma->0) =     -828.70452999

 dipolmoment           0.000000      0.000000     -0.588381 electrons x Angstroem

 POSITION                                       TOTAL-FORCE (eV/Angst)
 -----------------------------------------------------------------------------------
      2.23088      7.10247     35.72662         0.019943      0.019965      0.079515
      5.51924      3.02907     34.99319        -0.011035     -0.005568      0.171931
      1.78259      3.49758     21.73343         0.000466     -0.017337      0.052980
      1.78259      2.71526     24.21223        -0.000317      0.016308      0.058761
      5.34776      3.49758     21.73343         0.000616     -0.017958      0.054845
      5.34776      2.71526     24.21223        -0.000379      0.016972      0.067570
      3.59726      0.78937     35.37064         0.013355     -0.030215      0.097373
      0.00000      5.28111      8.14423        -0.012061      0.040847      0.070399
     -0.00000      6.73840     11.44675         0.000683      0.020967      0.019557
      1.78258      4.03764     20.16975        -0.000613      0.032691      0.019735
      1.78259      2.17281     22.66134        -0.000491      0.022405     -0.045515
      1.78259      4.14538     24.98548         0.001835      0.005180     -0.025049
      1.78259      5.35392     28.33477         0.029055     -0.046099      0.114085
      3.56517      5.28111      8.14423        -0.011858      0.041264      0.070525
      3.56517      6.73840     11.44675         0.000808      0.020774      0.019423
      5.34776      4.03764     20.16975        -0.000769      0.032924      0.019527
      5.34776      2.17281     22.66134        -0.000665      0.020831     -0.047619
      5.34776      4.14538     24.98548         0.002654      0.014024     -0.046165
      5.34776      5.35392     28.33477        -0.057149      0.026977      0.050677
      0.00000      1.09302     14.06390         0.000705     -0.019075     -0.386290
      1.78259      2.80965     16.48771         0.001227      0.006186     -0.392519
      0.04021      6.79687     30.83421        -0.138416      0.107381      0.039146
      0.07638      1.27552     33.02559         0.087575     -0.281401     -0.048478
      3.56517      1.09302     14.06390         0.001541     -0.018932     -0.386554
      5.34776      2.80965     16.48771         0.001482      0.006762     -0.392406
      3.50059      6.79622     30.89352        -0.116934     -0.041385     -0.168808
      3.38937      1.16943     33.63350        -0.022112     -0.027814     -0.120160
      1.78259      0.34634      7.72053         0.014439     -0.177222      0.083203
      1.78259      4.05470      7.33072        -0.006379      0.070857     -0.063895
      0.00000      4.74999     10.44732        -0.004949     -0.018098     -0.095547
     -0.00000      1.09019     11.11050        -0.014539      0.000607     -0.060239
      0.00000      6.28627     13.67489         0.003236     -0.054226      0.005453
      1.78259      2.79626     13.80345         0.007179      0.216207      0.191872
     -0.00000      0.76092     16.38083        -0.011832     -0.023858      0.326677
      0.00000      4.44654     16.54270        -0.003919      0.002160      0.033979
      1.78259      2.17041     18.92032         0.001213     -0.103036      0.232893
     -0.00000      5.47927     19.93581        -0.006710      0.005500     -0.001431
     -0.00000      0.79328     22.29495         0.012242     -0.009748     -0.020440
     -0.00000      5.46288     24.39861         0.012467      0.024694      0.042736
      1.78259      3.44170     27.16603         0.000795     -0.173896     -0.043022
     -0.00000      6.82433     28.01329         0.049579      0.023898     -0.112788
      1.76674      4.83908     30.53542         0.039254      0.034857     -0.050241
     -0.02517      1.48546     30.61767        -0.124909     -0.009435      0.078779
     -0.10315      6.39980     33.24157         0.153667      0.059850      0.066735
      1.66535      2.91116     33.78180         0.048492      0.074644      0.013541
      5.34776      0.34634      7.72053         0.014295     -0.176764      0.083067
      5.34776      4.05470      7.33072        -0.005959      0.071046     -0.063892
      3.56517      4.74999     10.44732        -0.004941     -0.018242     -0.095297
      3.56517      1.09019     11.11050        -0.014799      0.000670     -0.060535
      3.56517      6.28627     13.67489         0.003687     -0.054164      0.005498
      5.34776      2.79626     13.80345         0.007582      0.216114      0.192422
      3.56517      0.76092     16.38083        -0.011196     -0.023942      0.327095
      3.56518      4.44654     16.54270        -0.002867      0.002202      0.034091
      5.34776      2.17041     18.92032         0.001207     -0.102973      0.232385
      3.56517      5.47927     19.93581        -0.006693      0.005447     -0.001388
      3.56517      0.79328     22.29495         0.013022     -0.009914     -0.020502
      3.56517      5.46288     24.39861         0.016680      0.023105      0.041875
      5.34776      3.44170     27.16603         0.004212     -0.077060     -0.000643
      3.56517      6.82433     28.01329        -0.046457      0.034738     -0.089638
      5.32368      4.86187     30.51159        -0.000303     -0.040532      0.067598
      3.53860      1.46635     30.83260         0.098820      0.113186      0.032292
      3.61744      6.49281     33.26729         0.020408      0.021978      0.013307
      5.29935      2.98925     33.54492        -0.045168      0.124677     -0.272486
 -----------------------------------------------------------------------------------
    total drift:                                0.000857     -0.101029      0.061534
```

So E = −828.7045 − (−813.1213) − (−15.0644) = −0.519 eV, against PET-MAD's −0.653. The largest force on the molecule's atoms is 0.17 eV/Å.

With CO₂:

```
       N       E                     dE             d eps       ncg     rms          rms(c)
DAV:   1    -0.746612963476E+04   -0.74661E+04   -0.37598E+04  4856   0.245E+02    0.206E+02
DAV:   2    -0.137086123336E+06   -0.12962E+06   -0.24172E+06  5036   0.512E+03    0.396E+02
DAV:   3    -0.614534952717E+05    0.75633E+05   -0.70235E+04  5080   0.343E+03    0.273E+02
DAV:   4    -0.194089204971E+05    0.42045E+05   -0.78516E+04  5120   0.863E+02    0.272E+02
DAV:   5    -0.618577475999E+04    0.13223E+05   -0.95169E+04  4976   0.855E+02    0.228E+02
DAV:   6    -0.615321610311E+04    0.32559E+02   -0.26677E+04  4912   0.797E+02    0.180E+02
DAV:   7    -0.466208243524E+04    0.14911E+04   -0.62925E+03  5192   0.536E+02    0.186E+02
DAV:   8    -0.397088496880E+04    0.69120E+03   -0.51784E+03  5200   0.289E+02    0.175E+02
DAV:   9    -0.412083283000E+04   -0.14995E+03   -0.41211E+03  5200   0.357E+02    0.163E+02
DAV:  10    -0.278084083950E+04    0.13400E+04   -0.16429E+03  5192   0.288E+02    0.133E+02
DAV:  11    -0.263579658665E+04    0.14504E+03   -0.91246E+02  5040   0.147E+02    0.121E+02
DAV:  12    -0.226845801901E+04    0.36734E+03   -0.39827E+02  5032   0.100E+02    0.116E+02
DAV:  13    -0.593940347287E+03    0.16745E+04   -0.17761E+03  4880   0.123E+02    0.117E+02
DAV:  14    -0.446327057662E+03    0.14761E+03   -0.27844E+03  5168   0.215E+02    0.105E+02
DAV:  15    -0.993007705097E+03   -0.54668E+03   -0.50027E+03  5160   0.269E+02    0.873E+01
DAV:  16    -0.101259976598E+04   -0.19592E+02   -0.39019E+03  5120   0.426E+02    0.791E+01
DAV:  17    -0.120721189633E+04   -0.19461E+03   -0.14160E+03  5000   0.164E+02    0.770E+01
DAV:  18    -0.157978085070E+04   -0.37257E+03   -0.96755E+02  4984   0.119E+02    0.877E+01
DAV:  19    -0.127109888675E+04    0.30868E+03   -0.72507E+02  4944   0.127E+02    0.699E+01
DAV:  20    -0.132953441978E+04   -0.58436E+02   -0.23634E+02  5016   0.597E+01    0.717E+01
DAV:  21    -0.119707751173E+04    0.13246E+03   -0.12862E+02  5016   0.461E+01    0.639E+01
DAV:  22    -0.110723252844E+04    0.89845E+02   -0.60007E+01  4832   0.257E+01    0.575E+01
DAV:  23    -0.102302556939E+04    0.84207E+02   -0.51949E+01  4752   0.226E+01    0.523E+01
DAV:  24    -0.102746904394E+04   -0.44435E+01   -0.55129E+01  4528   0.194E+01    0.508E+01
DAV:  25    -0.104238786490E+04   -0.14919E+02   -0.37291E+01  4560   0.193E+01    0.523E+01
DAV:  26    -0.936127735131E+03    0.10626E+03   -0.79739E+01  4568   0.190E+01    0.425E+01
DAV:  27    -0.108621677813E+04   -0.15009E+03   -0.70507E+01  4408   0.219E+01    0.618E+01
DAV:  28    -0.994646511908E+03    0.91570E+02   -0.29928E+01  4480   0.147E+01    0.510E+01
DAV:  29    -0.103651721065E+04   -0.41871E+02   -0.18412E+01  4552   0.828E+00    0.582E+01
DAV:  30    -0.104389574270E+04   -0.73785E+01   -0.56741E+00  4680   0.595E+00    0.606E+01
DAV:  31    -0.104315016957E+04    0.74557E+00   -0.26083E+00  5064   0.350E+00    0.608E+01
DAV:  32    -0.100275993833E+04    0.40390E+02   -0.51151E+00  4400   0.519E+00    0.552E+01
DAV:  33    -0.100011818245E+04    0.26418E+01   -0.87625E-01  4256   0.226E+00    0.547E+01
DAV:  34    -0.101294853357E+04   -0.12830E+02   -0.91179E-01  4808   0.239E+00    0.577E+01
DAV:  35    -0.101324705136E+04   -0.29852E+00   -0.19152E-01  4248   0.880E-01    0.578E+01
DAV:  36    -0.102221512124E+04   -0.89681E+01   -0.45655E+00  4536   0.443E+00    0.587E+01
DAV:  37    -0.101101157550E+04    0.11204E+02   -0.35209E+00  4592   0.601E+00    0.561E+01
DAV:  38    -0.952545351207E+03    0.58466E+02   -0.10956E+01  4600   0.560E+00    0.436E+01
DAV:  39    -0.972071569634E+03   -0.19526E+02   -0.78464E+00  4336   0.596E+00    0.496E+01
DAV:  40    -0.994272660984E+03   -0.22201E+02   -0.98765E+00  4624   0.596E+00    0.556E+01
DAV:  41    -0.966244058492E+03    0.28029E+02   -0.35997E+00  4520   0.421E+00    0.507E+01
DAV:  42    -0.919115216519E+03    0.47129E+02   -0.14984E+01  4600   0.641E+00    0.354E+01
DAV:  43    -0.913100345780E+03    0.60149E+01   -0.64286E+00  4400   0.675E+00    0.335E+01
DAV:  44    -0.960882280687E+03   -0.47782E+02   -0.15567E+01  4680   0.848E+00    0.487E+01
DAV:  45    -0.912779709822E+03    0.48103E+02   -0.12307E+01  4472   0.650E+00    0.347E+01
DAV:  46    -0.906708185727E+03    0.60715E+01   -0.50967E+00  4536   0.552E+00    0.309E+01
DAV:  47    -0.955049097095E+03   -0.48341E+02   -0.50047E+02  4384   0.497E+01    0.705E+01
DAV:  48    -0.959179042678E+03   -0.41299E+01   -0.36871E+02  4848   0.779E+01    0.828E+01
DAV:  49    -0.981116466068E+03   -0.21937E+02   -0.11377E+02  4936   0.259E+01    0.933E+01
DAV:  50    -0.989768765723E+03   -0.86523E+01   -0.54580E+01  4896   0.204E+01    0.960E+01
DAV:  51    -0.985394087851E+03    0.43747E+01   -0.26069E+01  4912   0.946E+00    0.975E+01
DAV:  52    -0.991864637314E+03   -0.64705E+01   -0.68328E+01  4520   0.363E+01    0.955E+01
DAV:  53    -0.100951670365E+04   -0.17652E+02   -0.50098E+01  4976   0.178E+01    0.978E+01
DAV:  54    -0.101247900693E+04   -0.29623E+01   -0.15019E+01  5048   0.981E+00    0.100E+02
DAV:  55    -0.101301612546E+04   -0.53712E+00   -0.46940E+00  4888   0.433E+00    0.101E+02
DAV:  56    -0.101209865453E+04    0.91747E+00   -0.12247E+00  5000   0.215E+00    0.101E+02
DAV:  57    -0.879053742517E+03    0.13304E+03   -0.43445E+01  4904   0.383E+01    0.596E+01
DAV:  58    -0.888173116986E+03   -0.91194E+01   -0.16106E+01  4488   0.172E+01    0.658E+01
DAV:  59    -0.879413713707E+03    0.87594E+01   -0.57377E+00  4816   0.169E+01    0.549E+01
DAV:  60    -0.879465267386E+03   -0.51554E-01   -0.67235E+00  4704   0.143E+01    0.491E+01
DAV:  61    -0.882069881687E+03   -0.26046E+01   -0.28071E+00  4824   0.571E+00    0.527E+01
DAV:  62    -0.863638310533E+03    0.18432E+02   -0.44289E+01  4720   0.422E+01    0.341E+01
DAV:  63    -0.866281065460E+03   -0.26428E+01   -0.28214E+01  4896   0.159E+01    0.334E+01
DAV:  64    -0.863567511558E+03    0.27136E+01   -0.11728E+01  4680   0.113E+01    0.319E+01
DAV:  65    -0.863543549118E+03    0.23962E-01   -0.63016E+00  4640   0.688E+00    0.273E+01
DAV:  66    -0.865172680517E+03   -0.16291E+01   -0.40140E+00  4752   0.630E+00    0.273E+01
DAV:  67    -0.861174612386E+03    0.39981E+01   -0.80201E+00  4616   0.941E+00    0.238E+01
DAV:  68    -0.858928049363E+03    0.22466E+01   -0.12324E+01  4984   0.917E+00    0.217E+01
DAV:  69    -0.858407997142E+03    0.52005E+00   -0.25042E+00  4464   0.405E+00    0.214E+01
DAV:  70    -0.856516741194E+03    0.18913E+01   -0.13525E+00  4856   0.309E+00    0.207E+01
DAV:  71    -0.856114631645E+03    0.40211E+00   -0.27159E-01  4704   0.153E+00    0.204E+01
DAV:  72    -0.848545733034E+03    0.75689E+01   -0.98263E+00  4544   0.133E+01    0.205E+01
DAV:  73    -0.847741793133E+03    0.80394E+00   -0.11160E+01  4736   0.101E+01    0.258E+01
DAV:  74    -0.845078786919E+03    0.26630E+01   -0.10781E+01  4552   0.694E+00    0.196E+01
DAV:  75    -0.844710851670E+03    0.36794E+00   -0.33656E+00  4720   0.520E+00    0.195E+01
DAV:  76    -0.845289125400E+03   -0.57827E+00   -0.15446E+00  4872   0.415E+00    0.220E+01
DAV:  77    -0.846761123480E+03   -0.14720E+01   -0.44325E+00  4784   0.558E+00    0.282E+01
DAV:  78    -0.845989054149E+03    0.77207E+00   -0.12190E+00  4536   0.368E+00    0.277E+01
DAV:  79    -0.846194063636E+03   -0.20501E+00   -0.31818E-01  4464   0.172E+00    0.280E+01
DAV:  80    -0.846643776096E+03   -0.44971E+00   -0.13484E-01  4808   0.182E+00    0.287E+01
DAV:  81    -0.846893994517E+03   -0.25022E+00   -0.12242E-01  4736   0.149E+00    0.291E+01
DAV:  82    -0.846959354857E+03   -0.65360E-01   -0.24918E+00  4696   0.429E+00    0.321E+01
DAV:  83    -0.845729554158E+03    0.12298E+01   -0.79210E-01  4416   0.228E+00    0.279E+01
DAV:  84    -0.845909313398E+03   -0.17976E+00   -0.81805E-01  4632   0.213E+00    0.276E+01
DAV:  85    -0.845973127701E+03   -0.63814E-01   -0.15712E-01  4632   0.150E+00    0.276E+01
DAV:  86    -0.845361735990E+03    0.61139E+00   -0.16665E-01  4736   0.179E+00    0.265E+01
DAV:  87    -0.845207068549E+03    0.15467E+00   -0.81731E+00  4824   0.888E+00    0.211E+01
DAV:  88    -0.846007577033E+03   -0.80051E+00   -0.14049E+00  4576   0.430E+00    0.215E+01
DAV:  89    -0.845892824755E+03    0.11475E+00   -0.63544E-01  4768   0.320E+00    0.224E+01
DAV:  90    -0.846290658337E+03   -0.39783E+00   -0.63632E-01  4784   0.354E+00    0.222E+01
DAV:  91    -0.846396994075E+03   -0.10634E+00   -0.28027E-01  4520   0.200E+00    0.225E+01
DAV:  92    -0.845758989671E+03    0.63800E+00   -0.92631E+00  4664   0.158E+01    0.280E+01
DAV:  93    -0.843682675873E+03    0.20763E+01   -0.48938E+00  4648   0.565E+00    0.241E+01
DAV:  94    -0.842786362712E+03    0.89631E+00   -0.13572E+00  4728   0.447E+00    0.222E+01
DAV:  95    -0.841194621068E+03    0.15917E+01   -0.20483E+00  4872   0.541E+00    0.170E+01
DAV:  96    -0.841163284329E+03    0.31337E-01   -0.72592E-01  4728   0.263E+00    0.153E+01
DAV:  97    -0.839788094357E+03    0.13752E+01   -0.61297E+00  4824   0.790E+00    0.577E+00
DAV:  98    -0.839952722769E+03   -0.16463E+00   -0.20689E+00  4532   0.360E+00    0.521E+00
DAV:  99    -0.839933694058E+03    0.19029E-01   -0.44345E-01  4808   0.251E+00    0.531E+00
DAV: 100    -0.839676129731E+03    0.25756E+00   -0.47797E-01  4728   0.265E+00    0.410E+00
DAV: 101    -0.839440273280E+03    0.23586E+00   -0.44511E-01  4800   0.266E+00    0.319E+00
DAV: 102    -0.839162195723E+03    0.27808E+00   -0.20529E-01  4816   0.212E+00    0.266E+00
DAV: 103    -0.838862331793E+03    0.29986E+00   -0.28273E-01  4664   0.207E+00    0.243E+00
DAV: 104    -0.838737924903E+03    0.12441E+00   -0.22405E-01  4632   0.134E+00    0.219E+00
DAV: 105    -0.838718031221E+03    0.19894E-01   -0.87727E-02  4504   0.110E+00    0.223E+00
DAV: 106    -0.838718702552E+03   -0.67133E-03   -0.34969E-02  4600   0.689E-01    0.217E+00
DAV: 107    -0.838682683603E+03    0.36019E-01   -0.40367E-02  4432   0.988E-01    0.167E+00
DAV: 108    -0.838638962912E+03    0.43721E-01   -0.27946E-02  4656   0.994E-01    0.126E+00
DAV: 109    -0.838619141590E+03    0.19821E-01   -0.14261E-02  4960   0.520E-01    0.106E+00
DAV: 110    -0.838602630695E+03    0.16511E-01   -0.82644E-03  4736   0.399E-01    0.947E-01
DAV: 111    -0.838596393662E+03    0.62370E-02   -0.81758E-03  4352   0.379E-01    0.125E+00
DAV: 112    -0.838632655588E+03   -0.36262E-01   -0.30200E-02  4592   0.996E-01    0.321E+00
DAV: 113    -0.838670778596E+03   -0.38123E-01   -0.39831E-02  4008   0.604E-01    0.381E+00
DAV: 114    -0.838658244219E+03    0.12534E-01   -0.52058E-03  4840   0.305E-01    0.376E+00
DAV: 115    -0.838661868112E+03   -0.36239E-02   -0.49089E-04  3552   0.123E-01    0.377E+00
DAV: 116    -0.838650737409E+03    0.11131E-01   -0.17331E-03  4784   0.192E-01    0.371E+00
DAV: 117    -0.838666087704E+03   -0.15350E-01   -0.44915E-03  4848   0.356E-01    0.366E+00
DAV: 118    -0.838643285564E+03    0.22802E-01   -0.14990E-02  4112   0.213E-01    0.330E+00
DAV: 119    -0.838676264203E+03   -0.32979E-01   -0.51791E-03  4096   0.256E-01    0.350E+00
DAV: 120    -0.838678545965E+03   -0.22818E-02   -0.22145E-03  4040   0.116E-01    0.353E+00
DAV: 121    -0.838679217830E+03   -0.67187E-03   -0.29161E-04  2864   0.853E-02    0.354E+00
DAV: 122    -0.838639090934E+03    0.40127E-01   -0.36495E-03  4552   0.269E-01    0.324E+00
DAV: 123    -0.838629342081E+03    0.97489E-02   -0.65665E-03  4712   0.231E-01    0.327E+00
DAV: 124    -0.838599280154E+03    0.30062E-01   -0.49375E-03  4336   0.300E-01    0.305E+00
DAV: 125    -0.838587538442E+03    0.11742E-01   -0.10682E-02  4600   0.339E-01    0.255E+00
DAV: 126    -0.838604453253E+03   -0.16915E-01   -0.57584E-03  3912   0.384E-01    0.278E+00
DAV: 127    -0.838611120646E+03   -0.66674E-02   -0.23539E-03  4328   0.260E-01    0.295E+00
DAV: 128    -0.838598613158E+03    0.12507E-01   -0.14125E-03  4304   0.136E-01    0.280E+00
DAV: 129    -0.838592987780E+03    0.56254E-02   -0.60591E-04  3600   0.107E-01    0.277E+00
DAV: 130    -0.838558981585E+03    0.34006E-01   -0.99553E-03  4752   0.487E-01    0.109E+00
DAV: 131    -0.838565676447E+03   -0.66949E-02   -0.33622E-02  3656   0.561E-01    0.602E-01
DAV: 132    -0.838567140500E+03   -0.14641E-02   -0.10495E-02  4144   0.312E-01    0.612E-01
DAV: 133    -0.838566156892E+03    0.98361E-03   -0.25408E-03  4392   0.260E-01    0.128E+00
DAV: 134    -0.838557238945E+03    0.89179E-02   -0.57836E-03  4016   0.230E-01    0.107E+00
DAV: 135    -0.838561186684E+03   -0.39477E-02   -0.14264E-03  4416   0.179E-01    0.138E+00
DAV: 136    -0.838550440238E+03    0.10746E-01   -0.18906E-03  4224   0.150E-01    0.696E-01
DAV: 137    -0.838551793885E+03   -0.13536E-02   -0.52237E-03  4472   0.342E-01    0.540E-01
DAV: 138    -0.838551704701E+03    0.89185E-04   -0.91250E-03  4160   0.292E-01    0.500E-01
DAV: 139    -0.838550735809E+03    0.96889E-03   -0.51194E-03  4608   0.245E-01    0.457E-01
DAV: 140    -0.838552309853E+03   -0.15740E-02   -0.12169E-03  4288   0.158E-01    0.666E-01
DAV: 141    -0.838552733147E+03   -0.42329E-03   -0.14280E-03  4672   0.129E-01    0.793E-01
DAV: 142    -0.838549189511E+03    0.35436E-02   -0.52688E-04  3432   0.116E-01    0.505E-01
DAV: 143    -0.838550387058E+03   -0.11975E-02   -0.52573E-04  3464   0.769E-02    0.432E-01
DAV: 144    -0.838550313199E+03    0.73859E-04   -0.77930E-05  2344   0.587E-02    0.344E-01
DAV: 145    -0.838550238456E+03    0.74743E-04   -0.11337E-04  2280   0.594E-02    0.255E-01
DAV: 146    -0.838550178560E+03    0.59896E-04   -0.97834E-05  2280   0.651E-02
   1 F= -.83855018E+03 E0= -.83853691E+03  d E =-.265361E-01

  FREE ENERGIE OF THE ION-ELECTRON SYSTEM (eV)
  ---------------------------------------------------
  free  energy   TOTEN  =      -838.55017856 eV

  energy  without entropy=     -838.52364242  energy(sigma->0) =     -838.53691049

 dipolmoment           0.000000      0.000000     -0.649918 electrons x Angstroem

 POSITION                                       TOTAL-FORCE (eV/Angst)
 -----------------------------------------------------------------------------------
      2.69442      0.45036     36.17143         0.016678      0.030423     -0.133186
      1.78259      3.49758     21.73343         0.000316     -0.031264      0.095200
      1.78259      2.71526     24.21223         0.000060      0.040284      0.116341
      5.34776      3.49758     21.73343         0.000047     -0.031081      0.094526
      5.34776      2.71526     24.21223        -0.000579      0.038110      0.111702
      3.59606      0.79389     35.51020         0.042920      0.017766      0.282324
      1.81450      0.10983     36.83197        -0.058413     -0.011369      0.109693
      0.00000      5.28111      8.14423        -0.011879      0.045880      0.069905
     -0.00000      6.73840     11.44675         0.000463      0.021239      0.019417
      1.78258      4.03764     20.16975        -0.001076      0.023761     -0.020461
      1.78259      2.17281     22.66134        -0.000819      0.023623     -0.091802
      1.78259      4.14538     24.98548         0.000658      0.020158     -0.084006
      1.78259      5.35392     28.33477        -0.007223      0.026625      0.153199
      3.56517      5.28111      8.14423        -0.011739      0.046113      0.070087
      3.56517      6.73840     11.44675         0.000417      0.021273      0.019311
      5.34776      4.03764     20.16975        -0.000985      0.023664     -0.019964
      5.34776      2.17281     22.66134        -0.000842      0.024092     -0.091442
      5.34776      4.14538     24.98548         0.000117      0.015993     -0.084072
      5.34776      5.35392     28.33477         0.004280      0.033059      0.144283
      0.00000      1.09302     14.06390         0.000801     -0.018329     -0.387802
      1.78259      2.80965     16.48771         0.001110      0.003195     -0.390452
      0.02409      6.80353     30.87176        -0.157550     -0.197117     -0.346199
     -0.01104      1.44410     33.04272         0.017720     -0.316721     -0.104835
      3.56517      1.09302     14.06390         0.000733     -0.018272     -0.387287
      5.34776      2.80965     16.48771         0.000794      0.002328     -0.390660
      3.54853      6.80620     30.86178         0.078200     -0.222116     -0.305323
      3.58869      1.40022     33.23456         0.045788     -0.255959     -0.376435
      1.78259      0.34634      7.72053         0.014016     -0.179479      0.082986
      1.78259      4.05470      7.33072        -0.005836      0.072344     -0.063884
      0.00000      4.74999     10.44732        -0.005160     -0.016400     -0.095354
     -0.00000      1.09019     11.11050        -0.014935      0.002145     -0.060717
      0.00000      6.28627     13.67489         0.003471     -0.052571      0.004650
      1.78259      2.79626     13.80345         0.007475      0.217447      0.191521
     -0.00000      0.76092     16.38083        -0.011565     -0.023461      0.326760
      0.00000      4.44654     16.54270        -0.003577      0.004958      0.031896
      1.78259      2.17041     18.92032         0.000844     -0.089839      0.242804
     -0.00000      5.47927     19.93581        -0.007008      0.010302      0.006576
     -0.00000      0.79328     22.29495         0.012225     -0.010441     -0.015536
     -0.00000      5.46288     24.39861         0.013539      0.021785      0.051266
      1.78259      3.44170     27.16603        -0.002891     -0.138680      0.035034
     -0.00000      6.82433     28.01329         0.050165      0.013700     -0.129819
      1.78090      4.86765     30.53947         0.025884     -0.055686      0.019581
     -0.00002      1.51727     30.60207         0.021994      0.328315      0.127262
     -0.04553      6.56369     33.24049         0.042401      0.055594      0.170832
      1.76219      2.93506     33.78028         0.010211      0.147680     -0.003820
      5.34776      0.34634      7.72053         0.013699     -0.179855      0.083022
      5.34776      4.05470      7.33072        -0.006103      0.072204     -0.064381
      3.56517      4.74999     10.44732        -0.005515     -0.016631     -0.095480
      3.56517      1.09019     11.11050        -0.015109      0.002198     -0.060549
      3.56517      6.28627     13.67489         0.002799     -0.052482      0.004571
      5.34776      2.79626     13.80345         0.006636      0.217364      0.191145
      3.56517      0.76092     16.38083        -0.012146     -0.023578      0.325892
      3.56518      4.44654     16.54270        -0.003864      0.004780      0.031887
      5.34776      2.17041     18.92032         0.000928     -0.089838      0.243111
      3.56517      5.47927     19.93581        -0.007067      0.010395      0.006997
      3.56517      0.79328     22.29495         0.012475     -0.010245     -0.015474
      3.56517      5.46288     24.39861         0.013777      0.023501      0.049880
      5.34776      3.44170     27.16603        -0.003269     -0.096401      0.029540
      3.56517      6.82433     28.01329        -0.050032      0.026369     -0.150717
      5.34375      4.87215     30.52765         0.028289     -0.052179      0.069339
      3.56353      1.51359     30.72005        -0.003225      0.318841      0.212178
      3.61733      6.57143     33.24218        -0.063522      0.067057      0.211064
      5.36329      2.97693     33.72975        -0.020003      0.115432     -0.066124
 -----------------------------------------------------------------------------------
    total drift:                                0.021213     -0.174751      0.019399
```

For CO₂ alone:

```
  FREE ENERGIE OF THE ION-ELECTRON SYSTEM (eV)
  ---------------------------------------------------
  free  energy   TOTEN  =       -25.19075556 eV

  energy  without entropy=      -25.19075556  energy(sigma->0) =      -25.19075556
```

So E = −838.5369 − (−813.1213) − (−25.1908) = −0.225 eV, against PET-MAD's −0.591. The largest force on the molecule's atoms is 0.29 eV/Å.

### Result

| Molecule | PET-MAD (eV) | DFT at that geometry, where checked (eV) | Closest contacts (Å) |
| --- | --- | --- | --- |
| NH₃ | −1.30 | −1.06 | N–Ti 2.23, H–Ti 2.72 |
| CO | −1.05 |  | C–Ti 2.09, O–Ti 3.22 |
| H₂O | −0.92 | −0.74 | O–Ti 2.19, H–Ti 2.62 |
| H₂O, split | −0.65 | −0.52 | H–Se 1.47, O–Ti 1.79 |
| CO₂ | −0.59 | −0.22 | O–Ti 2.36, C–Ti 3.21 |

DFT differs from PET-MAD by +0.24, +0.18, +0.13 and +0.37 eV. The largest in size, 0.37 eV, is taken as PET-MAD's error bar for the molecules that were checked.

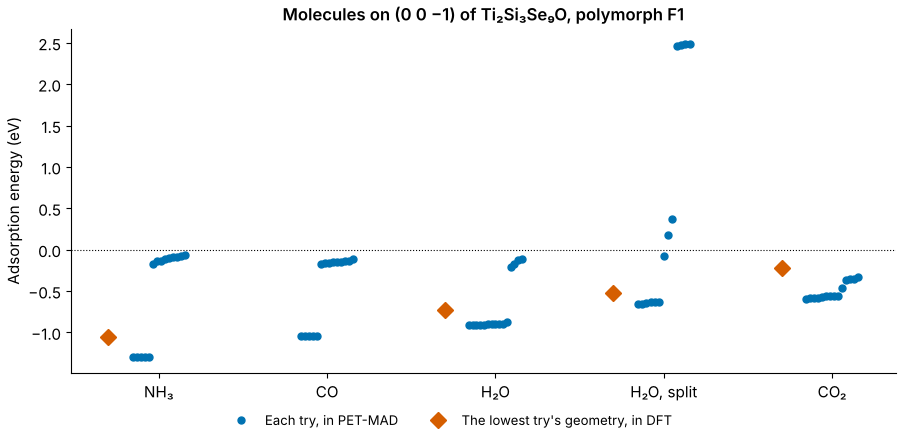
The adsorption energy at the end of each try that counts. Below zero the molecule is bound.

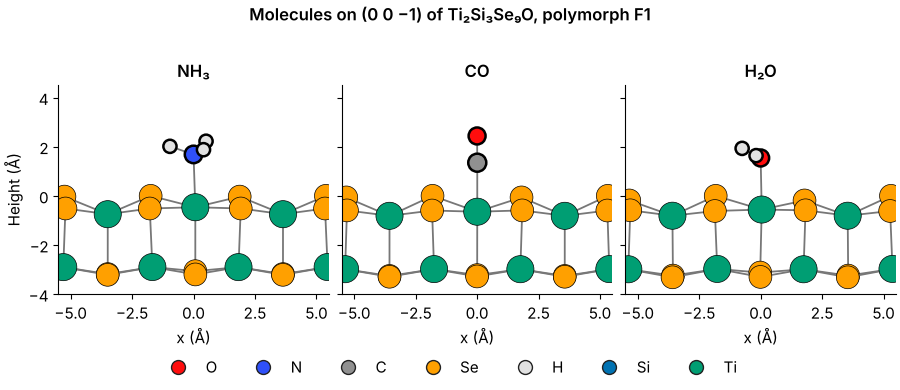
The geometries of the most strongly bound molecules in PET-MAD, seen along y, with a slice of the slab 7.2 Å deep. The molecule's atoms have heavy outlines and are drawn in front, and heights are from the face's outermost atom, which can lie outside the slice.

### Limits

These are static energies at 0 K for one molecule in each cell, with no zero-point energy or entropy. No barrier to splitting was calculated, and a search from random starts can miss the lowest site. Molecules with a spin, such as O₂, were left out, as PET-MAD has none. CO₂ was only started straight, and its lowest try stayed nearly so. Bent and bonded to the face, it might bind far more strongly.

## Native point defects in polymorph F1 of Ti₂Si₃Se₉O

### The set-up

The host is state F1-1, which belongs to polymorph F1. Its space group is Cm, with 30 atoms in its smallest cell.

Each defect is put in a supercell of 90 atoms, whose edges are 8.89, 8.89 and 28.45 Å and whose angles are 90.6°, 85.1° and 106.1°. A defect lies 8.89 Å from its nearest image. The supercell's vectors are the rows (−2, −1, 0), (−1, 1, 0) and (−1, 0, −1) in the small cell's. The cell is held at the perfect crystal's size and shape, as suits a dilute defect, and all the atoms move, with no symmetry imposed.

The energies are from VASP in r²SCAN+rVV10, with plane waves to 420 eV and lighter PAW datasets than the crystal's own relaxation had, as is usual for supercells. The supercell's k-mesh is 3×3×1, with a Gaussian smearing of 0.1 eV. The atoms are relaxed on it. A mesh with one more point along each axis then gives the energies that are used, and the difference measures their error. VASP's output for the small cell, with these settings, ended as follows.

```
       N       E                     dE             d eps       ncg     rms          rms(c)
...
DAV:  27    -0.399315538058E+03   -0.16267E-03   -0.16635E-03 13690   0.860E-02    0.599E-01
DAV:  28    -0.399315415654E+03    0.12240E-03   -0.60637E-05 13640   0.217E-02    0.582E-01
DAV:  29    -0.399315467466E+03   -0.51812E-04   -0.37907E-06  7800   0.108E-02    0.594E-01
DAV:  30    -0.399315129132E+03    0.33833E-03   -0.10791E-04 13580   0.290E-02    0.514E-01
DAV:  31    -0.399314730476E+03    0.39866E-03   -0.37315E-04 14780   0.536E-02    0.371E-01
DAV:  32    -0.399314484434E+03    0.24604E-03   -0.31253E-04 15630   0.587E-02    0.244E-01
DAV:  33    -0.399314416862E+03    0.67572E-04   -0.43852E-04 14400   0.484E-02    0.137E-01
DAV:  34    -0.399314428114E+03   -0.11252E-04   -0.30538E-05  8800   0.172E-02
   1 F= -.39931443E+03 E0= -.39931065E+03  d E =-.756276E-02

  free  energy   TOTEN  =      -399.31442811 eV
  energy  without entropy=     -399.30686536  energy(sigma->0) =     -399.31064674
```

VASP's last iterations for it, and its energy in eV, were these.

```
       N       E                     dE             d eps       ncg     rms          rms(c)
...
DAV:   9    -0.119797347493E+04    0.24814E-01   -0.10643E-01  5160   0.114E+00    0.772E-01
DAV:  10    -0.119797375930E+04   -0.28437E-03   -0.10746E-01  4304   0.571E-01    0.457E-01
DAV:  11    -0.119797312958E+04    0.62972E-03   -0.12919E-02  4176   0.249E-01    0.267E-01
DAV:  12    -0.119797240770E+04    0.72188E-03   -0.43855E-03  4448   0.218E-01    0.210E-01
DAV:  13    -0.119797224185E+04    0.16585E-03   -0.27587E-03  4248   0.129E-01    0.125E-01
DAV:  14    -0.119797213153E+04    0.11031E-03   -0.58370E-04  3056   0.776E-02
   1 F= -.11979721E+04 E0= -.11979604E+04  d E =-.234446E-01

  free  energy   TOTEN  =     -1197.97213153 eV
  energy  without entropy=    -1197.94868691  energy(sigma->0) =    -1197.96040922
```

With the second sampling of k, which measures the error of the first, it gave this.

```
   1 F= -.11979768E+04 E0= -.11979653E+04  d E =-.229298E-01
```

With these settings the largest force in the small cell was 0.118 eV/Å, so its atoms were relaxed again, which left 0.024 eV/Å on a 10×5×2 mesh. The perfect supercell's energy is −1197.9604 eV, or −13.3107 eV per atom, against −399.3106/30 = −13.3104 from the small cell on that mesh. On the denser mesh the supercell's is −1197.9653 eV, which is the one that the defects are compared with. The runs have no spin.

A defect's formation energy is

E_f = E_defect − E_perfect − Σ n_i μ_i,

where n_i atoms of element i are added from a reservoir at the chemical potential μ_i. With no gap to speak of in these runs, the electrons screen any charge, so only neutral cells are needed.

### The chemical potentials

The potentials must add up to the crystal's energy, and mustn't be so high that another phase would grow instead. From the competing phases that the structure search had relaxed in its learned potential, those that bound this region were picked, with the pure elements, and calculated with the supercells' settings. Each takes the form that that potential puts lowest at 0 K, or a nearly equal one, so molecular elements are solids or lone molecules with no thermal energy. A phase whose cell had already been relaxed in DFT, for the crystal's stability, keeps that cell, and only its atoms move. A large or difficult phase's cell was relaxed in the machine-learned potential that the table names, and only its atoms in DFT.

VASP's last line for each phase is this, with the cell that it's for.

```
Si3O6           1 F= -.88068474E+02 E0= -.88068474E+02  d E =-.595657E-55
Ti1Se2          1 F= -.44923231E+02 E0= -.44922139E+02  d E =-.218347E-02
Si4Se8          1 F= -.15410093E+03 E0= -.15410093E+03  d E =-.108542E-22
Ti2             1 F= -.25395693E+02 E0= -.25391303E+02  d E =-.878019E-02
Se3             1 F= -.42476266E+02 E0= -.42476266E+02  d E =-.316101E-14
Si2             1 F= -.17405182E+02 E0= -.17405182E+02  d E =-.170225E-09
Ti5Se8          1 F= -.19447278E+03 E0= -.19445412E+03  d E =-.373142E-01
Ti13Se24        1 F= -.55385082E+03 E0= -.55381005E+03  d E =-.815370E-01
O2              1 F= -.11352063E+02 E0= -.11352063E+02  d E =-.307837E-23  mag=     2.0000
Se10Ti2         1 F= -.17469100E+03 E0= -.17469100E+03  d E =-.219383E-11
Se6Ti2          1 F= -.11796998E+03 E0= -.11796998E+03  d E =-.294771E-11
```

A phase's energy is its E0 over its atoms, and its formation energy is that less the pure elements' in the same proportions. For the crystal that is −13.3104 − (0.1333 × (−12.6957) + 0.2000 × (−8.7026) + 0.6000 × (−14.1588) + 0.0667 × (−5.6760)) = −1.003 eV per atom.

| Phase | Space group | Energy (eV/atom) | Formation energy (eV/atom) | In the learned potential | Source |
|---|---|---|---|---|---|
| SiO₂ | P3_221 | −9.7854 | −3.101 | −3.149 | DFT |
| TiSe₂ | P-3m1 | −14.9740 | −1.303 | −1.215 | DFT |
| SiSe₂ | P2_1/c | −12.8417 | −0.502 | −0.527 | DFT |
| Ti | P6_3/mmc | −12.6957 | 0.000 | 0.000 | DFT |
| Se | P3_221 | −14.1588 | 0.000 | 0.000 | DFT |
| Si | Fd-3m | −8.7026 | 0.000 | 0.000 | DFT |
| Ti₅Se₈ | C2/m | −14.9580 | −1.362 | −1.299 | DFT |
| Ti₁₃Se₂₄ | P-1 | −14.9678 | −1.323 | −1.245 | DFT, in PET-MAD's cell |
| O | a lone molecule | −5.6760 | 0.000 | 0.000 | DFT |
| TiSe₅ | Cmcm | −14.5576 | −0.643 | −0.626 | DFT |
| TiSe₃ | P2_1/m | −14.7462 | −0.953 | −0.931 | DFT |
| Ti₂Si₃Se₉O | Cm | −13.3104 | −1.003 |  | DFT |

With these settings the crystal lies 79 meV per atom above a mixture of SiO₂, TiSe₂ and SiSe₂, so no chemical potentials make it stable. A choice has to be made, and the one made here is to raise every other phase by those 79 meV per atom. The crystal then just touches that mixture, and the potentials can move only as far as the mixture's own can. This describes a metastable crystal that is kept from splitting, and a potential can exceed its pure element's by that much.

Writing Δμ for a potential less the pure element's, the crystal requires 0.1333 Δμ(Ti) + 0.2000 Δμ(Si) + 0.6000 Δμ(Se) + 0.0667 Δμ(O) = −1.003 eV. The region's corners are these, in eV.

| Δμ(Ti) | Δμ(Si) | Δμ(Se) | Δμ(O) | Phases that it touches |
|---|---|---|---|---|
| −3.83 | −1.43 | 0.08 | −3.82 | SiO₂, TiSe₂, SiSe₂, Se |
| −2.33 | 0.08 | −0.67 | −4.57 | SiO₂, TiSe₂, SiSe₂, Si |

Two conditions are followed in full, each the mean of the corners at one extreme. O-rich, where the crystal touches SiO₂, TiSe₂, SiSe₂ and Se, has Δμ = −3.83 eV for Ti, −1.43 eV for Si, 0.08 eV for Se and −3.82 eV for O. O-poor, where the crystal touches SiO₂, TiSe₂, SiSe₂ and Si, has Δμ = −2.33 eV for Ti, 0.08 eV for Si, −0.67 eV for Se and −4.57 eV for O.

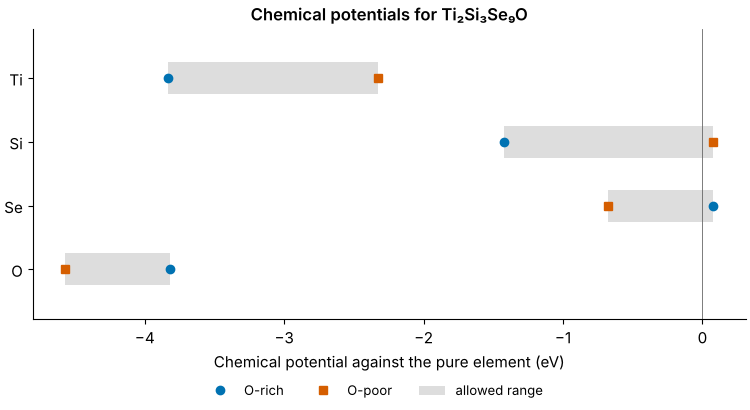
The range over which each element's chemical potential can vary, and its values under the two conditions that are used. The ranges aren't independent, since the potentials must add up to the crystal's own energy.

### Choosing each defect's site

The small cell has 30 distinct sites, and the widest corners of the atoms' Voronoi cells give 8 distinct voids. Its vectors are (0.000, −3.565, 0.000), (−7.104, 1.783, −0.005) and (−1.699, 1.783, −28.344) Å.

| Site | Fractional coordinates | In the small cell | Nearest atom (Å) |
|---|---|---|---|
| Ti1 | 0.118 0.128 0.108 | 1 |  |
| Ti2 | 0.464 0.907 0.022 | 1 |  |
| Ti3 | 0.740 0.776 0.705 | 1 |  |
| Ti4 | 0.093 0.570 0.616 | 1 |  |
| Si1 | 0.457 0.390 0.524 | 1 |  |
| Si2 | 0.325 0.243 0.407 | 1 |  |
| Si3 | 0.155 0.985 0.325 | 1 |  |
| Si4 | 0.253 0.269 0.237 | 1 |  |
| Si5 | 0.818 0.706 0.929 | 1 |  |
| Si6 | 0.620 0.417 0.823 | 1 |  |
| Se1 | 0.054 0.598 0.511 | 1 |  |
| Se2 | 0.305 0.125 0.484 | 1 |  |
| Se3 | 0.910 0.434 0.387 | 1 |  |
| Se4 | 0.553 0.794 0.312 | 1 |  |
| Se5 | 0.852 0.474 0.229 | 1 |  |
| Se6 | 0.105 0.017 0.193 | 1 |  |
| Se7 | 0.734 0.358 0.110 | 1 |  |
| Se8 | 0.472 0.840 0.104 | 1 |  |
| Se9 | 0.081 0.149 0.013 | 1 |  |
| Se10 | 0.825 0.641 0.008 | 1 |  |
| Se11 | 0.407 0.905 0.910 | 1 |  |
| Se12 | 0.659 0.413 0.904 | 1 |  |
| Se13 | 0.753 0.714 0.793 | 1 |  |
| Se14 | 0.016 0.228 0.805 | 1 |  |
| Se15 | 0.357 0.009 0.706 | 1 |  |
| Se16 | 0.098 0.498 0.698 | 1 |  |
| Se17 | 0.711 0.813 0.610 | 1 |  |
| Se18 | 0.451 0.301 0.601 | 1 |  |
| O1 | 0.214 0.048 0.380 | 1 |  |
| O2 | 0.236 0.180 0.293 | 1 |  |
| void 1 | 0.583 0.738 0.427 | 1 | 3.08 |
| void 2 | 0.641 0.833 0.448 | 1 | 2.97 |
| void 3 | 0.465 0.733 0.196 | 1 | 2.69 |
| void 4 | 0.516 0.589 0.442 | 1 | 2.65 |
| void 5 | 0.694 0.872 0.516 | 1 | 2.65 |
| void 6 | 0.346 0.531 0.161 | 1 | 2.65 |
| void 7 | 0.837 0.120 0.553 | 1 | 2.63 |
| void 8 | 0.388 0.959 0.818 | 1 | 2.62 |

Every vacancy, interstitial and antisite was first relaxed, shaken and neutral, in the potential PET-MAD, with the far atoms held, and the lowest site of each kind went on to DFT. Cations and anions were put on one another's sites only where their electronegativities are close. The table gives the energy that it returned for each, in eV, with a star where the relaxation hadn't ended. The perfect supercell's was −521.888.

| Defect | Sites | Chosen |
|---|---|---|
| Ti vacancy | Ti1 −509.559; Ti2 −508.745; Ti3 −508.229*; Ti4 −509.108 | Ti1 |
| Ti interstitial | void 1 −526.805*; void 2 −526.729*; void 3 −529.561; void 4 −527.791; void 5 −527.572*; void 6 −530.431; void 7 −527.774; void 8 −530.193 | void 6 |
| Ti-on-Si antisite | Si1 −524.797; Si2 −524.617; Si3 −524.424; Si4 −524.665; Si5 −524.827; Si6 −524.619 | Si5 |
| Si vacancy | Si1 −513.106; Si2 −511.433; Si3 −507.482; Si4 −510.885; Si5 −513.379; Si6 −512.872* | Si5 |
| Si interstitial | void 1 −524.379; void 2 −524.502; void 3 −526.920; void 4 −525.364; void 5 −524.637; void 6 −526.463; void 7 −524.448; void 8 −527.118 | void 8 |
| Si-on-Ti antisite | Ti1 −517.332; Ti2 −517.753; Ti3 −517.408; Ti4 −517.631 | Ti2 |
| Se vacancy | Se1 −515.645; Se2 −516.295; Se3 −515.359; Se4 −515.120; Se5 −515.167; Se6 −515.888; Se7 −516.674; Se8 −515.743; Se9 −515.217; Se10 −515.998; Se11 −515.477; Se12 −516.319; Se13 −516.076; Se14 −515.574; Se15 −516.557; Se16 −515.347; Se17 −515.015; Se18 −515.942 | Se7 |
| Se interstitial | void 1 −523.430*; void 2 −523.423; void 3 −524.737; void 4 −523.687; void 5 −523.194; void 6 −524.316; void 7 −523.385; void 8 −524.527 | void 3 |
| Se-on-O antisite | O1 −516.038; O2 −515.586 | O1 |
| O vacancy | O1 −511.496; O2 −511.580 | O2 |
| O interstitial | void 1 −528.666; void 2 −526.706; void 3 −527.491*; void 4 −528.784; void 5 −526.710; void 6 −528.154; void 7 −526.820; void 8 −527.367 | void 4 |
| O-on-Se antisite | Se1 −526.213; Se2 −527.096; Se3 −526.531; Se4 −526.699; Se5 −526.421; Se6 −526.817; Se7 −526.496; Se8 −520.472*; Se9 −526.258; Se10 −526.438; Se11 −526.068; Se12 −527.023; Se13 −526.658; Se14 −526.169; Se15 −520.172*; Se16 −526.285; Se17 −526.317; Se18 −526.297 | Se2 |

Together these 92 relaxations took 2 min of wall time on 60 CPU cores.

### The defects, one by one

Each energy's error bar adds these in quadrature, in this order: its change with the second sampling of k, and the energy that the optimiser still expected to gain, or that of the last three steps where a large force was left. The sum goes up to the next 0.01 eV, unless it's within 0.003 eV of the one below, and is never under 0.01 eV. In VASP's lines F is the free energy and E0 the energy without smearing, which is the one used, and the count of steps starts again whenever the program did.

#### The Ti vacancy, on site Ti1

##### Charge 0

VASP printed this energy after each step of the relaxation, in eV, and then these last iterations.

```
   1 F= -.11798615E+04 E0= -.11798568E+04  d E =-.932188E-02
   1 F= -.11799759E+04 E0= -.11799750E+04  d E =-.117998E+04
   2 F= -.11801136E+04 E0= -.11801126E+04  d E =-.118011E+04
   3 F= -.11801434E+04 E0= -.11801420E+04  d E =-.118014E+04
   4 F= -.11801720E+04 E0= -.11801702E+04  d E =-.118017E+04
   5 F= -.11801957E+04 E0= -.11801942E+04  d E =-.118020E+04
   6 F= -.11802082E+04 E0= -.11802071E+04  d E =-.118021E+04
   7 F= -.11802152E+04 E0= -.11802138E+04  d E =-.118022E+04
   8 F= -.11802191E+04 E0= -.11802176E+04  d E =-.118022E+04
   9 F= -.11802213E+04 E0= -.11802199E+04  d E =-.118022E+04
  10 F= -.11802224E+04 E0= -.11802210E+04  d E =-.118022E+04
  11 F= -.11802231E+04 E0= -.11802217E+04  d E =-.118022E+04
   1 F= -.11802238E+04 E0= -.11802224E+04  d E =-.282761E-02

       N       E                     dE             d eps       ncg     rms          rms(c)
...
DAV:   3    -0.118027574147E+04    0.55772E-01   -0.55971E-01  4470   0.219E+00    0.162E+00
DAV:   4    -0.118022853126E+04    0.47210E-01   -0.17534E-01  4365   0.127E+00    0.616E-01
DAV:   5    -0.118022576594E+04    0.27653E-02   -0.61444E-02  4275   0.563E-01    0.418E-01
DAV:   6    -0.118022439854E+04    0.13674E-02   -0.23461E-02  4215   0.358E-01    0.266E-01
DAV:   7    -0.118022372696E+04    0.67158E-03   -0.39086E-03  4110   0.156E-01    0.115E-01
DAV:   8    -0.118022377888E+04   -0.51919E-04   -0.11190E-03  3675   0.915E-02
   1 F= -.11802238E+04 E0= -.11802224E+04  d E =-.282761E-02

  free  energy   TOTEN  =     -1180.22377888 eV
  energy  without entropy=    -1180.22095127  energy(sigma->0) =    -1180.22236507
```

It started from PET-MAD's structure, slightly shaken. In 13 steps F fell by 0.36 eV, E0 ended at −1180.2224 eV, and the largest force ended at 0.026 eV/Å.

Its atoms are O 1 to 6, Si 7 to 24, Ti 25 to 35 and Se 36 to 89. These are the relaxed atoms nearest to the defect, and any others that moved far.

| Atom | From the defect (Å) | Offset x, y, z (Å) | Moved (Å) |
|---|---|---|---|
| Se77 | 1.29 | −0.51 −0.01 −1.19 | 1.71 |
| Se60 | 2.51 | −1.70 1.83 −0.24 | 0.19 |
| Se78 | 2.52 | −1.70 −1.85 −0.24 | 0.20 |
| Se80 | 2.74 | 0.11 0.00 2.73 | 0.11 |
| Se43 | 2.80 | 2.12 1.82 0.05 | 0.09 |
| Se61 | 2.81 | 2.12 −1.84 0.05 | 0.10 |
| Ti30 | 3.42 | 1.76 −1.74 2.36 | 0.09 |
| Ti26 | 3.42 | 1.77 1.74 2.36 | 0.09 |
| Ti29 | 3.55 | 0.16 3.54 −0.09 | 0.17 |
| Ti25 | 3.56 | 0.17 −3.56 −0.09 | 0.17 |
| Si22 | 3.77 | −1.52 −0.01 −3.45 | 0.38 |
| Se59 | 4.24 | 0.64 3.31 −2.58 | 0.29 |
| Se41 | 4.27 | 0.64 −3.34 −2.58 | 0.27 |
| Se62 | 4.40 | 0.07 3.56 2.58 | 0.11 |
| O6 | 4.60 | −0.34 −0.01 −4.58 | 0.75 |
| O5 | 7.29 | −0.24 −0.01 −7.29 | 0.57 |

These pairs are much closer than any of their kind in the perfect crystal: Se–Se at 2.39 Å and Se–Se at 2.39 Å.

E_defect − E_perfect = −1180.2224 − (−1197.9604) = 17.738 eV.

With the second sampling of k the same atoms gave this.

```
   1 F= -.11802315E+04 E0= -.11802298E+04  d E =-.335296E-02
```

There the difference is −1180.2298 − (−1197.9653) = 17.736 eV, which is the one used, as that mesh is denser. The error bar is √(0.003² + 0.001²), which is rounded to 0.01 eV.

Against the pure elements, E_f = 17.736 + (−12.696) = 5.04 ± 0.01 eV. It becomes 5.04 + (−3.83) = 1.21 eV when O-rich and 5.04 + (−2.33) = 2.71 eV when O-poor.

#### The Ti interstitial, from void 6

##### Charge 0

VASP printed this energy after each step of the relaxation, in eV, and then these last iterations.

```
   1 F= -.12115995E+04 E0= -.12115410E+04  d E =-.117111E+00
   1 F= -.12116938E+04 E0= -.12116412E+04  d E =-.121169E+04
   2 F= -.12117889E+04 E0= -.12117343E+04  d E =-.121179E+04
   3 F= -.12118007E+04 E0= -.12117454E+04  d E =-.121180E+04
   4 F= -.12118166E+04 E0= -.12117622E+04  d E =-.121182E+04
   5 F= -.12118201E+04 E0= -.12117661E+04  d E =-.121182E+04
   6 F= -.12118268E+04 E0= -.12117725E+04  d E =-.121183E+04
   7 F= -.12118304E+04 E0= -.12117762E+04  d E =-.121183E+04
   8 F= -.12118351E+04 E0= -.12117808E+04  d E =-.121184E+04
   9 F= -.12118383E+04 E0= -.12117839E+04  d E =-.121184E+04
  10 F= -.12118406E+04 E0= -.12117867E+04  d E =-.121184E+04
  11 F= -.12118436E+04 E0= -.12117900E+04  d E =-.121184E+04
  12 F= -.12118455E+04 E0= -.12117918E+04  d E =-.121185E+04
  13 F= -.12118459E+04 E0= -.12117921E+04  d E =-.121185E+04
   1 F= -.12118467E+04 E0= -.12117928E+04  d E =-.107746E+00

       N       E                     dE             d eps       ncg     rms          rms(c)
...
DAV:   6    -0.121184973796E+04    0.46044E-02   -0.71281E-02  4395   0.617E-01    0.558E-01
DAV:   7    -0.121184754278E+04    0.21952E-02   -0.20243E-02  4395   0.361E-01    0.317E-01
DAV:   8    -0.121184739916E+04    0.14362E-03   -0.11028E-02  4515   0.264E-01    0.278E-01
DAV:   9    -0.121184704870E+04    0.35046E-03   -0.66417E-03  4350   0.177E-01    0.194E-01
DAV:  10    -0.121184670247E+04    0.34622E-03   -0.23135E-03  3840   0.109E-01    0.834E-02
DAV:  11    -0.121184666350E+04    0.38970E-04   -0.51070E-04  2865   0.608E-02
   1 F= -.12118467E+04 E0= -.12117928E+04  d E =-.107746E+00

  free  energy   TOTEN  =     -1211.84666350 eV
  energy  without entropy=    -1211.73891784  energy(sigma->0) =    -1211.79279067
```

It started from PET-MAD's structure, slightly shaken. In 15 steps F fell by 0.25 eV, E0 ended at −1211.7928 eV, and the largest force ended at 0.033 eV/Å.

Its atoms are O 1 to 6, Si 7 to 24, Ti 25 to 37 and Se 38 to 91. These are the relaxed atoms nearest to the defect, and any others that moved far.

| Atom | From the defect (Å) | Offset x, y, z (Å) | Moved (Å) |
|---|---|---|---|
| Ti37 (the defect's) | 0.00 | 0.00 0.00 0.00 |  |
| Se62 | 2.41 | 0.64 1.90 1.34 | 0.20 |
| Se80 | 2.41 | 0.63 −1.90 1.33 | 0.20 |
| Ti33 | 2.72 | 2.35 0.00 1.37 | 0.18 |
| Si22 | 2.74 | 0.81 0.00 −2.61 | 0.25 |
| Se79 | 2.76 | 2.51 0.00 −1.16 | 0.36 |
| Se60 | 2.85 | −0.60 1.76 −2.16 | 0.16 |
| Se78 | 2.85 | −0.60 −1.75 −2.16 | 0.16 |
| Se81 | 2.93 | −2.63 0.00 1.29 | 0.22 |
| O6 | 4.36 | 1.39 0.00 −4.13 | 0.20 |
| Si10 | 4.38 | 0.95 −3.58 −2.34 | 0.11 |
| Si16 | 4.38 | 0.95 3.59 −2.33 | 0.11 |
| Ti25 | 4.58 | 2.45 −3.63 1.35 | 0.25 |
| Ti29 | 4.58 | 2.45 3.63 1.35 | 0.25 |

These pairs are much closer than any of their kind in the perfect crystal: Ti–Ti at 2.72 Å and Si–Ti at 2.74 Å.

E_defect − E_perfect = −1211.7928 − (−1197.9604) = −13.832 eV.

With the second sampling of k the same atoms gave this.

```
   1 F= -.12118420E+04 E0= -.12117855E+04  d E =-.112888E+00
```

There the difference is −1211.7856 − (−1197.9653) = −13.820 eV, which is the one used, as that mesh is denser. The error bar is √(0.012² + 0.001²), which is rounded to 0.01 eV.

Against the pure elements, E_f = −13.820 − (−12.696) = −1.12 ± 0.01 eV. It becomes −1.12 − (−3.83) = 2.71 eV when O-rich and −1.12 − (−2.33) = 1.20 eV when O-poor.

#### The Ti-on-Si antisite, on site Si5

##### Charge 0

VASP printed this energy after each step of the relaxation, in eV, and then these last iterations.

```
   1 F= -.12034568E+04 E0= -.12034445E+04  d E =-.246502E-01
   1 F= -.12034574E+04 E0= -.12034451E+04  d E =-.120346E+04
   2 F= -.12035166E+04 E0= -.12035040E+04  d E =-.120352E+04
   3 F= -.12035147E+04 E0= -.12035021E+04  d E =-.120351E+04
   4 F= -.12035222E+04 E0= -.12035094E+04  d E =-.120352E+04
   5 F= -.12035222E+04 E0= -.12035098E+04  d E =-.120352E+04
   6 F= -.12035231E+04 E0= -.12035106E+04  d E =-.120352E+04
   1 F= -.12035233E+04 E0= -.12035110E+04  d E =-.246401E-01

       N       E                     dE             d eps       ncg     rms          rms(c)
...
DAV:   4    -0.120353537996E+04    0.29881E-01   -0.15879E-01  4485   0.132E+00    0.885E-01
DAV:   5    -0.120352483919E+04    0.10541E-01   -0.75015E-02  4485   0.663E-01    0.387E-01
DAV:   6    -0.120352373869E+04    0.11005E-02   -0.15593E-02  4500   0.298E-01    0.261E-01
DAV:   7    -0.120352355121E+04    0.18748E-03   -0.81973E-03  4290   0.208E-01    0.171E-01
DAV:   8    -0.120352331291E+04    0.23830E-03   -0.18430E-03  4050   0.138E-01    0.847E-02
DAV:   9    -0.120352330817E+04    0.47367E-05   -0.54192E-04  3030   0.841E-02
   1 F= -.12035233E+04 E0= -.12035110E+04  d E =-.246401E-01

  free  energy   TOTEN  =     -1203.52330817 eV
  energy  without entropy=    -1203.49866810  energy(sigma->0) =    -1203.51098813
```

It started from PET-MAD's structure, slightly shaken. In 8 steps F fell by 0.07 eV, E0 ended at −1203.5110 eV, and the largest force ended at 0.026 eV/Å.

Its atoms are O 1 to 6, Si 7 to 23, Ti 24 to 36 and Se 37 to 90. These are the relaxed atoms nearest to the defect, and any others that moved far.

| Atom | From the defect (Å) | Offset x, y, z (Å) | Moved (Å) |
|---|---|---|---|
| Ti32 (the defect's) | 0.00 | 0.00 0.00 0.00 | 0.11 |
| Se64 | 2.36 | 0.39 −0.01 −2.33 | 0.01 |
| Se84 | 2.36 | 2.28 −0.02 0.62 | 0.08 |
| Se47 | 2.43 | −1.42 −1.93 0.37 | 0.21 |
| Se83 | 2.43 | −1.43 1.93 0.37 | 0.21 |
| Ti29 | 3.53 | −1.53 1.79 −2.63 | 0.07 |
| Ti34 | 3.53 | −1.53 −1.80 −2.63 | 0.07 |
| Si17 | 3.59 | 0.08 3.59 −0.09 | 0.03 |
| Si11 | 3.60 | 0.08 −3.60 −0.09 | 0.04 |
| Si23 | 3.73 | 2.34 0.00 2.91 | 0.04 |
| Se85 | 3.75 | 0.25 0.00 3.74 | 0.05 |
| Se45 | 4.05 | −3.25 −0.01 −2.42 | 0.03 |
| Se66 | 4.22 | 2.20 3.54 0.63 | 0.02 |
| Se48 | 4.23 | 2.20 −3.56 0.62 | 0.01 |

E_defect − E_perfect = −1203.5110 − (−1197.9604) = −5.551 eV.

With the second sampling of k the same atoms gave this.

```
   1 F= -.12035260E+04 E0= -.12035147E+04  d E =-.224806E-01
```

There the difference is −1203.5147 − (−1197.9653) = −5.549 eV, which is the one used, as that mesh is denser. The error bar is √(0.001² + 0.001²), which is rounded to 0.01 eV.

Against the pure elements, E_f = −5.549 − (−12.696) + (−8.703) = −1.56 ± 0.01 eV. It becomes −1.56 − (−3.83) + (−1.43) = 0.85 eV when O-rich and −1.56 − (−2.33) + (0.08) = 0.85 eV when O-poor.

#### The Si vacancy, on site Si5

##### Charge 0

VASP printed this energy after each step of the relaxation, in eV, and then these last iterations.

```
   1 F= -.11863629E+04 E0= -.11863418E+04  d E =-.421401E-01
   1 F= -.11864859E+04 E0= -.11864621E+04  d E =-.118649E+04
   2 F= -.11865642E+04 E0= -.11865386E+04  d E =-.118656E+04
   3 F= -.11865963E+04 E0= -.11865717E+04  d E =-.118660E+04
   4 F= -.11866096E+04 E0= -.11865847E+04  d E =-.118661E+04
   5 F= -.11866153E+04 E0= -.11865899E+04  d E =-.118662E+04
   6 F= -.11866218E+04 E0= -.11865966E+04  d E =-.118662E+04
   7 F= -.11866239E+04 E0= -.11865987E+04  d E =-.118662E+04
   8 F= -.11866257E+04 E0= -.11866007E+04  d E =-.118663E+04
   1 F= -.11866268E+04 E0= -.11866021E+04  d E =-.495672E-01

       N       E                     dE             d eps       ncg     rms          rms(c)
...
DAV:   5    -0.118662952766E+04    0.56275E-01   -0.47803E-01  4290   0.150E+00    0.923E-01
DAV:   6    -0.118664015279E+04   -0.10625E-01   -0.17486E-01  4140   0.122E+00    0.104E+00
DAV:   7    -0.118662866516E+04    0.11488E-01   -0.13005E-01  4155   0.975E-01    0.476E-01
DAV:   8    -0.118662731197E+04    0.13532E-02   -0.23372E-02  4080   0.433E-01    0.271E-01
DAV:   9    -0.118662699776E+04    0.31421E-03   -0.76089E-03  4185   0.221E-01    0.183E-01
DAV:  10    -0.118662683961E+04    0.15815E-03   -0.16290E-03  3675   0.110E-01
   1 F= -.11866268E+04 E0= -.11866021E+04  d E =-.495672E-01

  free  energy   TOTEN  =     -1186.62683961 eV
  energy  without entropy=    -1186.57727245  energy(sigma->0) =    -1186.60205603
```

It started from PET-MAD's structure, slightly shaken. In 10 steps F fell by 0.26 eV, E0 ended at −1186.6021 eV, and the largest force ended at 0.039 eV/Å.

Its atoms are O 1 to 6, Si 7 to 23, Ti 24 to 35 and Se 36 to 89. These are the relaxed atoms nearest to the defect, and any others that moved far.

| Atom | From the defect (Å) | Offset x, y, z (Å) | Moved (Å) |
|---|---|---|---|
| Se83 | 2.22 | 2.02 0.55 0.72 | 0.56 |
| Se82 | 2.29 | −1.50 1.71 0.24 | 0.32 |
| Se46 | 2.30 | −1.44 −1.77 0.25 | 0.29 |
| Se63 | 2.47 | 0.31 −0.01 −2.46 | 0.20 |
| Ti33 | 3.30 | −1.48 −1.71 −2.39 | 0.27 |
| Ti29 | 3.30 | −1.50 1.68 −2.42 | 0.26 |
| Si17 | 3.42 | −0.17 3.41 −0.10 | 0.25 |
| Si11 | 3.49 | −0.09 −3.48 −0.09 | 0.14 |
| Se65 | 3.70 | 2.10 2.96 0.73 | 0.61 |
| Si23 | 3.77 | 2.28 0.15 3.00 | 0.16 |
| Se84 | 3.86 | 0.20 0.02 3.85 | 0.06 |
| Se47 | 3.94 | 2.08 −3.29 0.59 | 0.29 |
| Se44 | 4.08 | −3.34 −0.01 −2.35 | 0.04 |
| Se45 | 4.27 | 0.35 3.58 −2.29 | 0.06 |

These pairs are much closer than any of their kind in the perfect crystal: Se–Se at 2.41 Å.

E_defect − E_perfect = −1186.6021 − (−1197.9604) = 11.358 eV.

With the second sampling of k the same atoms gave this.

```
   1 F= -.11866276E+04 E0= -.11866027E+04  d E =-.497406E-01
```

There the difference is −1186.6027 − (−1197.9653) = 11.363 eV, which is the one used, as that mesh is denser. The error bar is √(0.004² + 0.002²), which is rounded to 0.01 eV.

Against the pure elements, E_f = 11.363 + (−8.703) = 2.66 ± 0.01 eV. It becomes 2.66 + (−1.43) = 1.23 eV when O-rich and 2.66 + (0.08) = 2.74 eV when O-poor.

#### The Si interstitial, from void 8

##### Charge 0

VASP printed this energy after each step of the relaxation, in eV, and then these last iterations.

```
   1 F= -.12057147E+04 E0= -.12056709E+04  d E =-.875573E-01
   1 F= -.12058432E+04 E0= -.12058161E+04  d E =-.120584E+04
   2 F= -.12059256E+04 E0= -.12058965E+04  d E =-.120593E+04
   3 F= -.12059394E+04 E0= -.12059075E+04  d E =-.120594E+04
   4 F= -.12059528E+04 E0= -.12059223E+04  d E =-.120595E+04
   5 F= -.12059544E+04 E0= -.12059244E+04  d E =-.120595E+04
   6 F= -.12059566E+04 E0= -.12059265E+04  d E =-.120596E+04
   1 F= -.12059574E+04 E0= -.12059270E+04  d E =-.606297E-01

       N       E                     dE             d eps       ncg     rms          rms(c)
...
DAV:   8    -0.120595867657E+04    0.73034E-02   -0.70531E-02  4440   0.492E-01    0.431E-01
DAV:   9    -0.120595802685E+04    0.64972E-03   -0.15123E-02  4410   0.255E-01    0.309E-01
DAV:  10    -0.120595771144E+04    0.31541E-03   -0.84019E-03  4500   0.179E-01    0.227E-01
DAV:  11    -0.120595786938E+04   -0.15794E-03   -0.58798E-03  4215   0.162E-01    0.207E-01
DAV:  12    -0.120595735592E+04    0.51346E-03   -0.23847E-03  4065   0.122E-01    0.463E-02
DAV:  13    -0.120595735325E+04    0.26704E-05   -0.14008E-04  2280   0.339E-02
   1 F= -.12059574E+04 E0= -.12059270E+04  d E =-.606297E-01

  free  energy   TOTEN  =     -1205.95735325 eV
  energy  without entropy=    -1205.89672359  energy(sigma->0) =    -1205.92703842
```

It started from PET-MAD's structure, slightly shaken. In 8 steps F fell by 0.24 eV, E0 ended at −1205.9270 eV, and the largest force ended at 0.034 eV/Å.

Its atoms are O 1 to 6, Si 7 to 25, Ti 26 to 37 and Se 38 to 91. These are the relaxed atoms nearest to the defect, and any others that moved far.

| Atom | From the defect (Å) | Offset x, y, z (Å) | Moved (Å) |
|---|---|---|---|
| Si25 (the defect's) | 0.00 | 0.00 0.00 0.00 |  |
| Se52 | 2.38 | −0.54 0.00 2.32 | 0.06 |
| Se68 | 2.40 | 1.34 1.98 −0.08 | 0.20 |
| Se86 | 2.40 | 1.35 −1.98 −0.08 | 0.21 |
| Se69 | 3.00 | −2.35 −1.80 −0.47 | 0.05 |
| Se51 | 3.00 | −2.35 1.80 −0.47 | 0.05 |
| Se84 | 3.38 | −0.17 0.00 −3.38 | 0.06 |
| Ti36 | 3.42 | 1.19 −1.87 2.60 | 0.26 |
| Ti32 | 3.42 | 1.19 1.87 2.60 | 0.26 |
| Si12 | 3.87 | −3.74 0.00 −1.01 | 0.06 |
| Si18 | 3.98 | 3.41 1.75 −1.05 | 0.08 |
| Si24 | 3.98 | 3.42 −1.75 −1.05 | 0.09 |
| Se89 | 4.04 | 3.06 0.00 2.64 | 0.06 |
| Se88 | 4.30 | −0.55 3.57 2.35 | 0.05 |

E_defect − E_perfect = −1205.9270 − (−1197.9604) = −7.967 eV.

With the second sampling of k the same atoms gave this.

```
   1 F= -.12059467E+04 E0= -.12059125E+04  d E =-.682486E-01
```

There the difference is −1205.9125 − (−1197.9653) = −7.947 eV, which is the one used, as that mesh is denser. The error bar is √(0.019² + 0.001²), which is rounded to 0.02 eV.

Against the pure elements, E_f = −7.947 − (−8.703) = 0.76 ± 0.02 eV. It becomes 0.76 − (−1.43) = 2.18 eV when O-rich and 0.76 − (0.08) = 0.68 eV when O-poor.

#### The Si-on-Ti antisite, on site Ti2

##### Charge 0

VASP printed this energy after each step of the relaxation, in eV, and then these last iterations.

```
   1 F= -.11910009E+04 E0= -.11909812E+04  d E =-.394534E-01
   1 F= -.11909898E+04 E0= -.11909691E+04  d E =-.119099E+04
   2 F= -.11910815E+04 E0= -.11910609E+04  d E =-.119108E+04
   3 F= -.11910731E+04 E0= -.11910527E+04  d E =-.119107E+04
   4 F= -.11910963E+04 E0= -.11910764E+04  d E =-.119110E+04
   5 F= -.11910935E+04 E0= -.11910731E+04  d E =-.119109E+04
   6 F= -.11910988E+04 E0= -.11910785E+04  d E =-.119110E+04
   1 F= -.11910982E+04 E0= -.11910779E+04  d E =-.405119E-01

       N       E                     dE             d eps       ncg     rms          rms(c)
...
DAV:   4    -0.119109754042E+04    0.39289E-01   -0.12846E-01  4200   0.925E-01    0.431E-01
DAV:   5    -0.119110057778E+04   -0.30374E-02   -0.54689E-02  4095   0.544E-01    0.435E-01
DAV:   6    -0.119109843249E+04    0.21453E-02   -0.14127E-02  4140   0.321E-01    0.183E-01
DAV:   7    -0.119109854460E+04   -0.11211E-03   -0.42479E-03  4140   0.192E-01    0.168E-01
DAV:   8    -0.119109820016E+04    0.34444E-03   -0.17237E-03  3420   0.125E-01    0.792E-02
DAV:   9    -0.119109820202E+04   -0.18588E-05   -0.35181E-04  2145   0.491E-02
   1 F= -.11910982E+04 E0= -.11910779E+04  d E =-.405119E-01

  free  energy   TOTEN  =     -1191.09820202 eV
  energy  without entropy=    -1191.05769007  energy(sigma->0) =    -1191.07794605
```

It started from PET-MAD's structure, slightly shaken. In 8 steps F fell by 0.10 eV, E0 ended at −1191.0780 eV, and the largest force ended at 0.042 eV/Å.

Its atoms are O 1 to 6, Si 7 to 25, Ti 26 to 36 and Se 37 to 90. These are the relaxed atoms nearest to the defect, and any others that moved far.

| Atom | From the defect (Å) | Offset x, y, z (Å) | Moved (Å) |
|---|---|---|---|
| Si25 (the defect's) | 0.00 | 0.00 0.00 0.00 | 0.14 |
| Se80 | 2.27 | 0.23 0.00 −2.25 | 0.05 |
| Se63 | 2.40 | −1.66 −1.69 0.36 | 0.15 |
| Se45 | 2.40 | −1.67 1.69 0.36 | 0.15 |
| Se64 | 2.51 | 1.76 1.70 0.55 | 0.13 |
| Se82 | 2.51 | 1.76 −1.71 0.54 | 0.12 |
| Ti26 | 3.43 | −1.78 1.78 −2.33 | 0.02 |
| Ti30 | 3.43 | −1.78 −1.78 −2.33 | 0.01 |
| Se47 | 3.57 | 0.18 0.00 3.57 | 0.29 |
| Ti27 | 3.62 | −0.08 −3.62 0.13 | 0.06 |
| Ti31 | 3.62 | −0.08 3.62 0.14 | 0.05 |
| Si11 | 3.63 | 1.47 −1.74 2.82 | 0.09 |
| Si23 | 3.63 | 1.47 1.75 2.82 | 0.10 |
| Se43 | 4.17 | −3.42 0.00 −2.38 | 0.01 |

E_defect − E_perfect = −1191.0780 − (−1197.9604) = 6.882 eV.

With the second sampling of k the same atoms gave this.

```
   1 F= -.11910994E+04 E0= -.11910820E+04  d E =-.347228E-01
```

There the difference is −1191.0820 − (−1197.9653) = 6.883 eV, which is the one used, as that mesh is denser. The error bar is √(0.001² + 0.001²), which is rounded to 0.01 eV.

Against the pure elements, E_f = 6.883 + (−12.696) − (−8.703) = 2.89 ± 0.01 eV. It becomes 2.89 + (−3.83) − (−1.43) = 0.49 eV when O-rich and 2.89 + (−2.33) − (0.08) = 0.49 eV when O-poor.

#### The Se vacancy, on site Se7

##### Charge 0

VASP printed this energy after each step of the relaxation, in eV, and then these last iterations.

```
   1 F= -.11817328E+04 E0= -.11816777E+04  d E =-.110151E+00
   1 F= -.11817730E+04 E0= -.11817202E+04  d E =-.118177E+04
   2 F= -.11818474E+04 E0= -.11817957E+04  d E =-.118185E+04
   3 F= -.11818473E+04 E0= -.11817946E+04  d E =-.118185E+04
   4 F= -.11818629E+04 E0= -.11818106E+04  d E =-.118186E+04
   5 F= -.11818633E+04 E0= -.11818112E+04  d E =-.118186E+04
   6 F= -.11818658E+04 E0= -.11818135E+04  d E =-.118187E+04
   1 F= -.11818661E+04 E0= -.11818137E+04  d E =-.104658E+00

       N       E                     dE             d eps       ncg     rms          rms(c)
...
DAV:   6    -0.118187139645E+04    0.39185E-01   -0.31846E-01  4155   0.110E+00    0.754E-01
DAV:   7    -0.118186991578E+04    0.14807E-02   -0.90377E-02  4095   0.654E-01    0.597E-01
DAV:   8    -0.118186731677E+04    0.25990E-02   -0.38195E-02  4215   0.390E-01    0.309E-01
DAV:   9    -0.118186678801E+04    0.52876E-03   -0.12502E-02  4200   0.254E-01    0.277E-01
DAV:  10    -0.118186619686E+04    0.59115E-03   -0.58459E-03  4260   0.179E-01    0.128E-01
DAV:  11    -0.118186605182E+04    0.14504E-03   -0.12045E-03  3120   0.961E-02
   1 F= -.11818661E+04 E0= -.11818137E+04  d E =-.104658E+00

  free  energy   TOTEN  =     -1181.86605182 eV
  energy  without entropy=    -1181.76139404  energy(sigma->0) =    -1181.81372293
```

It started from PET-MAD's structure, slightly shaken. In 8 steps F fell by 0.13 eV, E0 ended at −1181.8137 eV, and the largest force ended at 0.030 eV/Å.

Its atoms are O 1 to 6, Si 7 to 24, Ti 25 to 36 and Se 37 to 89. These are the relaxed atoms nearest to the defect, and any others that moved far.

| Atom | From the defect (Å) | Offset x, y, z (Å) | Moved (Å) |
|---|---|---|---|
| Ti33 | 2.86 | 2.00 2.04 0.09 | 0.44 |
| Ti25 | 2.86 | 1.99 −2.05 0.09 | 0.44 |
| Se81 | 3.33 | −1.79 0.00 2.81 | 0.08 |
| Se77 | 3.39 | −1.02 0.00 −3.23 | 0.15 |
| Se61 | 3.49 | 0.08 3.49 −0.02 | 0.11 |
| Se43 | 3.50 | 0.08 −3.50 −0.02 | 0.10 |
| Se80 | 3.58 | 1.59 1.78 2.66 | 0.10 |
| Se45 | 3.58 | 1.59 −1.79 2.66 | 0.10 |
| Se62 | 3.64 | 3.64 0.00 0.16 | 0.04 |
| Se78 | 3.69 | 2.28 1.71 −2.35 | 0.08 |
| Se42 | 3.69 | 2.27 −1.72 −2.35 | 0.07 |
| Se44 | 3.72 | −3.32 −1.67 0.20 | 0.15 |
| Se79 | 3.73 | −3.32 1.67 0.21 | 0.16 |
| Si22 | 4.02 | 0.40 1.79 −3.58 | 0.05 |

E_defect − E_perfect = −1181.8137 − (−1197.9604) = 16.147 eV.

With the second sampling of k the same atoms gave this.

```
   1 F= -.11818603E+04 E0= -.11818048E+04  d E =-.110937E+00
```

There the difference is −1181.8048 − (−1197.9653) = 16.161 eV, which is the one used, as that mesh is denser. The error bar is √(0.014² + 0.001²), which is rounded to 0.02 eV.

Against the pure elements, E_f = 16.161 + (−14.159) = 2.00 ± 0.02 eV. It becomes 2.00 + (0.08) = 2.08 eV when O-rich and 2.00 + (−0.67) = 1.33 eV when O-poor.

#### The Se interstitial, from void 3

##### Charge 0

VASP printed this energy after each step of the relaxation, in eV, and then these last iterations.

```
   1 F= -.12105475E+04 E0= -.12104835E+04  d E =-.127892E+00
   1 F= -.12107999E+04 E0= -.12107538E+04  d E =-.121080E+04
   2 F= -.12109664E+04 E0= -.12109188E+04  d E =-.121097E+04
   3 F= -.12110207E+04 E0= -.12109714E+04  d E =-.121102E+04
   4 F= -.12110472E+04 E0= -.12110009E+04  d E =-.121105E+04
   5 F= -.12110526E+04 E0= -.12110062E+04  d E =-.121105E+04
   6 F= -.12110594E+04 E0= -.12110117E+04  d E =-.121106E+04
   7 F= -.12110614E+04 E0= -.12110142E+04  d E =-.121106E+04
   8 F= -.12110655E+04 E0= -.12110189E+04  d E =-.121107E+04
   9 F= -.12110673E+04 E0= -.12110204E+04  d E =-.121107E+04
  10 F= -.12110340E+04 E0= -.12109863E+04  d E =-.121103E+04
  11 F= -.12110675E+04 E0= -.12110205E+04  d E =-.121107E+04
  12 F= -.12110634E+04 E0= -.12110168E+04  d E =-.121106E+04
  13 F= -.12110685E+04 E0= -.12110219E+04  d E =-.121107E+04
  14 F= -.12110400E+04 E0= -.12109937E+04  d E =-.121104E+04
  15 F= -.12110690E+04 E0= -.12110222E+04  d E =-.121107E+04
   1 F= -.12110690E+04 E0= -.12110223E+04  d E =-.933031E-01

       N       E                     dE             d eps       ncg     rms          rms(c)
DAV:   1    -0.121107219812E+04   -0.12111E+04   -0.15858E-02  4845   0.319E-01    0.435E-01
DAV:   2    -0.121114846319E+04   -0.76265E-01   -0.42820E-01  4935   0.116E+00    0.264E+00
DAV:   3    -0.121106833996E+04    0.80123E-01   -0.40454E-01  4920   0.965E-01    0.470E-01
DAV:   4    -0.121106894643E+04   -0.60647E-03   -0.14764E-02  4290   0.260E-01    0.113E-01
DAV:   5    -0.121106895806E+04   -0.11629E-04   -0.16079E-03  3810   0.962E-02
   1 F= -.12110690E+04 E0= -.12110223E+04  d E =-.933031E-01

  free  energy   TOTEN  =     -1211.06895806 eV
  energy  without entropy=    -1210.97565499  energy(sigma->0) =    -1211.02230652
```

It started from PET-MAD's structure, slightly shaken. In 17 steps F fell by 0.52 eV, E0 ended at −1211.0223 eV, and the largest force ended at 0.045 eV/Å.

Its atoms are O 1 to 6, Si 7 to 24, Ti 25 to 36 and Se 37 to 91. These are the relaxed atoms nearest to the defect, and any others that moved far.

| Atom | From the defect (Å) | Offset x, y, z (Å) | Moved (Å) |
|---|---|---|---|
| Se91 (the defect's) | 0.00 | 0.00 0.00 0.00 |  |
| Se60 | 2.36 | −1.03 −1.98 0.77 | 0.25 |
| Se42 | 2.36 | −1.03 1.98 0.77 | 0.25 |
| Se76 | 3.35 | 0.57 0.00 −3.30 | 0.59 |
| Si10 | 3.38 | −2.77 1.78 −0.75 | 0.15 |
| Si16 | 3.38 | −2.77 −1.79 −0.75 | 0.15 |
| Se80 | 3.42 | 0.35 0.01 3.40 | 0.24 |
| Se59 | 3.46 | 2.91 1.79 −0.52 | 0.17 |
| Se77 | 3.46 | 2.91 −1.80 −0.52 | 0.17 |
| O2 | 3.48 | −2.08 1.68 −2.23 | 0.22 |
| O4 | 3.48 | −2.08 −1.68 −2.23 | 0.22 |
| Si21 | 3.83 | −0.84 1.79 −3.27 | 0.20 |
| Si9 | 3.83 | −0.84 −1.80 −3.28 | 0.20 |
| Se41 | 4.18 | −4.16 0.00 −0.41 | 0.10 |
| Ti29 | 4.19 | −1.60 −1.77 3.44 | 0.36 |
| Ti25 | 4.20 | −1.61 1.78 3.45 | 0.37 |

These pairs are much closer than any of their kind in the perfect crystal: Se–Se at 2.36 Å and Se–Se at 2.36 Å.

E_defect − E_perfect = −1211.0223 − (−1197.9604) = −13.062 eV.

With the second sampling of k the same atoms gave this.

```
   1 F= -.12110585E+04 E0= -.12110079E+04  d E =-.101088E+00
```

There the difference is −1211.0079 − (−1197.9653) = −13.043 eV, which is the one used, as that mesh is denser. The error bar is √(0.019² + 0.003²), which is rounded to 0.02 eV.

Against the pure elements, E_f = −13.043 − (−14.159) = 1.12 ± 0.02 eV. It becomes 1.12 − (0.08) = 1.04 eV when O-rich and 1.12 − (−0.67) = 1.79 eV when O-poor.

#### The Se-on-O antisite, on site O1

##### Charge 0

VASP printed this energy after each step of the relaxation, in eV, and then these last iterations.

```
   1 F= -.12022428E+04 E0= -.12022334E+04  d E =-.188760E-01
   1 F= -.12023249E+04 E0= -.12023162E+04  d E =-.120232E+04
   2 F= -.12024242E+04 E0= -.12024140E+04  d E =-.120242E+04
   3 F= -.12024341E+04 E0= -.12024235E+04  d E =-.120243E+04
   4 F= -.12024575E+04 E0= -.12024470E+04  d E =-.120246E+04
   5 F= -.12024585E+04 E0= -.12024479E+04  d E =-.120246E+04
   6 F= -.12024631E+04 E0= -.12024524E+04  d E =-.120246E+04
   7 F= -.12024640E+04 E0= -.12024534E+04  d E =-.120246E+04
   8 F= -.12024657E+04 E0= -.12024549E+04  d E =-.120247E+04
   9 F= -.12024668E+04 E0= -.12024561E+04  d E =-.120247E+04
  10 F= -.12024684E+04 E0= -.12024575E+04  d E =-.120247E+04
  11 F= -.12024690E+04 E0= -.12024580E+04  d E =-.120247E+04
   1 F= -.12024700E+04 E0= -.12024576E+04  d E =-.248633E-01

       N       E                     dE             d eps       ncg     rms          rms(c)
...
DAV:   4    -0.120248293969E+04    0.62129E-01   -0.87547E-02  5115   0.115E+00    0.652E-01
DAV:   5    -0.120246878539E+04    0.14154E-01   -0.96497E-02  4920   0.113E+00    0.597E-01
DAV:   6    -0.120247211922E+04   -0.33338E-02   -0.10291E-01  4035   0.575E-01    0.382E-01
DAV:   7    -0.120246972527E+04    0.23939E-02   -0.52760E-03  4530   0.296E-01    0.284E-01
DAV:   8    -0.120246986476E+04   -0.13949E-03   -0.47407E-03  3960   0.153E-01    0.166E-01
DAV:   9    -0.120247001779E+04   -0.15303E-03   -0.15705E-03  4290   0.129E-01
   1 F= -.12024700E+04 E0= -.12024576E+04  d E =-.248633E-01

  free  energy   TOTEN  =     -1202.47001779 eV
  energy  without entropy=    -1202.44515447  energy(sigma->0) =    -1202.45758613
```

It started from PET-MAD's structure, slightly shaken. In 13 steps F fell by 0.23 eV, E0 ended at −1202.4576 eV, and the largest force ended at 0.021 eV/Å.

Its atoms are O 1 to 5, Si 6 to 23, Ti 24 to 35 and Se 36 to 90. These are the relaxed atoms nearest to the defect, and any others that moved far.

| Atom | From the defect (Å) | Offset x, y, z (Å) | Moved (Å) |
|---|---|---|---|
| Se72 (the defect's) | 0.00 | 0.00 0.00 0.00 | 0.95 |
| Si19 | 2.23 | −2.19 0.00 −0.46 | 0.22 |
| Si14 | 2.28 | 0.08 0.00 2.28 | 0.37 |
| Se74 | 3.16 | −1.65 0.00 −2.70 | 0.31 |
| O5 | 3.29 | −1.38 0.00 2.99 | 0.19 |
| Se39 | 3.57 | 1.32 1.87 2.74 | 0.34 |
| Se57 | 3.57 | 1.33 −1.87 2.74 | 0.35 |
| O3 | 3.59 | −0.66 3.49 0.57 | 0.16 |
| O1 | 3.59 | −0.65 −3.49 0.57 | 0.16 |
| Se38 | 3.78 | 3.75 0.00 0.45 | 0.21 |
| Se54 | 3.81 | 2.20 0.01 −3.11 | 0.05 |
| Se75 | 3.88 | −3.44 −1.77 0.33 | 0.10 |
| Se56 | 3.88 | −3.44 1.76 0.33 | 0.09 |
| Si7 | 4.11 | −2.09 −3.54 −0.20 | 0.13 |

E_defect − E_perfect = −1202.4576 − (−1197.9604) = −4.497 eV.

With the second sampling of k the same atoms gave this.

```
   1 F= -.12024741E+04 E0= -.12024642E+04  d E =-.196217E-01
```

There the difference is −1202.4642 − (−1197.9653) = −4.499 eV, which is the one used, as that mesh is denser. The error bar is √(0.002² + 0.000²), which is rounded to 0.01 eV.

Against the pure elements, E_f = −4.499 − (−14.159) + (−5.676) = 3.98 ± 0.01 eV. It becomes 3.98 − (0.08) + (−3.82) = 0.09 eV when O-rich and 3.98 − (−0.67) + (−4.57) = 0.09 eV when O-poor.

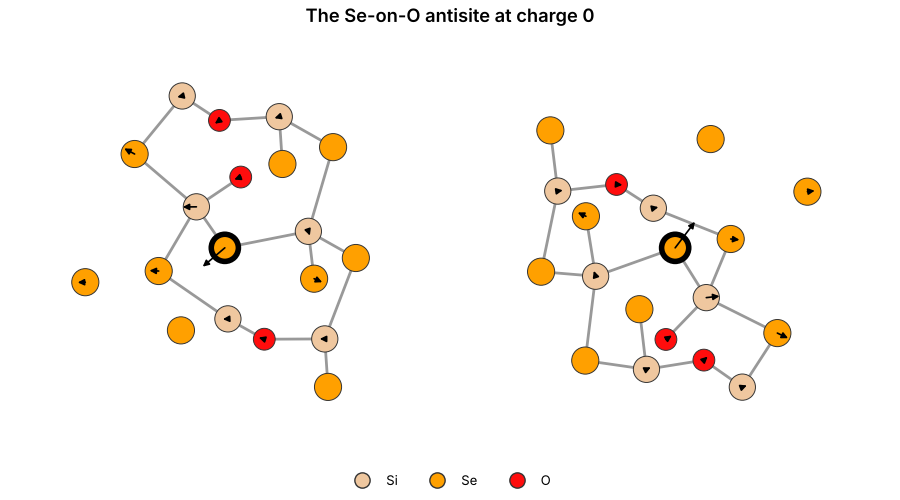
The relaxed atoms within 4.6 Å of the Se-on-O antisite at charge 0, in two views. The defect's own atom has a thick black ring. An arrow starts at an atom's new place and shows the move that brought it there, at true scale, where that is over 0.1 Å.

#### The O vacancy, on site O2

##### Charge 0

VASP printed this energy after each step of the relaxation, in eV, and then these last iterations.

```
   1 F= -.11873637E+04 E0= -.11873527E+04  d E =-.219132E-01
   1 F= -.11873919E+04 E0= -.11873808E+04  d E =-.118739E+04
   2 F= -.11874555E+04 E0= -.11874440E+04  d E =-.118746E+04
   3 F= -.11874612E+04 E0= -.11874497E+04  d E =-.118746E+04
   4 F= -.11874753E+04 E0= -.11874639E+04  d E =-.118748E+04
   5 F= -.11874756E+04 E0= -.11874644E+04  d E =-.118748E+04
   6 F= -.11874784E+04 E0= -.11874670E+04  d E =-.118748E+04
   7 F= -.11874782E+04 E0= -.11874668E+04  d E =-.118748E+04
   8 F= -.11874790E+04 E0= -.11874676E+04  d E =-.118748E+04
   1 F= -.11874792E+04 E0= -.11874681E+04  d E =-.222110E-01

       N       E                     dE             d eps       ncg     rms          rms(c)
...
DAV:   3    -0.118751385497E+04    0.27123E-02   -0.22833E-01  4485   0.162E+00    0.123E+00
DAV:   4    -0.118748117676E+04    0.32678E-01   -0.96146E-02  4320   0.872E-01    0.395E-01
DAV:   5    -0.118747951294E+04    0.16638E-02   -0.29973E-02  4200   0.456E-01    0.252E-01
DAV:   6    -0.118747958631E+04   -0.73369E-04   -0.11878E-02  4230   0.275E-01    0.171E-01
DAV:   7    -0.118747922312E+04    0.36318E-03   -0.24959E-03  4275   0.183E-01    0.107E-01
DAV:   8    -0.118747919480E+04    0.28320E-04   -0.81479E-04  3105   0.638E-02
   1 F= -.11874792E+04 E0= -.11874681E+04  d E =-.222110E-01

  free  energy   TOTEN  =     -1187.47919480 eV
  energy  without entropy=    -1187.45698382  energy(sigma->0) =    -1187.46808931
```

It started from PET-MAD's structure, slightly shaken. In 10 steps F fell by 0.12 eV, E0 ended at −1187.4681 eV, and the largest force ended at 0.030 eV/Å.

Its atoms are O 1 to 5, Si 6 to 23, Ti 24 to 35 and Se 36 to 89. These are the relaxed atoms nearest to the defect, and any others that moved far.

| Atom | From the defect (Å) | Offset x, y, z (Å) | Moved (Å) |
|---|---|---|---|
| Si14 | 1.25 | 1.10 0.00 −0.59 | 0.41 |
| Si21 | 1.42 | −0.29 0.00 1.39 | 0.31 |
| O5 | 2.15 | 0.44 0.00 −2.10 | 0.51 |
| Se58 | 2.97 | −1.83 1.72 1.58 | 0.27 |
| Se76 | 2.97 | −1.83 −1.72 1.59 | 0.27 |
| Se77 | 3.17 | 1.46 0.00 2.82 | 0.13 |
| Se39 | 3.19 | 2.62 1.75 −0.49 | 0.12 |
| Se57 | 3.19 | 2.61 −1.76 −0.49 | 0.12 |
| Si19 | 3.20 | −0.84 0.00 −3.09 | 0.25 |
| O4 | 3.72 | 0.03 3.72 −0.02 | 0.16 |
| O2 | 3.73 | 0.03 −3.73 −0.02 | 0.16 |
| Se56 | 3.89 | −2.12 1.85 −2.68 | 0.17 |
| Se74 | 3.89 | −2.12 −1.86 −2.68 | 0.18 |
| Si8 | 3.93 | 1.33 3.57 −0.96 | 0.04 |

These pairs are much closer than any of their kind in the perfect crystal: Si–Si at 2.42 Å.

E_defect − E_perfect = −1187.4681 − (−1197.9604) = 10.492 eV.

With the second sampling of k the same atoms gave this.

```
   1 F= -.11874833E+04 E0= -.11874733E+04  d E =-.198671E-01
```

There the difference is −1187.4733 − (−1197.9653) = 10.492 eV, which is the one used, as that mesh is denser. The error bar is √(0.000² + 0.000²), which is rounded to 0.01 eV.

Against the pure elements, E_f = 10.492 + (−5.676) = 4.82 ± 0.01 eV. It becomes 4.82 + (−3.82) = 1.00 eV when O-rich and 4.82 + (−4.57) = 0.24 eV when O-poor.

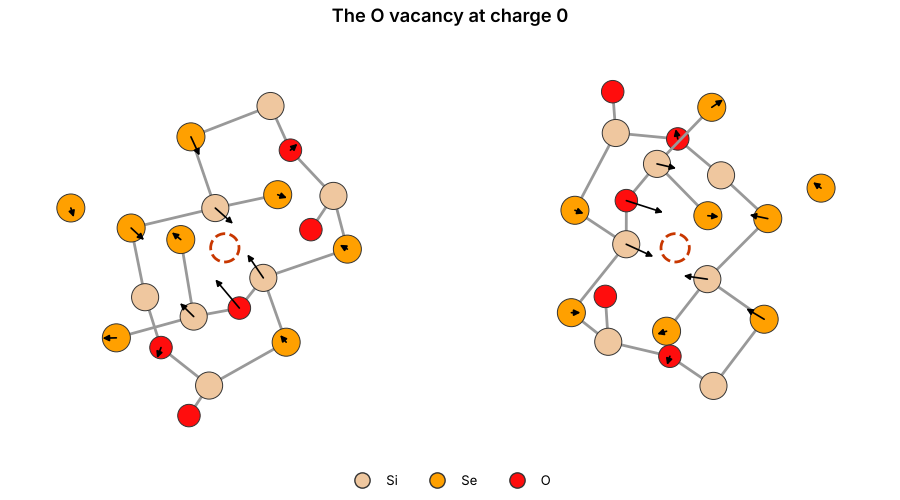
The relaxed atoms within 4.4 Å of the O vacancy at charge 0, in two views. The dashed ring is the site that was emptied. An arrow starts at an atom's new place and shows the move that brought it there, 2 times enlarged, where that is over 0.1 Å.

#### The O interstitial, from void 4

##### Charge 0

VASP printed this energy after each step of the relaxation, in eV, and then these last iterations.

```
   1 F= -.12044174E+04 E0= -.12043834E+04  d E =-.680251E-01
   1 F= -.12046045E+04 E0= -.12045769E+04  d E =-.120460E+04
   2 F= -.12046897E+04 E0= -.12046615E+04  d E =-.120469E+04
   3 F= -.12047191E+04 E0= -.12046903E+04  d E =-.120472E+04
   4 F= -.12047440E+04 E0= -.12047155E+04  d E =-.120474E+04
   5 F= -.12047477E+04 E0= -.12047193E+04  d E =-.120475E+04
   6 F= -.12047512E+04 E0= -.12047228E+04  d E =-.120475E+04
   7 F= -.12047517E+04 E0= -.12047231E+04  d E =-.120475E+04
   8 F= -.12047527E+04 E0= -.12047242E+04  d E =-.120475E+04
   1 F= -.12047529E+04 E0= -.12047244E+04  d E =-.569883E-01

       N       E                     dE             d eps       ncg     rms          rms(c)
...
DAV:   3    -0.120476580823E+04    0.11698E+00   -0.35859E-01  4725   0.211E+00    0.837E-01
DAV:   4    -0.120475298390E+04    0.12824E-01   -0.94638E-02  4305   0.884E-01    0.400E-01
DAV:   5    -0.120475383183E+04   -0.84794E-03   -0.29521E-02  4485   0.398E-01    0.274E-01
DAV:   6    -0.120475277381E+04    0.10580E-02   -0.68080E-03  4185   0.221E-01    0.115E-01
DAV:   7    -0.120475286994E+04   -0.96129E-04   -0.19354E-03  3795   0.871E-02    0.762E-02
DAV:   8    -0.120475289414E+04   -0.24192E-04   -0.11270E-03  2475   0.811E-02
   1 F= -.12047529E+04 E0= -.12047244E+04  d E =-.569883E-01

  free  energy   TOTEN  =     -1204.75289414 eV
  energy  without entropy=    -1204.69590579  energy(sigma->0) =    -1204.72439996
```

It started from PET-MAD's structure, slightly shaken. In 10 steps F fell by 0.34 eV, E0 ended at −1204.7244 eV, and the largest force ended at 0.040 eV/Å.

Its atoms are O 1 to 7, Si 8 to 25, Ti 26 to 37 and Se 38 to 91. These are the relaxed atoms nearest to the defect, and any others that moved far.

| Atom | From the defect (Å) | Offset x, y, z (Å) | Moved (Å) |
|---|---|---|---|
| O7 (the defect's) | 0.00 | 0.00 0.00 0.00 |  |
| Si20 | 1.64 | 0.32 −0.01 −1.61 | 0.59 |
| Si21 | 1.72 | 1.41 −0.01 0.98 | 0.31 |
| Se75 | 2.79 | 2.55 −0.02 −1.14 | 0.17 |
| Se58 | 2.84 | 0.49 1.90 2.06 | 0.39 |
| Se76 | 2.84 | 0.47 −1.92 2.04 | 0.37 |
| Se74 | 2.94 | −1.13 1.86 −1.97 | 0.23 |
| Se38 | 2.95 | −1.13 −1.89 −1.97 | 0.22 |
| O5 | 3.42 | 2.90 −0.02 1.81 | 0.23 |
| Si15 | 4.13 | 1.66 3.58 1.22 | 0.11 |
| Si9 | 4.15 | 1.66 −3.60 1.22 | 0.10 |
| Si14 | 4.19 | 0.42 3.54 −2.20 | 0.03 |
| Si8 | 4.21 | 0.42 −3.56 −2.20 | 0.03 |
| Se91 | 4.29 | 0.83 −0.01 −4.21 | 0.20 |

E_defect − E_perfect = −1204.7244 − (−1197.9604) = −6.764 eV.

With the second sampling of k the same atoms gave this.

```
   1 F= -.12047401E+04 E0= -.12047010E+04  d E =-.781493E-01
```

There the difference is −1204.7010 − (−1197.9653) = −6.736 eV, which is the one used, as that mesh is denser. The error bar is √(0.028² + 0.001²), which is rounded to 0.03 eV.

Against the pure elements, E_f = −6.736 − (−5.676) = −1.06 ± 0.03 eV. It becomes −1.06 − (−3.82) = 2.76 eV when O-rich and −1.06 − (−4.57) = 3.51 eV when O-poor.

#### The O-on-Se antisite, on site Se2

##### Charge 0

VASP printed this energy after each step of the relaxation, in eV, and then these last iterations.

```
   1 F= -.11928085E+04 E0= -.11927952E+04  d E =-.264949E-01
   1 F= -.11928762E+04 E0= -.11928629E+04  d E =-.119288E+04
   2 F= -.11929187E+04 E0= -.11929058E+04  d E =-.119292E+04
   3 F= -.11929299E+04 E0= -.11929176E+04  d E =-.119293E+04
   4 F= -.11929371E+04 E0= -.11929250E+04  d E =-.119294E+04
   5 F= -.11929403E+04 E0= -.11929278E+04  d E =-.119294E+04
   6 F= -.11929419E+04 E0= -.11929294E+04  d E =-.119294E+04
   7 F= -.11929426E+04 E0= -.11929303E+04  d E =-.119294E+04
   1 F= -.11929431E+04 E0= -.11929308E+04  d E =-.246546E-01

       N       E                     dE             d eps       ncg     rms          rms(c)
...
DAV:   2    -0.119296918984E+04    0.32099E-01   -0.25054E-01  4245   0.159E+00    0.107E+00
DAV:   3    -0.119295732014E+04    0.11870E-01   -0.13071E-01  4395   0.110E+00    0.869E-01
DAV:   4    -0.119294606769E+04    0.11252E-01   -0.51814E-02  4575   0.773E-01    0.428E-01
DAV:   5    -0.119294430958E+04    0.17581E-02   -0.18887E-02  4380   0.441E-01    0.314E-01
DAV:   6    -0.119294315061E+04    0.11590E-02   -0.66927E-03  4380   0.211E-01    0.117E-01
DAV:   7    -0.119294313702E+04    0.13591E-04   -0.12817E-03  4230   0.980E-02
   1 F= -.11929431E+04 E0= -.11929308E+04  d E =-.246546E-01

  free  energy   TOTEN  =     -1192.94313702 eV
  energy  without entropy=    -1192.91848238  energy(sigma->0) =    -1192.93080970
```

It started from PET-MAD's structure, slightly shaken. In 9 steps F fell by 0.13 eV, E0 ended at −1192.9308 eV, and the largest force ended at 0.026 eV/Å.

Its atoms are O 1 to 7, Si 8 to 25, Ti 26 to 37 and Se 38 to 90. These are the relaxed atoms nearest to the defect, and any others that moved far.

| Atom | From the defect (Å) | Offset x, y, z (Å) | Moved (Å) |
|---|---|---|---|
| O7 (the defect's) | 0.00 | 0.00 0.00 0.00 | 1.02 |
| Si20 | 1.64 | −1.08 0.00 −1.23 | 0.32 |
| Si21 | 1.66 | −0.02 0.00 1.66 | 0.27 |
| O5 | 2.74 | 1.47 0.00 2.32 | 0.28 |
| Se58 | 3.25 | −1.19 1.82 2.41 | 0.12 |
| Se75 | 3.25 | −1.19 −1.82 2.41 | 0.12 |
| Se74 | 3.31 | −2.55 1.81 −1.10 | 0.10 |
| Se38 | 3.32 | −2.55 −1.81 −1.11 | 0.10 |
| Se90 | 3.42 | −0.43 0.00 −3.39 | 0.36 |
| Se57 | 3.56 | 0.90 3.42 −0.41 | 0.15 |
| Se39 | 3.56 | 0.90 −3.42 −0.41 | 0.15 |
| Si15 | 3.96 | 0.15 3.55 1.75 | 0.08 |
| Si9 | 3.97 | 0.15 −3.56 1.75 | 0.07 |
| Si8 | 4.00 | −1.04 −3.54 −1.53 | 0.04 |

E_defect − E_perfect = −1192.9308 − (−1197.9604) = 5.030 eV.

With the second sampling of k the same atoms gave this.

```
   1 F= -.11929466E+04 E0= -.11929358E+04  d E =-.214733E-01
```

There the difference is −1192.9359 − (−1197.9653) = 5.029 eV, which is the one used, as that mesh is denser. The error bar is √(0.000² + 0.001²), which is rounded to 0.01 eV.

Against the pure elements, E_f = 5.029 + (−14.159) − (−5.676) = −3.45 ± 0.01 eV. It becomes −3.45 + (0.08) − (−3.82) = 0.44 eV when O-rich and −3.45 + (−0.67) − (−4.57) = 0.44 eV when O-poor.

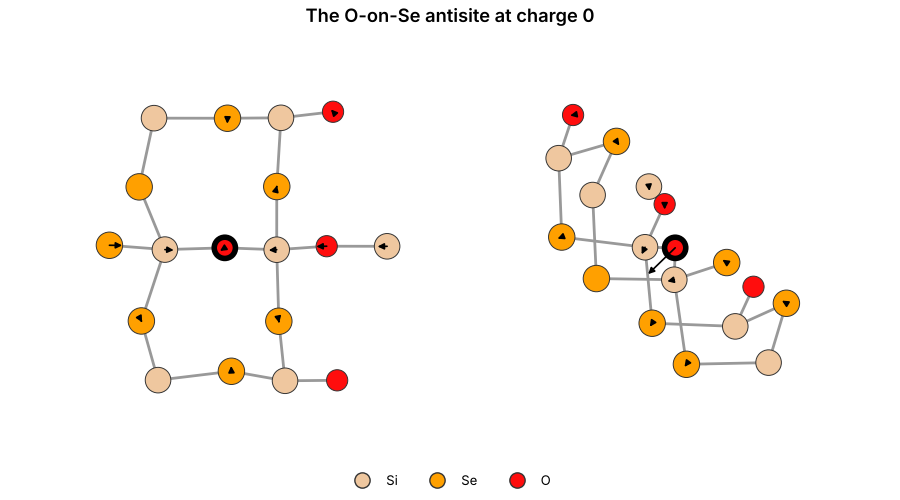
The relaxed atoms within 4.7 Å of the O-on-Se antisite at charge 0, in two views. The defect's own atom has a thick black ring. An arrow starts at an atom's new place and shows the move that brought it there, at true scale, where that is over 0.1 Å.

### All the formation energies

| Defect | O-rich (eV) | O-poor (eV) | Error bar (eV) |
|---|---|---|---|
| Ti vacancy | 1.21 | 2.71 | 0.01 |
| Ti interstitial | 2.71 | 1.20 | 0.01 |
| Ti-on-Si antisite | 0.85 | 0.85 | 0.01 |
| Si vacancy | 1.23 | 2.74 | 0.01 |
| Si interstitial | 2.18 | 0.68 | 0.02 |
| Si-on-Ti antisite | 0.49 | 0.49 | 0.01 |
| Se vacancy | 2.08 | 1.33 | 0.02 |
| Se interstitial | 1.04 | 1.79 | 0.02 |
| Se-on-O antisite | 0.09 | 0.09 | 0.01 |
| O vacancy | 1.00 | 0.24 | 0.01 |
| O interstitial | 2.76 | 3.51 | 0.03 |
| O-on-Se antisite | 0.44 | 0.44 | 0.01 |

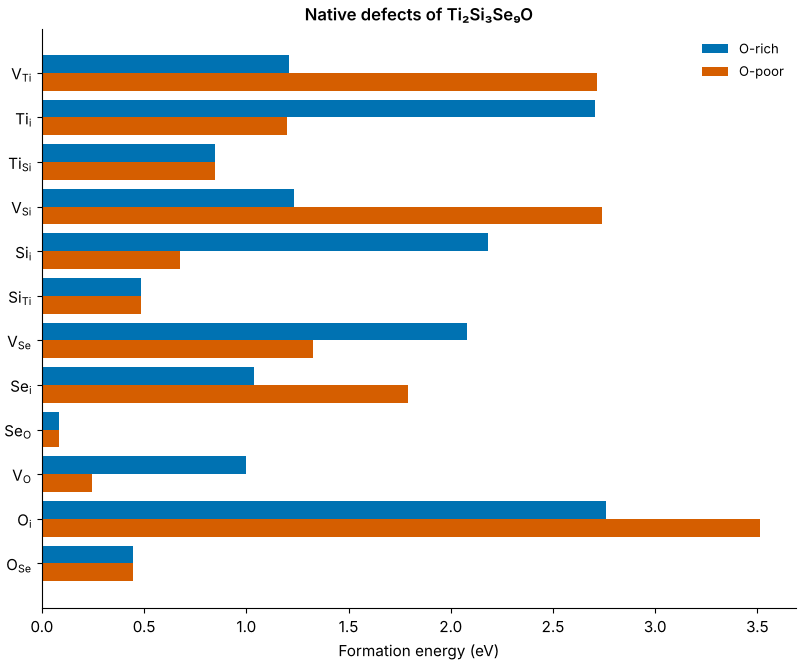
Each defect's formation energy under O-rich and O-poor conditions. V is a vacancy. A subscript i marks an interstitial. A pair of elements is an atom of the first on a site of the second.

### Disorder that keeps the composition

A set of defects that keeps the composition has an energy that depends on no chemical potential. Its members are far apart. In its error bar their changes with k add with their signs.

| Set | Defects | Their E_f against the pure elements (eV) | Sum (eV) | For each defect (eV) |
|---|---|---|---|---|
| Se–O exchange | Se-on-O antisite, O-on-Se antisite | (3.98) + (−3.45) | 0.53 ± 0.01 | 0.27 |
| Ti–Si exchange | Ti-on-Si antisite, Si-on-Ti antisite | (−1.56) + (2.89) | 1.33 ± 0.01 | 0.67 |
| Se Frenkel pair | Se vacancy, Se interstitial | (2.00) + (1.12) | 3.12 ± 0.04 | 1.56 |
| Si Frenkel pair | Si vacancy, Si interstitial | (2.66) + (0.76) | 3.42 ± 0.03 | 1.71 |
| Schottky set | O vacancy, 9 × Se vacancy, 3 × Si vacancy, 2 × Ti vacancy | (4.82) + 9 × (2.00) + 3 × (2.66) + 2 × (5.04), with 15 atoms returned to the crystal at −1.003 each | 25.84 ± 0.14 | 1.72 |
| O Frenkel pair | O vacancy, O interstitial | (4.82) + (−1.06) | 3.76 ± 0.03 | 1.88 |
| Ti Frenkel pair | Ti vacancy, Ti interstitial | (5.04) + (−1.12) | 3.92 ± 0.01 | 1.96 |

### Limits

The supercell has 90 atoms, and no larger one was tried. Each kind was calculated on one site, from one start. Clusters and impurities are left out, so the cheapest defect is only that among defects of single atoms. The crystal has covalent Si–O and Si–Se bonds, so a defect of a whole bonded group, which wasn't tried, could be cheaper. The error bars cover the k-points, and the unfinished relaxation, and leave out the cell's size, the functional and any lower minimum that no start found.
